# Simulated properties of ScTl8FeBr12Cl2, polymorph F1 (part 6 of 6)

The nominal charges in ScTl8FeBr12Cl2 are Sc +3, Tl +1, Fe +3, Br -1 and Cl -1. A structure search gave the polymorphs and their orderings their names. “The learned potential” is the interatomic potential of that search. PET-MAD and PET-OMat are open learned potentials, and are named wherever they're used. These logs supplement a report on the compound, whose other calculations supply the inputs that aren't derived here.

F1-1, one ordering of polymorph F1, as relaxed in r²SCAN+rVV10 with no U, in fractional coordinates:
P21; a 7.105, b 15.820, c 13.346, α 90.0, β 90.4, γ 90.0
Sc 2a 0.197 0.475 0.751
Tl 2a 0.309 0.042 0.398
Tl 2a 0.746 0.055 0.953
Tl 2a 0.735 0.437 0.957
Tl 2a 0.309 0.443 0.401
Tl 2a 0.273 0.236 0.106
Tl 2a 0.044 0.244 0.548
Tl 2a 0.553 0.240 0.797
Tl 2a 0.758 0.246 0.264
Fe 2a 0.812 0.514 0.256
Br 2a 0.842 0.074 0.410
Br 2a 0.245 0.111 0.900
Br 2a 0.269 0.376 0.909
Br 2a 0.845 0.416 0.411
Br 2a 0.891 0.382 0.720
Br 2a 0.529 0.430 0.194
Br 2a 0.624 0.613 0.368
Br 2a 0.987 0.909 0.840
Br 2a 0.894 0.102 0.711
Br 2a 0.385 0.370 0.632
Br 2a 0.288 0.744 0.975
Br 2a 0.694 0.742 0.651
Cl 2a 0.473 0.559 0.807
Cl 2a 0.003 0.074 0.155
Sc has 6 Br/Cl at 2.46–2.68 Å; Tl has 7 or 8 Br/Cl at 3.16–3.83 Å (uncounted ones from 3.57); Fe has 6 Br at 2.54–2.62 Å.
By those neighbours, no two Sc share an anion; the Tl polyhedra share corners, edges and faces with one another and form a three-dimensional network; no two Fe share an anion. All the bonds between cations and anions together form a three-dimensional network.

A calculation below may use another cell or other axes, or relax the structure again.

## Surface energies, cleavage and equilibrium shape of ScTl₈FeBr₁₂Cl₂, polymorph F1

### Set-up

The slabs are cut from F1-131, the ordering of polymorph F1 that stands for the most weight at 300 K, 50%. All the spins start parallel. No other order or filling of the orbitals was tried in the slabs. U is 2.5 eV on Fe, as calculated for this crystal. The crystal's cell and atoms were relaxed without U, and are kept. Miller indices refer to the conventional P1 cell with a = 7.122, b = 13.326 and c = 15.805 Å, α = 90.1°, β = 90.2° and γ = 90.9°.

A face's energy γ is what it costs to make a unit of its area, found from a slab with two faces: γ = (E_slab − N e_crystal)/2A, where the slab has N atoms and A is the area of one side. It sets which faces a crystal shows, where it cleaves, and how much small particles or thin films pay for their surface.

The many faces and cuts are ranked first in PET-OMat, an open machine-learned potential trained on PBE and PBE+U, with the D3 dispersion correction added. The faces tried are the lattice's densest planes and those whose planes of atoms lie furthest apart. Each is cut between every two planes of atoms, through a plane whose atoms can be shared between the two sides, and along the path that breaks the weakest bonds, which needn't be flat. Every slab has the crystal's own composition. The lowest cuts are relaxed with their middle held, first in their own symmetry and then after a random shake of 0.1 Å.

### The ranking in PET-OMat

| Face | Spacing of lattice planes (Å) | Widest empty space between planes of atoms (Å) | Faces of its kind, with their opposites |
| --- | --- | --- | --- |
| (001) | 15.80 | 2.07 | 2 |
| (010) | 13.32 | 1.30 | 2 |
| (0 1 −1) | 10.20 | 0.74 | 2 |
| (011) | 10.18 | 0.79 | 2 |
| (100) | 7.12 | 0.47 | 2 |
| (0 1 −2) | 6.80 | 0.39 | 2 |
| (012) | 6.79 | 0.40 | 2 |
| (1 0 −1) | 6.50 | 0.55 | 2 |
| (101) | 6.48 | 0.53 | 2 |
| (1 −1 0) | 6.32 | 0.58 | 2 |
| (110) | 6.24 | 1.17 | 2 |
| (2 1 −3) | 2.88 | 1.01 | 2 |
| (213) | 2.87 | 0.94 | 2 |

For the cuts that were relaxed the program returned the following, with energies in J/m². Each relaxation has at most 90 steps, and a shake is kept only if it gains over 0.02 J/m² and 4%. A result is rejected if an atom moves over 3 Å, atoms come too close, the slab swells by 2.4 Å or its surface energy falls below −0.03 J/m², which may also drop a real reconstruction. Broken bonds are counted for one surface cell, whose area is given. A bond's cutoff is put in the widest gap among that pair's distances in the crystal, between 1.15 and 1.4 times the shortest, which gives 3.23 Å for Fe–Br, 3.36 Å for Sc–Br, 4.29 Å for Tl–Br, 3.17 Å for Sc–Cl and 4.12 Å for Tl–Cl.

| Face | Atoms | Area (Å²) | Like sides | Broken bonds | Largest move (Å) | As cut | Relaxed | Shaken |
| --- | --- | --- | --- | --- | --- | --- | --- | --- |
| (010) | 48 | 112.6 | no | 13 Tl–Br, 1 Tl–Cl | 0.33 | 0.182 | 0.133 | 0.133 |
| (010) | 96 | 225.1 | no | 25 Tl–Br, 4 Tl–Cl | 0.84 | 0.211 | 0.155 | 0.155 |
| (100) | 96 | 210.6 | no | 29 Tl–Br, 5 Tl–Cl | 1.07 | 0.214 | 0.159 | 0.159 |
| (1 −1 0) | 96 | 237.2 | no | 32 Tl–Br, 6 Tl–Cl | 0.45 | 0.218 | 0.163 | 0.163 |
| (010) | 96 | 225.1 | no | 27 Tl–Br, 2 Tl–Cl | 0.54 | 0.236 | 0.169 | 0.169 |
| (100) | 96 | 210.6 | no | 2 Fe–Br, 28 Tl–Br, 5 Tl–Cl | 1.31 | 0.275 | 0.172 | 0.172 |
| (1 −1 0) | 96 | 237.2 | no | 6 Tl–Cl, 33 Tl–Br | 0.78 | 0.231 | 0.172 | 0.172 |
| (1 −1 0) | 192 | 474.4 | no | 66 Tl–Br, 12 Tl–Cl | 0.62 | 0.232 | 0.173 | 0.173 |
| (1 −1 0) | 192 | 474.4 | no | 66 Tl–Br, 12 Tl–Cl | 0.69 | 0.236 | 0.173 | 0.173 |
| (1 −1 0) | 96 | 237.2 | no | 6 Tl–Cl, 34 Tl–Br | 0.61 | 0.229 | 0.174 | 0.174 |
| (110) | 96 | 240.4 | no | 35 Tl–Br, 5 Tl–Cl | 1.00 | 0.239 | 0.175 | 0.175 |
| (101) | 96 | 231.3 | no | 37 Tl–Br, 7 Tl–Cl | 0.62 | 0.245 | 0.180 | 0.180 |
| (110) | 96 | 240.4 | no | 37 Tl–Br, 5 Tl–Cl | 0.71 | 0.239 | 0.182 | 0.182 |
| (1 0 −1) | 96 | 230.7 | no | 6 Tl–Cl, 38 Tl–Br | 0.82 | 0.248 | 0.184 | 0.184 |
| (110) | 96 | 240.4 | no | 36 Tl–Br, 1 Fe–Br, 5 Tl–Cl | 1.37 | 0.264 | 0.185 | 0.185 |
| (110) | 96 | 240.4 | no | 36 Tl–Br, 1 Fe–Br, 5 Tl–Cl | 1.04 | 0.265 | 0.189 | 0.189 |
| (001) | 48 | 94.9 | no | 14 Tl–Br, 2 Tl–Cl | 0.79 | 0.267 | 0.190 | 0.190 |
| (100) | 96 | 210.6 | no | 31 Tl–Br, 5 Tl–Cl | 0.90 | 0.281 | 0.191 | 0.191 |
| (001) | 48 | 94.9 | no | 14 Tl–Br, 2 Tl–Cl | 0.55 | 0.266 | 0.194 | 0.205 |
| (010) | 48 | 112.6 | no | 12 Tl–Br, 3 Tl–Cl | 0.80 | 0.278 | 0.196 | 0.196 |
| (012) | 96 | 220.9 | no | 3 Tl–Cl, 33 Tl–Br | 0.68 | 0.253 | 0.196 | 0.196 |
| (100) | 96 | 210.6 | no | 34 Tl–Br, 6 Tl–Cl | 0.81 | 0.274 | 0.199 | 0.193 |
| (001) | 48 | 94.9 | no | 2 Tl–Cl, 14 Tl–Br | 0.55 | 0.271 | 0.200 | 0.199 |
| (213) | 192 | 523.2 | no | 80 Tl–Br, 16 Tl–Cl | 0.57 | 0.252 | 0.203 | 0.203 |
| (0 1 −2) | 96 | 220.4 | no | 7 Tl–Cl, 29 Tl–Br | 0.63 | 0.253 | 0.203 | 0.203 |
| (012) | 96 | 220.9 | no | 26 Tl–Br, 3 Fe–Br, 1 Sc–Br, 8 Tl–Cl | 1.53 | 0.358 | 0.204 | 0.204 |
| (0 1 −1) | 48 | 147.1 | no | 15 Tl–Br, 1 Sc–Br, 5 Tl–Cl, 1 Fe–Br | 1.20 | 0.295 | 0.205 | 0.205 |
| (2 1 −3) | 192 | 521.2 | no | 85 Tl–Br, 11 Tl–Cl | 0.92 | 0.254 | 0.205 | 0.205 |
| (001) | 48 | 94.9 | no | 14 Tl–Br, 2 Tl–Cl | 0.57 | 0.266 | 0.205 | 0.205 |
| (1 0 −1) | 96 | 230.7 | no | 33 Tl–Br, 1 Fe–Br, 1 Sc–Br, 5 Tl–Cl | 1.21 | 0.306 | 0.206 | 0.206 |
| (101) | 192 | 462.7 | no | 2 Fe–Br, 68 Tl–Br, 8 Tl–Cl, 2 Sc–Cl | 1.23 | 0.307 | 0.207 | 0.207 |
| (101) | 96 | 231.3 | no | 1 Fe–Br, 34 Tl–Br, 4 Tl–Cl, 1 Sc–Cl | 1.23 | 0.307 | 0.207 | 0.207 |
| (011) | 48 | 147.4 | no | 17 Tl–Br, 3 Tl–Cl, 1 Sc–Br, 1 Fe–Br | 1.37 | 0.296 | 0.207 | 0.207 |
| (011) | 96 | 294.8 | no | 37 Tl–Br, 6 Tl–Cl, 2 Sc–Br | 1.42 | 0.295 | 0.207 | 0.207 |
| (0 1 −1) | 48 | 147.1 | no | 25 Tl–Br, 3 Tl–Cl | 0.49 | 0.259 | 0.208 | 0.208 |
| (0 1 −2) | 96 | 220.4 | no | 31 Tl–Br, 2 Fe–Br, 5 Tl–Cl, 1 Sc–Br | 1.20 | 0.341 | 0.208 | 0.208 |
| (011) | 48 | 147.4 | no | 24 Tl–Br, 4 Tl–Cl | 0.59 | 0.264 | 0.209 | 0.209 |
| (0 1 −1) | 48 | 147.1 | no | 25 Tl–Br, 1 Tl–Cl | 0.39 | 0.249 | 0.209 | 0.209 |
| (0 1 −1) | 96 | 294.1 | no | 31 Tl–Br, 12 Tl–Cl, 2 Sc–Br | 1.26 | 0.297 | 0.212 | 0.212 |
| (0 1 −2) | 96 | 220.4 | no | 2 Tl–Cl, 31 Tl–Br, 1 Sc–Br, 3 Fe–Br | 1.96 | 0.350 | 0.213 | 0.212 |
| (011) | 48 | 147.4 | no | 23 Tl–Br, 3 Tl–Cl | 0.66 | 0.291 | 0.215 | 0.215 |
| (101) | 96 | 231.3 | no | 40 Tl–Br, 10 Tl–Cl | 1.55 | 0.307 | 0.215 (cut to 15 steps, as more were rejected) | rejected |
| (1 0 −1) | 96 | 230.7 | no | 44 Tl–Br, 6 Tl–Cl | 1.22 | 0.306 | 0.218 (cut to 15 steps, as more were rejected) | rejected |
| (0 1 −1) | 48 | 147.1 | no | 21 Tl–Br, 5 Tl–Cl | 0.53 | 0.297 | 0.218 | 0.218 |
| (012) | 96 | 220.9 | no | 34 Tl–Br, 8 Tl–Cl | 0.78 | 0.304 | 0.219 | 0.219 |
| (0 1 −2) | 96 | 220.4 | no | 37 Tl–Br, 5 Tl–Cl | 0.82 | 0.306 | 0.220 | 0.220 |
| (1 0 −1) | 192 | 461.4 | no | 66 Tl–Br, 3 Fe–Br, 2 Sc–Br, 10 Tl–Cl | 1.61 | 0.329 | 0.221 | 0.221 |
| (0 1 −2) | 96 | 220.4 | no | 36 Tl–Br, 3 Tl–Cl | 0.55 | 0.261 | 0.221 | 0.221 |
| (001) | 48 | 94.9 | no | 14 Tl–Br | 0.90 | 0.316 | 0.222 | 0.222 |
| (213) | 192 | 523.2 | no | 87 Tl–Br, 23 Tl–Cl | 1.40 | 0.309 | 0.235 (cut to 15 steps, as more were rejected) | rejected |
| (012) | 96 | 220.9 | no | 31 Tl–Br, 3 Tl–Cl, 1 Sc–Cl, 3 Fe–Br, 1 Sc–Br | 2.75 | 0.388 | 0.235 | 0.235 |
| (2 1 −3) | 192 | 521.2 | no | 98 Tl–Br, 11 Tl–Cl | 1.64 | 0.315 | 0.240 (cut to 15 steps, as more were rejected) | rejected |
| (011) | 48 | 147.4 | no | 22 Tl–Br, 3 Tl–Cl | 0.89 | 0.329 | 0.243 | 0.243 |
| (0 1 −1) | 48 | 147.1 | no | 23 Tl–Br, 2 Tl–Cl | 1.08 | 0.346 | 0.244 | 0.244 |

A face's best cut is its lowest, though a tie within 5% goes to one with like sides, and then to the one with fewest atoms. The whole ranking took 8.9 core-hours.

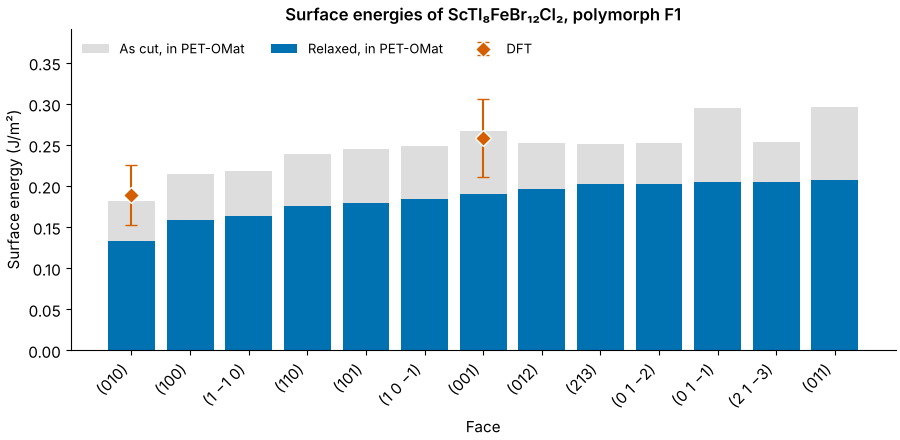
The energy of each face's best cut, before and after relaxing in PET-OMat, and in DFT for the faces that were run there, with their numerical errors where those are larger than the markers.

### The equilibrium shape

By Wulff's construction, the shape of least surface energy for its volume has each face at a distance from the centre in proportion to its γ. A face whose plane lies outside the others' doesn't appear. Where a slab's sides differ, both get their mean energy.

| Face | γ (J/m²) | Share of the area |
| --- | --- | --- |
| (010) | 0.133 | 30% |
| (100) | 0.159 | 9% |
| (1 −1 0) | 0.163 | 11% |
| (110) | 0.175 | 6% |
| (101) | 0.180 | 8% |
| (1 0 −1) | 0.184 | 6% |
| (001) | 0.190 | 13% |
| (012) | 0.196 | 8% |
| (213) | 0.203 | 1% |
| (0 1 −2) | 0.203 | 6% |
| (0 1 −1) | 0.205 | none |
| (2 1 −3) | 0.205 | 2% |
| (011) | 0.207 | none |

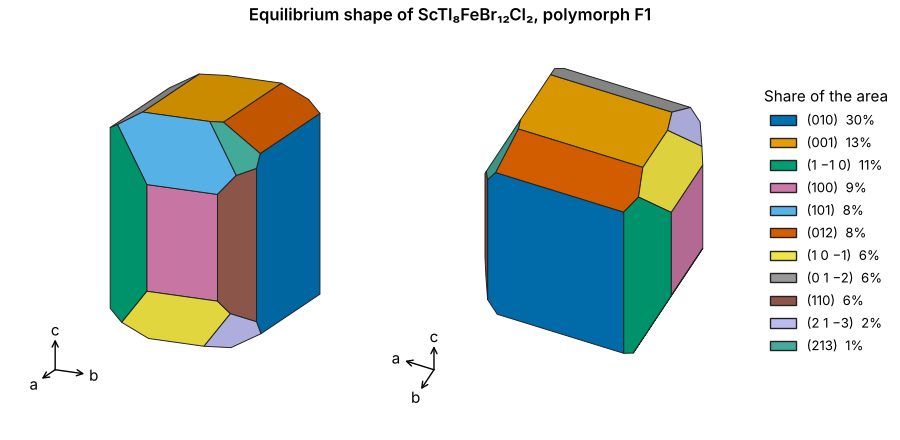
The equilibrium shape by Wulff's construction from PET-OMat's surface energies, seen from two directions. Faces that symmetry makes equal share a colour with their opposites, and the arrows are the cell's edges.

The mean over the area is Σ share × γ = 0.167 J/m², and the faces' spread about it is 15% of that. With the distances in units of γ, the shape has an area of 0.4893 and a volume of 0.02719, so its shape factor A/V^(2/3) is 5.41, against (36π)^(1/3) = 4.84 for a sphere. The crystal has 31.25 Å³ an atom, so a particle whose volume is that of a cube of side L has a surface energy per atom of 10.41 meV/Å² × 5.41 × 31.25 Å³/L, which is 35 meV for 5 nm, 9 meV for 20 nm and 2 meV for 100 nm.

### Slabs in DFT

The faces (010) and (001) are calculated in r²SCAN+rVV10+U, in VASP with a 600 eV cutoff. Each run starts from PET-OMat's slab. After each DFT point, the next geometry is the least of PET-OMat's energy with its slope corrected to DFT's forces, within 0.2 Å.

#### The (010) face

The slab has 48 atoms in 1 repeat of the crystal, and as cut is 12.0 Å thick between its outermost atoms, with 14.9 Å of vacuum. Its surface cell is 7.122 by 15.805 Å at 89.8°, with an area of 112.56 Å², and its k-mesh is 3×1×1. The cut breaks 13 Tl–Br bonds and 1 Tl–Cl bond in each surface cell. For speed the projectors are applied in real space, here and in the crystal's run. Its two sides differ, so a dipole correction is applied, and the energy is the mean of the two. The 16 atoms nearest the middle are held.

The crystal itself is calculated first, in a cell with the same surface vectors and a 3×1×2 mesh, so that errors of the mesh cancel. VASP printed:

```
  FREE ENERGIE OF THE ION-ELECTRON SYSTEM (eV)
  ---------------------------------------------------
  free  energy   TOTEN  =     -1288.49200949 eV

  energy  without entropy=    -1288.49200949  energy(sigma->0) =    -1288.49200949

 POSITION                                       TOTAL-FORCE (eV/Angst)
 -----------------------------------------------------------------------------------
      6.87174      6.55211      4.53475        -0.000418      0.007710     -0.005697
      6.24545      9.47845      2.80607         0.012740      0.000616     -0.000835
      3.13656      6.82420      4.06548         0.011075     -0.009696      0.011115
      2.50214      9.66866      1.82336         0.004784      0.009196     -0.011476
      1.27143     15.35318      3.25443         0.012021      0.000889      0.001512
      1.17358      8.14920      3.27363        -0.013344     -0.005857      0.003928
      5.54775      7.50950     10.06380        -0.019109     -0.028793     -0.034355
      5.50087      0.28767     10.03646         0.025719     -0.019562     -0.030530
      3.24874      1.00430      4.09619        -0.001963      0.006006      0.007397
      6.96467      9.15989      8.76143         0.026671      0.011309     -0.014463
      6.83747      1.27942      4.56396        -0.005078     -0.008542     -0.018727
      3.52500      8.83277      9.25410        -0.033705      0.034531     -0.014818
      5.76832      9.04718     12.12298        -0.013480     -0.000797      0.024875
      1.60539      9.72018      5.39231        -0.019177     -0.004773      0.010469
      1.75537     13.82059      5.37858        -0.012466     -0.002463     -0.004665
      5.78267     14.54111     12.10342        -0.003382     -0.009868      0.039321
      1.00364      1.16255      1.12470         0.012935     -0.009727      0.007105
      5.06173      1.78609      7.96326         0.024727      0.022533     -0.026233
      5.13590      5.97906      7.97771         0.021085      0.010965     -0.001760
      0.95451      6.53353      1.14189        -0.002927      0.022227      0.016524
      6.21386     13.91971      2.83563         0.001383     -0.005427      0.002891
      3.58366     14.70432      9.22209        -0.049584     -0.051365     -0.032841
      4.13391      1.83232     11.50550        -0.058893      0.049131      0.020171
      0.51472      6.13691     10.48810         0.019628     -0.004923      0.015208
      7.02427     14.42519      8.77058         0.030240     -0.018271     -0.006302
      2.64113     13.70848      1.69010        -0.006262      0.001361      0.002589
      0.45515      1.67663     10.45042         0.042608      0.046570      0.041024
      4.18898      5.93974     11.53925        -0.046556     -0.011039      0.001753
      1.86242      3.91511      6.31103         0.002185      0.000939     -0.006552
      4.80433      3.91131      1.99119         0.006232      0.001787      0.013337
      4.89211     11.74018      6.94993         0.002111     -0.015088      0.017621
      1.90785     11.76841     11.35284        -0.001203     -0.002151     -0.013776
      1.97653      8.61649     12.04875         0.007177      0.014724      0.024026
      5.04910      8.69513      6.04939        -0.003771      0.003137     -0.018401
      5.10055     14.76797      6.09146        -0.001780      0.000824     -0.011604
      1.94327     14.94699     11.94943         0.013495     -0.012752      0.021249
      4.80530      0.71165      1.29297        -0.006852      0.006117      0.010543
      1.64133      0.89661      7.25376         0.005498      0.000388     -0.020341
      1.61011      6.89854      7.22832         0.003665     -0.004726     -0.021742
      4.74808      7.07163      1.37629        -0.006669     -0.009535      0.006956
      1.81863     11.77368      8.07722         0.008672     -0.000699     -0.008553
      0.23435     11.67420      0.64980         0.010925     -0.001468      0.003555
      4.99676      3.98835      5.26675         0.001114     -0.004434     -0.009478
      6.49366      3.90297     12.67474         0.015272     -0.005942      0.020942
      3.85559     11.63975      3.88313         0.004142      0.000045     -0.001065
      5.22272     11.79270     10.16749         0.000170      0.002488      0.005557
      2.94454      3.90868      9.34942        -0.019489     -0.003409     -0.008520
      1.55776      3.88646      3.12981        -0.000166     -0.002186     -0.006933
 -----------------------------------------------------------------------------------
    total drift:                               -0.048142      0.059765      0.025006
```

Its 48 atoms have −1288.4920 eV, or −26.84358 eV each, and its largest force is 0.079 eV/Å. Those leftover forces are taken off the slab's, and the work that they do is added back to its energy, so that only the face moves the atoms.

The slab's point 1:

```
       N       E                     dE             d eps       ncg     rms          rms(c)
DAV:   1    -0.128580812084E+04   -0.12858E+04   -0.89014E+00  3495   0.189E+01    0.415E+00
DAV:   2    -0.128576879579E+04    0.39325E-01   -0.14713E+00  4455   0.106E+01    0.242E+00
DAV:   3    -0.128573047325E+04    0.38323E-01   -0.15036E-01  4575   0.219E+00    0.198E+00
DAV:   4    -0.128569295842E+04    0.37515E-01   -0.10119E-01  4140   0.254E+00    0.117E+00
DAV:   5    -0.128568384144E+04    0.91170E-02   -0.86761E-02  4275   0.125E+00    0.475E-01
DAV:   6    -0.128568462384E+04   -0.78240E-03   -0.24263E-02  4140   0.819E-01    0.305E-01
DAV:   7    -0.128568313296E+04    0.14909E-02   -0.31700E-03  4545   0.289E-01    0.180E-01
DAV:   8    -0.128568306409E+04    0.68865E-04   -0.17108E-03  4410   0.243E-01    0.863E-02
DAV:   9    -0.128568403479E+04   -0.97070E-03   -0.11471E-03  3870   0.175E-01    0.412E-02
DAV:  10    -0.128568531166E+04   -0.12769E-02   -0.66337E-04  3525   0.110E-01    0.349E-02
DAV:  11    -0.128568670258E+04   -0.13909E-02   -0.83093E-04  3495   0.120E-01    0.291E-02
DAV:  12    -0.128568799035E+04   -0.12878E-02   -0.65651E-04  3540   0.831E-02    0.187E-02
DAV:  13    -0.128568882386E+04   -0.83351E-03   -0.35488E-04  3270   0.568E-02    0.123E-02
DAV:  14    -0.128568929701E+04   -0.47314E-03   -0.20184E-04  3105   0.431E-02    0.859E-03
DAV:  15    -0.128568960988E+04   -0.31287E-03   -0.16311E-04  2760   0.370E-02    0.741E-03
DAV:  16    -0.128568973052E+04   -0.12064E-03   -0.66902E-05  2760   0.332E-02    0.456E-03
DAV:  17    -0.128568977560E+04   -0.45076E-04   -0.41281E-05  2490   0.268E-02    0.406E-03
DAV:  18    -0.128568978974E+04   -0.14141E-04   -0.97273E-06  1890   0.258E-02
   1 F= -.12856898E+04 E0= -.12856898E+04  d E =-.104063E-36  mag=    10.0000

  FREE ENERGIE OF THE ION-ELECTRON SYSTEM (eV)
  ---------------------------------------------------
  free  energy   TOTEN  =     -1285.68978974 eV

  energy  without entropy=    -1285.68978974  energy(sigma->0) =    -1285.68978974

 dipolmoment           0.000000      0.000000     -0.265732 electrons x Angstroem

 POSITION                                       TOTAL-FORCE (eV/Angst)
 -----------------------------------------------------------------------------------
      2.50506      9.70436      8.60021         0.026944     -0.016149      0.110300
      6.23564      9.52276      9.51112         0.000195     -0.030297      0.089826
      3.13954      6.84581     10.75766         0.055348     -0.010896      0.055956
      6.87174      6.55211     11.33496         0.035443      0.132150     -0.045801
      1.22866     15.34345      9.98613         0.017435      0.006286     -0.206129
      1.14628      8.15533     10.02294        -0.012507     -0.020198     -0.204355
      5.51729      0.28287     16.98846         0.038328     -0.028084     -0.290977
      5.57000      7.55026     17.04553         0.012423     -0.059778     -0.293042
      0.91603      1.10142      7.85816        -0.025631     -0.036085      0.148559
      0.88161      6.63709      7.86763         0.011001      0.042817      0.154735
      2.59974     13.69235      8.39018         0.061495      0.040860      0.123678
      4.75232      3.94833      8.67929        -0.025192     -0.048050      0.172306
      6.19822     13.87671      9.49781        -0.026258      0.053323      0.060640
      3.25743      0.95937     10.76390         0.063348      0.021077      0.026097
      6.83747      1.27942     11.36416         0.045050     -0.135641     -0.051313
      1.75537     13.82059     12.17879        -0.109136      0.095762     -0.125658
      1.60539      9.72018     12.19251        -0.059874     -0.064425     -0.047786
      1.86242      3.91511     13.11124         0.027776     -0.001525     -0.057839
      4.89211     11.74018     13.75013         0.001447     -0.009391      0.168344
      5.06173      1.78609     14.76347         0.069112     -0.132355      0.275134
      5.13590      5.97906     14.77791         0.061640      0.141231      0.255463
      6.96467      9.15989     15.56163        -0.180773     -0.153039      0.242269
      7.02427     14.42519     15.57079        -0.178650      0.156997      0.202815
      3.54285     14.73225     16.18250         0.068716      0.044443      0.179477
      3.49173      8.81300     16.22867         0.085423     -0.042556      0.166898
      0.51962      1.68905     17.34745        -0.124922     -0.072097      0.098036
      0.55814      6.12812     17.40433        -0.126265      0.083965      0.105538
      1.75662     11.77796     18.24037         0.059244      0.006546     -0.047058
      4.15505      1.90228     18.42060         0.091722     -0.063985     -0.024182
      4.20703      5.89398     18.45908         0.097727      0.088292     -0.043109
      5.86318     14.60279     19.02135        -0.006073      0.102435     -0.114666
      5.85572      9.02926     19.06213        -0.024576     -0.093620     -0.136341
      0.42085     11.61984      7.57679        -0.062403     -0.008636      0.100958
      4.66437      0.92892      7.95740         0.033483      0.015501      0.040247
      4.64216      6.98729      8.10522         0.017160     -0.019395     -0.003419
      1.46845      3.90344      9.79841         0.000238      0.006178     -0.054513
      3.83232     11.68268     10.72222        -0.008937     -0.006497     -0.099202
      4.99676      3.98835     12.06695        -0.046651     -0.001767     -0.044222
      5.04910      8.69513     12.84960         0.000515     -0.019635     -0.004368
      5.10055     14.76797     12.89166         0.003032      0.028798     -0.003877
      1.61011      6.89854     14.02852         0.000050     -0.032989     -0.033616
      1.64133      0.89661     14.05396         0.003321      0.027632     -0.045890
      1.81863     11.77368     14.87742         0.050119      0.002137      0.019641
      3.00042      3.92257     16.14944        -0.000981      0.001311     -0.070670
      5.35648     11.80227     17.15045         0.021205      0.010725     -0.095837
      2.07886     14.79087     19.00817        -0.011322     -0.039538     -0.177204
      2.08518      8.78765     19.08294        -0.006583      0.038982     -0.190533
      6.45623      3.87853     19.45051        -0.022210     -0.000823     -0.285308
 -----------------------------------------------------------------------------------
    total drift:                               -0.016188      0.013986     -0.043471
```

The slab's point 2, which is its lowest:

```
       N       E                     dE             d eps       ncg     rms          rms(c)
DAV:   1    -0.126682717309E+04   -0.12668E+04   -0.41316E+03  3885   0.375E+02    0.133E+01
DAV:   2    -0.128464660957E+04   -0.17819E+02   -0.16308E+02  4125   0.408E+01    0.534E+00
DAV:   3    -0.128571494810E+04   -0.10683E+01   -0.91722E+00  4545   0.114E+01    0.325E+00
DAV:   4    -0.128582594961E+04   -0.11100E+00   -0.88412E-01  4710   0.429E+00    0.169E+00
DAV:   5    -0.128583820412E+04   -0.12255E-01   -0.17446E-01  4530   0.164E+00    0.107E+00
DAV:   6    -0.128583985905E+04   -0.16549E-02   -0.43478E-02  4590   0.110E+00    0.566E-01
DAV:   7    -0.128584318973E+04   -0.33307E-02   -0.14344E-02  4545   0.877E-01    0.236E-01
DAV:   8    -0.128584440852E+04   -0.12188E-02   -0.34743E-03  4470   0.313E-01    0.161E-01
DAV:   9    -0.128584473416E+04   -0.32563E-03   -0.97528E-04  3930   0.172E-01    0.855E-02
DAV:  10    -0.128584499058E+04   -0.25642E-03   -0.83363E-04  4110   0.119E-01    0.414E-02
DAV:  11    -0.128584517613E+04   -0.18555E-03   -0.24227E-04  3855   0.681E-02    0.235E-02
DAV:  12    -0.128584533728E+04   -0.16115E-03   -0.72298E-05  2790   0.498E-02    0.182E-02
DAV:  13    -0.128584569727E+04   -0.35999E-03   -0.19952E-04  2610   0.672E-02    0.980E-03
DAV:  14    -0.128584588364E+04   -0.18636E-03   -0.13974E-04  3090   0.486E-02    0.927E-03
DAV:  15    -0.128584602639E+04   -0.14275E-03   -0.35008E-05  2205   0.303E-02    0.811E-03
DAV:  16    -0.128584630664E+04   -0.28026E-03   -0.82333E-05  2805   0.396E-02    0.560E-03
DAV:  17    -0.128584651309E+04   -0.20645E-03   -0.57115E-05  2640   0.296E-02    0.478E-03
DAV:  18    -0.128584662411E+04   -0.11101E-03   -0.15755E-05  2070   0.271E-02    0.378E-03
DAV:  19    -0.128584674546E+04   -0.12136E-03   -0.39940E-05  2625   0.299E-02    0.300E-03
DAV:  20    -0.128584680272E+04   -0.57255E-04   -0.10937E-05  1950   0.237E-02    0.237E-03
DAV:  21    -0.128584682620E+04   -0.23480E-04   -0.74160E-06  1845   0.244E-02    0.187E-03
DAV:  22    -0.128584685348E+04   -0.27287E-04   -0.72983E-06  1890   0.228E-02    0.128E-03
DAV:  23    -0.128584686983E+04   -0.16347E-04   -0.58360E-06  1755   0.229E-02    0.108E-03
DAV:  24    -0.128584687900E+04   -0.91664E-05   -0.45199E-06  1680   0.203E-02
   1 F= -.12858469E+04 E0= -.12858469E+04  d E =-.362833E-27  mag=    10.0000

  FREE ENERGIE OF THE ION-ELECTRON SYSTEM (eV)
  ---------------------------------------------------
  free  energy   TOTEN  =     -1285.84687900 eV

  energy  without entropy=    -1285.84687900  energy(sigma->0) =    -1285.84687900

 dipolmoment           0.000000      0.000000     -0.058950 electrons x Angstroem

 POSITION                                       TOTAL-FORCE (eV/Angst)
 -----------------------------------------------------------------------------------
      2.52151      9.70037      8.65733        -0.003305      0.012000     -0.020698
      6.21346      9.47774      9.61056         0.019232      0.002929     -0.018267
      3.16424      6.84073     10.81755        -0.007417     -0.007148     -0.021336
      6.87174      6.55211     11.33496         0.062962      0.063026     -0.035840
      1.26047     15.36138      9.99627         0.011151      0.003805      0.039680
      1.17284      8.13870     10.03772        -0.014003     -0.004922      0.045401
      5.50203      0.26394     16.92574         0.111591      0.093454     -0.068404
      5.57213      7.53964     16.95033        -0.034966     -0.115524     -0.047120
      0.92735      1.10287      7.89173         0.006836      0.012202      0.016112
      0.91693      6.63868      7.90038         0.000031     -0.018188      0.030393
      2.63360     13.69975      8.45483        -0.017550      0.001654      0.001798
      4.79951      3.93611      8.87929        -0.008357      0.000247     -0.038426
      6.17662     13.93797      9.58367         0.005668      0.008756      0.000204
      3.27666      0.98115     10.81692        -0.038255     -0.010720     -0.044190
      6.83747      1.27942     11.36416         0.083010     -0.084158     -0.027429
      1.75537     13.82059     12.17879        -0.086244      0.099244     -0.120415
      1.60539      9.72018     12.19251        -0.041491     -0.056599     -0.023941
      1.86242      3.91511     13.11124         0.002434     -0.001501     -0.091533
      4.89211     11.74018     13.75013         0.011989     -0.001695      0.133542
      5.06173      1.78609     14.76347         0.083024     -0.146321      0.207877
      5.13590      5.97906     14.77791         0.101509      0.142124      0.191451
      6.96467      9.15989     15.56163        -0.087543     -0.068319      0.069998
      7.02427     14.42519     15.57079        -0.148667      0.084880      0.085910
      3.53182     14.72657     16.16715         0.058894      0.022167      0.031952
      3.48914      8.82268     16.16111         0.090708     -0.037145      0.054765
      0.56270      1.65508     17.29133        -0.160745     -0.069580      0.054129
      0.59982      6.14908     17.35194        -0.122562      0.070332     -0.003350
      1.84215     11.79232     18.13196         0.017182     -0.000370      0.005912
      4.18479      1.88395     18.39232         0.046910     -0.040501     -0.054179
      4.23493      5.90741     18.40575         0.043329      0.053935     -0.062517
      5.85733     14.61300     18.98690        -0.001995      0.047591     -0.125179
      5.83445      9.01175     18.98680        -0.002256     -0.044283     -0.095027
      0.32371     11.63284      7.77295         0.011040     -0.001344      0.026410
      4.70843      0.94034      8.01779         0.015687      0.001360      0.069643
      4.68166      6.95539      8.16560         0.003094     -0.009711      0.033270
      1.44580      3.90844      9.82501        -0.008622     -0.009811      0.021991
      3.81955     11.67158     10.72956         0.007648      0.007583      0.001455
      4.99676      3.98835     12.06695        -0.023653     -0.012637      0.066101
      5.04910      8.69513     12.84960         0.001720      0.005606      0.010258
      5.10055     14.76797     12.89166         0.003786      0.014922      0.017303
      1.61011      6.89854     14.02852         0.005294     -0.029104     -0.024733
      1.64133      0.89661     14.05396         0.006928      0.025992     -0.037885
      1.81863     11.77368     14.87742         0.050599      0.000943     -0.017903
      3.01122      3.91619     16.12338        -0.018775     -0.010417      0.017690
      5.36390     11.80378     17.10615        -0.002874      0.007751     -0.040364
      2.05582     14.79281     18.93902        -0.010002      0.002301     -0.070958
      2.07197      8.79893     18.95555        -0.006307      0.002457     -0.067424
      6.52121      3.87845     19.25440        -0.016668     -0.007262     -0.076128
 -----------------------------------------------------------------------------------
    total drift:                               -0.039894     -0.009824     -0.025036

 magnetization (x)

# of ion       s       p       d       f       tot
--------------------------------------------------
    1        0.000   0.000   0.000   0.000   0.000
    2        0.000   0.000   0.000   0.000   0.000
    3        0.000   0.000   0.000   0.000   0.000
    4        0.000   0.001   0.000   0.000   0.001
    5        0.000   0.000   0.000   0.000   0.000
    6        0.000   0.000   0.000   0.000   0.000
    7        0.018   0.010   4.010  -0.000   4.038
    8        0.018   0.010   4.008  -0.000   4.036
    9        0.000   0.000   0.000   0.000   0.000
   10        0.000   0.000   0.000   0.000   0.000
   11        0.000   0.000   0.000   0.000   0.000
   12        0.000   0.003   0.000   0.000   0.004
   13        0.000   0.000   0.000   0.000   0.000
   14        0.000   0.001   0.000   0.000   0.001
   15        0.000   0.002   0.000   0.000   0.002
   16        0.000   0.002   0.000   0.000   0.003
   17        0.000   0.003   0.000   0.000   0.003
   18        0.000   0.005   0.000   0.000   0.006
   19        0.000   0.007   0.000   0.000   0.008
   20        0.003   0.082  -0.000   0.000   0.085
   21        0.003   0.076  -0.000   0.000   0.079
   22        0.004   0.099  -0.000   0.000   0.103
   23        0.004   0.094  -0.000   0.000   0.098
   24        0.004   0.098  -0.000   0.000   0.102
   25        0.004   0.095  -0.000   0.000   0.099
   26        0.004   0.086  -0.000   0.000   0.090
   27        0.004   0.089  -0.000   0.000   0.093
   28        0.000   0.006   0.000   0.000   0.006
   29        0.004   0.098  -0.000   0.000   0.102
   30        0.004   0.095  -0.000   0.000   0.099
   31        0.004   0.113  -0.000   0.000   0.117
   32        0.004   0.117  -0.000   0.000   0.120
   33        0.000   0.000   0.000   0.000   0.000
   34        0.000   0.000   0.000   0.000   0.000
   35        0.000   0.000   0.000   0.000   0.000
   36        0.000   0.000   0.000   0.000   0.000
   37        0.000   0.000   0.000   0.000   0.000
   38        0.006   0.002   0.001   0.000   0.009
   39        0.001   0.000   0.000   0.000   0.002
   40        0.002   0.000   0.000   0.000   0.002
   41        0.003   0.000   0.000   0.000   0.003
   42        0.003   0.000   0.000   0.000   0.003
   43        0.008   0.003   0.001   0.000   0.012
   44        0.010   0.001   0.000   0.000   0.012
   45        0.003   0.000   0.000   0.000   0.004
   46        0.003   0.001   0.000   0.000   0.003
   47        0.003   0.001   0.000   0.000   0.003
   48        0.003   0.003  -0.000   0.000   0.006
--------------------------------------------------
tot          0.129   1.206   8.019   0.000   9.355
```

The whole job in r²SCAN+rVV10+U, with the crystal's run, took 46 minutes on a machine with 60 CPU cores. For each point the relaxation's driver returned the following. Its force is the largest on a free atom, after the crystal's are taken off.

| Point | Energy (eV) | Work added back (eV) | Largest force (eV/Å) | Surface energy (J/m²) | Expected further fall (J/m²) | Electronic cycles |
| --- | --- | --- | --- | --- | --- | --- |
| 1 | −1285.6898 | 0.0153 | 0.308 | 0.2005 | 0.0104 | 18 |
| 2 | −1285.8469 | 0.0128 | 0.231 | 0.1892 | 0.0026 | 24 |

At the lowest point, γ = (E_slab + W − N e_crystal)/2A = (−1285.8469 + (0.0128) − 48 × (−26.84358))/(2 × 112.56) = 0.01181 eV/Å², or 0.189 J/m². PET-OMat gave 0.133. The largest force on a held atom is 0.27 eV/Å. The relaxation ends here, since a further step is expected to gain under 0.004 J/m².

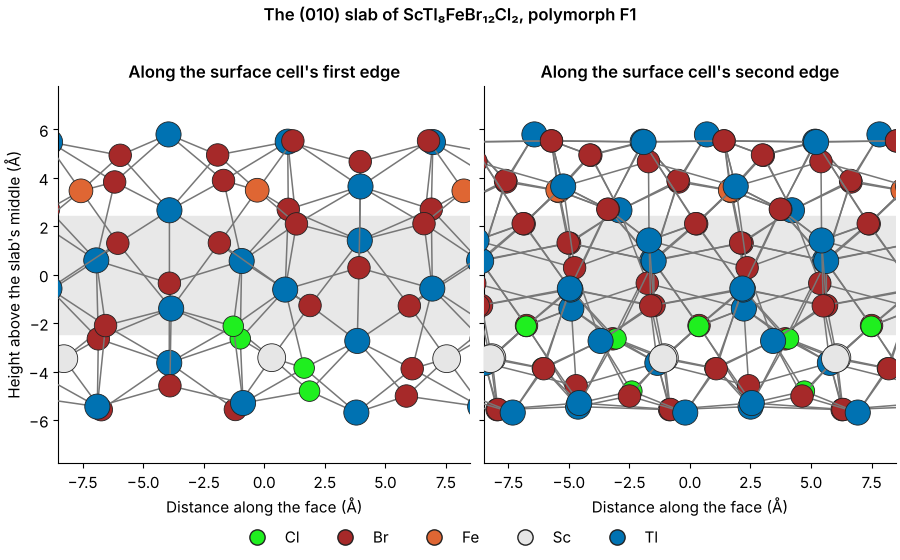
The (010) slab at its lowest point in DFT, seen edge on from two directions, with vacuum above and below. The grey band spans the atoms that were held where the crystal has them.

To test the thickness, the same cut is relaxed in PET-OMat with more repeats and a deeper skin of free atoms, in the cut's own symmetry. It returned:

| Atoms | Thickness (Å) | Energy (eV) | Crystal's energy per atom (eV) | γ (J/m²) |
| --- | --- | --- | --- | --- |
| 48 | 12.02 | −168.4198 | −3.547635 | 0.1329 |
| 96 | 25.35 | −339.2150 | −3.547635 | 0.0966 |
| 144 | 38.67 | −509.5068 | −3.547635 | 0.0963 |

To test the mesh, the first point is run again on 4×2×1, with the crystal on 4×2×2. The crystal's energy and then the slab's:

```
  FREE ENERGIE OF THE ION-ELECTRON SYSTEM (eV)
  ---------------------------------------------------
  free  energy   TOTEN  =     -1288.49336139 eV

  energy  without entropy=    -1288.49336139  energy(sigma->0) =    -1288.49336139

  FREE ENERGIE OF THE ION-ELECTRON SYSTEM (eV)
  ---------------------------------------------------
  free  energy   TOTEN  =     -1285.69430172 eV

  energy  without entropy=    -1285.69430172  energy(sigma->0) =    -1285.69430172
```

With 0.0184 eV of work added back, they give 0.2005 J/m² against 0.2005, a change of 0.0000.

Once relaxed it has Tl and Br outermost. The atom that moved most is Tl 33, by 0.34 Å. The atoms are numbered in the order of VASP's output. In the table x and y lie in the face and z is the height above the slab's middle, all in Å. The move is from the atom's place in the crystal, and a positive outward move is away from the middle. Neighbours are counted out to the bonds' cutoffs.

| Atom | x | y | z | Move | Outward | Neighbours in the crystal, as cut and relaxed |
| --- | --- | --- | --- | --- | --- | --- |
| Cl 1 | 2.522 | 9.700 | −4.805 | 0.050 | −0.034 | 5, 4, 4 |
| Cl 2 | 6.213 | 9.478 | −3.852 | 0.032 | −0.004 | 5, 5, 5 |
| Cl 3 | 3.164 | 6.841 | −2.645 | 0.058 | +0.048 | 6, 6, 6 |
| Cl 4 | 6.872 | 6.552 | −2.128 | held |  | 6, 6, 6 |
| Sc 5 | 1.260 | 15.361 | −3.466 | 0.060 | +0.058 | 6, 6, 6 |
| Sc 6 | 1.173 | 8.139 | −3.425 | 0.038 | +0.036 | 6, 6, 6 |
| Fe 7 | 5.502 | 0.264 | 3.463 | 0.092 | +0.089 | 6, 6, 6 |
| Fe 8 | 5.572 | 7.540 | 3.488 | 0.095 | +0.086 | 6, 6, 6 |
| Br 9 | 0.927 | 1.103 | −5.571 | 0.102 | +0.033 | 6, 4, 4 |
| Br 10 | 0.917 | 6.639 | −5.562 | 0.119 | +0.042 | 6, 4, 4 |
| Br 11 | 2.634 | 13.700 | −5.008 | 0.037 | +0.035 | 5, 4, 4 |
| Br 12 | 4.800 | 3.936 | −4.583 | 0.091 | −0.088 | 6, 5, 5 |
| Br 13 | 6.177 | 13.938 | −3.879 | 0.067 | +0.052 | 5, 5, 5 |
| Br 14 | 3.277 | 0.981 | −2.646 | 0.087 | +0.079 | 6, 6, 6 |
| Br 15 | 6.837 | 1.279 | −2.098 | held |  | 6, 6, 6 |
| Br 16 | 1.755 | 13.821 | −1.284 | held |  | 6, 6, 6 |
| Br 17 | 1.605 | 9.720 | −1.270 | held |  | 6, 6, 6 |
| Br 18 | 1.862 | 3.915 | −0.351 | held |  | 6, 6, 6 |
| Br 19 | 4.892 | 11.740 | 0.288 | held |  | 6, 6, 6 |
| Br 20 | 5.062 | 1.786 | 1.301 | held |  | 6, 6, 6 |
| Br 21 | 5.136 | 5.979 | 1.315 | held |  | 6, 6, 6 |
| Br 22 | 6.965 | 9.160 | 2.099 | held |  | 6, 6, 6 |
| Br 23 | 7.024 | 14.425 | 2.108 | held |  | 6, 6, 6 |
| Br 24 | 3.532 | 14.727 | 2.705 | 0.155 | +0.145 | 6, 6, 6 |
| Br 25 | 3.489 | 8.823 | 2.699 | 0.113 | +0.107 | 6, 6, 6 |
| Br 26 | 0.563 | 1.655 | 3.829 | 0.117 | +0.041 | 5, 5, 5 |
| Br 27 | 0.600 | 6.149 | 3.889 | 0.107 | +0.064 | 5, 5, 5 |
| Br 28 | 1.842 | 11.792 | 4.669 | 0.073 | −0.021 | 6, 5, 5 |
| Br 29 | 4.185 | 1.884 | 4.930 | 0.113 | +0.087 | 5, 4, 4 |
| Br 30 | 4.235 | 5.907 | 4.943 | 0.087 | +0.066 | 5, 4, 4 |
| Br 31 | 5.857 | 14.613 | 5.524 | 0.133 | +0.083 | 6, 4, 4 |
| Br 32 | 5.834 | 9.012 | 5.524 | 0.098 | +0.064 | 6, 4, 4 |
| Tl 33 | 0.324 | 11.633 | −5.690 | 0.338 | −0.323 | 7, 4, 4 |
| Tl 34 | 4.708 | 0.940 | −5.445 | 0.260 | +0.075 | 9, 7, 7 |
| Tl 35 | 4.682 | 6.955 | −5.297 | 0.134 | +0.011 | 9, 7, 7 |
| Tl 36 | 1.446 | 3.908 | −3.637 | 0.155 | +0.105 | 9, 9, 9 |
| Tl 37 | 3.820 | 11.672 | −2.733 | 0.067 | −0.046 | 7, 7, 7 |
| Tl 38 | 4.997 | 3.988 | −1.396 | held |  | 9, 9, 9 |
| Tl 39 | 5.049 | 8.695 | −0.613 | held |  | 9, 9, 9 |
| Tl 40 | 5.101 | 14.768 | −0.571 | held |  | 9, 9, 9 |
| Tl 41 | 1.610 | 6.899 | 0.566 | held |  | 9, 9, 9 |
| Tl 42 | 1.641 | 0.897 | 0.591 | held |  | 9, 9, 9 |
| Tl 43 | 1.819 | 11.774 | 1.415 | held |  | 9, 9, 9 |
| Tl 44 | 3.011 | 3.916 | 2.661 | 0.072 | −0.026 | 7, 7, 7 |
| Tl 45 | 5.364 | 11.804 | 3.644 | 0.198 | +0.138 | 9, 9, 9 |
| Tl 46 | 2.056 | 14.793 | 5.477 | 0.269 | +0.189 | 9, 7, 7 |
| Tl 47 | 2.072 | 8.799 | 5.493 | 0.232 | +0.107 | 9, 7, 7 |
| Tl 48 | 6.521 | 3.878 | 5.792 | 0.224 | −0.221 | 7, 4, 4 |

These are the cut slab's bonds that have an atom within 2 Å of the outermost ones, with the same pairs of atoms after relaxing.

| Bond | Count | Mean and range as cut (Å) | Relaxed (Å) |
| --- | --- | --- | --- |
| Fe–Br | 6 | 2.553 (2.53 to 2.59) | 2.565 (2.53 to 2.61) |
| Sc–Br | 4 | 2.664 (2.64 to 2.68) | 2.639 (2.62 to 2.66) |
| Tl–Br | 49 | 3.455 (3.19 to 4.04) | 3.447 (3.10 to 4.08) |
| Sc–Cl | 2 | 2.486 (2.49) | 2.497 (2.48 to 2.51) |
| Tl–Cl | 9 | 3.360 (3.14 to 3.84) | 3.333 (3.06 to 3.87) |

The surface stress f is the face's pull on the crystal along it. VASP printed these stresses for the slab's lowest point and then for the crystal, where a negative one is tension. x and y are those of the coordinates above, in which the surface cell's edges are (7.122, 0.000) and (0.060, 15.805) Å.

```
  Direction    XX          YY          ZZ          XY          YZ          ZX
  in kB      -2.98786    -2.00505    -2.26466     0.17685     0.02717    -0.19146

  Direction    XX          YY          ZZ          XY          YZ          ZX
  in kB      -1.16427     0.05282     0.11617     0.02874    -0.04750    -0.08099
```

With the slab's cell of 3030.6 Å³, and the 1499.8 Å³ that its atoms fill in the crystal, f = −0.01 (σ_slab V_slab − σ_crystal V_crystal)/2A in N/m. So f_xx = −0.01 × (−2.988 × 3030.6 − (−1.164) × 1499.8)/(2 × 112.56) = 0.32 N/m, and likewise f_yy = 0.27 and f_xy = −0.02. Its principal values are 0.27 and 0.33 N/m. A positive value means that the face would shrink, and each is the mean of the slab's two sides.

At point 1, one step from the lowest, the slab's stress was:

```
  Direction    XX          YY          ZZ          XY          YZ          ZX
  in kB      -3.77617    -3.91939    -5.00444     0.09491     0.00664    -0.08982
```

That step changes a principal value by at most 0.20 N/m.

At the starting geometry the slab's stress and the crystal's on the finer mesh were:

```
  Direction    XX          YY          ZZ          XY          YZ          ZX
  in kB      -3.72889    -3.96685    -5.00723     0.09404     0.00680    -0.08952

  Direction    XX          YY          ZZ          XY          YZ          ZX
  in kB      -1.03524     0.03764     0.17402     0.02680    -0.04691    -0.07563
```

There f_xx, f_yy and f_xy are 0.43, 0.53 and −0.01 N/m on the usual mesh, and 0.43, 0.54 and −0.01 on the finer. The largest change of a principal value is 0.01 N/m.

The error bar of this face's principal stresses, in N/m, is 0.200 for the last step and 0.005 for the mesh, which combine as √(0.200² + 0.005²) = 0.200. It leaves out the thickness and the held atoms.

By Tersoff and Hamann's rule, an STM's current follows the density of the states between the Fermi level and the bias, at the tip. The tip is set to follow the density that those states have on average 2.5 Å above the outermost atom, or 8 times their largest near 5 Å if that is more. From VASP's partial densities the program returned:

| States | Window on the slab's zero (eV) | Levels in it | Density followed (e/Å³) | Lowest and highest tip (Å) | Corrugation (Å) |
| --- | --- | --- | --- | --- | --- |
| filled | −3.35 to −2.84 | 37 | 4.04e−05 | 0.45 and 3.13 | 2.68 |
| empty | −1.24 to −0.73 | 20 | 7.71e−05 | −0.51 and 2.79 | 3.30 |

The tip is kept between −2.0 and 5 Å. An image that rests on few levels depends on the k-mesh. A crystal with a gap would have to be doped, or be a thin film on a conductor, to be imaged.

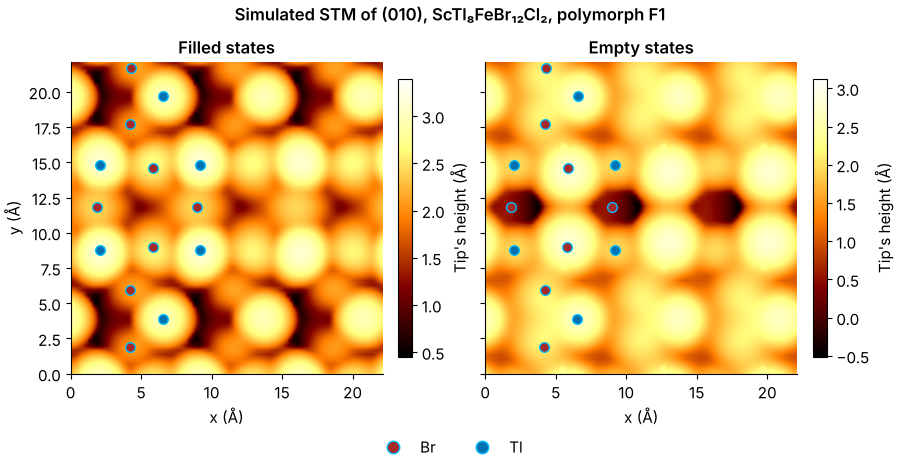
The (010) slab's upper side in a simulated constant-current STM, from its filled and empty states within 0.5 eV of the gap. Heights are from the outermost atom, and the atoms within 1.2 Å of that are marked in the left half.

#### The (001) face

The slab has 48 atoms in 1 repeat of the crystal, and as cut is 15.9 Å thick between its outermost atoms, with 14.9 Å of vacuum. Its surface cell is 7.122 by 13.326 Å at 90.9°, with an area of 94.89 Å², and its k-mesh is 3×2×1. The cut breaks 14 Tl–Br bonds and 2 Tl–Cl bonds in each surface cell. For speed the projectors are applied in real space, here and in the crystal's run. Its two sides differ, so a dipole correction is applied, and the energy is the mean of the two. The 17 atoms nearest the middle are held.

The crystal itself is calculated first, in a cell with the same surface vectors and a 3×2×2 mesh, so that errors of the mesh cancel. VASP printed:

```
  FREE ENERGIE OF THE ION-ELECTRON SYSTEM (eV)
  ---------------------------------------------------
  free  energy   TOTEN  =     -1288.49350595 eV

  energy  without entropy=    -1288.49350595  energy(sigma->0) =    -1288.49350595

 POSITION                                       TOTAL-FORCE (eV/Angst)
 -----------------------------------------------------------------------------------
      6.75105     11.14849     12.10292        -0.001912     -0.002710     -0.007292
      6.12477      9.42658      9.17259         0.011691     -0.001205     -0.001176
      3.01588     10.67985     11.82975         0.011394      0.009517      0.008462
      2.38145      8.44431      8.98010         0.004347     -0.011317     -0.010110
      1.15074      9.88853      3.29892         0.010874      0.001835     -0.002172
      1.05290      9.89106     10.50292        -0.013888      0.003374      0.003905
      5.64540      3.35516     11.15833        -0.019047     -0.032818      0.015006
      5.65886      3.34768      2.57521         0.021573     -0.040140      0.030837
      3.18840     10.73367      1.84484         0.004122      0.017603     -0.003352
     -0.05943      2.05662      9.50493         0.020718     -0.017801     -0.005662
      6.77713     11.20207      1.57080        -0.009982     -0.018824      0.011796
      3.62264      2.54854      9.83318        -0.031025     -0.014656     -0.020398
      5.86596      5.41790      9.62541        -0.007812      0.016533     -0.008346
      1.48471     12.01338      8.93684        -0.018947      0.011795      0.002826
      1.63469     12.00914      4.83641        -0.020425      0.011070     -0.008205
      5.88032      5.41106      4.13145        -0.004541      0.032054     -0.000020
      0.94330      7.76255      1.67971        -0.001891      0.012114      0.009726
      5.21971      1.27797      1.07200         0.013972     -0.021013     -0.016910
      5.23354      1.26554     12.68394         0.020772     -0.003021     -0.012050
      0.83383      7.75559     12.11365         0.007969      0.012465     -0.020608
      6.09318      9.46643      4.73141         0.013320     -0.003788     -0.000984
      3.68130      2.53010      3.96158        -0.054304     -0.023752      0.048394
      4.29190      4.82030      1.03397        -0.057795      0.033634     -0.051426
      0.61237      3.77629     12.53190         0.035647      0.013525      0.024536
      0.00017      2.07796      4.23967         0.029973     -0.021716      0.033773
      2.52045      8.32041      4.93998        -0.003968     -0.005635     -0.005393
      0.61314      3.76486      1.18721         0.044799      0.036807     -0.051549
      4.28663      4.82698     12.73150        -0.039260      0.011738      0.016281
      1.74173     12.91867     14.74402         0.014610     -0.004275      0.006690
      4.68365      8.59883     14.73783         0.006654     -0.001384      0.006958
      4.98975      0.25110      6.92046         0.003445      0.010849      0.006975
      2.00550      4.65406      6.90241        -0.014181     -0.006653      0.000973
      2.07418      5.34268     10.05594         0.008622      0.021143     -0.015899
      4.92841     12.66809      9.96342        -0.004470     -0.013994     -0.002368
      4.97987     12.72421      3.89068        -0.004520     -0.005214     -0.003038
      2.04092      5.25800      3.72522         0.013913      0.018970      0.010833
      4.74496      7.92978      2.13100        -0.008196      0.013880     -0.007539
      1.79931      0.56640      1.95983         0.005279     -0.025556     -0.000482
      1.70776      0.51828     11.76272         0.004958     -0.025691      0.001657
      4.62739      7.99124     11.57610        -0.007376      0.011504      0.008328
      1.91628      1.37845      6.88956         0.007692     -0.009261      0.000593
      0.11367      7.27540      6.97186         0.010530      0.006750     -0.000368
      4.87607     11.87455     14.66837         0.000367     -0.008104      0.002985
      6.59131      5.95775     14.77089         0.013578      0.018821      0.005224
      3.73491     10.50864      7.01379         0.003265      0.001721     -0.000915
      5.32037      3.46877      6.87538        -0.002608      0.006048     -0.003848
      3.04219      2.63245     14.75749        -0.018128     -0.009317      0.002614
      1.43708      9.73739     14.76531         0.000193     -0.005905      0.000740
 -----------------------------------------------------------------------------------
    total drift:                               -0.017806      0.000268     -0.009255
```

Its 48 atoms have −1288.4935 eV, or −26.84361 eV each, and its largest force is 0.084 eV/Å. Those leftover forces are taken off the slab's, and the work that they do is added back to its energy, so that only the face moves the atoms.

The slab's point 1:

```
       N       E                     dE             d eps       ncg     rms          rms(c)
DAV:   1    -0.128541411449E+04   -0.12854E+04   -0.87846E+00  6855   0.186E+01    0.424E+00
DAV:   2    -0.128535931331E+04    0.54801E-01   -0.14607E+00  9225   0.111E+01    0.242E+00
DAV:   3    -0.128532177281E+04    0.37540E-01   -0.15084E-01  8880   0.223E+00    0.199E+00
DAV:   4    -0.128529015027E+04    0.31623E-01   -0.92872E-02  8130   0.255E+00    0.121E+00
DAV:   5    -0.128528249439E+04    0.76559E-02   -0.77646E-02  8370   0.120E+00    0.472E-01
DAV:   6    -0.128528316889E+04   -0.67449E-03   -0.22195E-02  8505   0.790E-01    0.313E-01
DAV:   7    -0.128528140924E+04    0.17596E-02   -0.24944E-03  8790   0.259E-01    0.182E-01
DAV:   8    -0.128528095691E+04    0.45232E-03   -0.14405E-03  8625   0.207E-01    0.819E-02
DAV:   9    -0.128528130474E+04   -0.34782E-03   -0.95059E-04  8370   0.153E-01    0.406E-02
DAV:  10    -0.128528195566E+04   -0.65092E-03   -0.40989E-04  6735   0.752E-02    0.317E-02
DAV:  11    -0.128528274855E+04   -0.79289E-03   -0.41891E-04  6870   0.862E-02    0.286E-02
DAV:  12    -0.128528435893E+04   -0.16104E-02   -0.72198E-04  5490   0.775E-02    0.171E-02
DAV:  13    -0.128528520682E+04   -0.84790E-03   -0.47037E-04  7005   0.640E-02    0.112E-02
DAV:  14    -0.128528564985E+04   -0.44302E-03   -0.11854E-04  5745   0.365E-02    0.868E-03
DAV:  15    -0.128528601661E+04   -0.36676E-03   -0.10668E-04  5580   0.318E-02    0.751E-03
DAV:  16    -0.128528624038E+04   -0.22378E-03   -0.94485E-05  5430   0.300E-02    0.476E-03
DAV:  17    -0.128528631272E+04   -0.72338E-04   -0.35668E-05  4590   0.249E-02    0.456E-03
DAV:  18    -0.128528634961E+04   -0.36893E-04   -0.16219E-05  4050   0.282E-02    0.314E-03
DAV:  19    -0.128528635170E+04   -0.20871E-05   -0.31069E-05  4635   0.258E-02
   1 F= -.12852864E+04 E0= -.12852864E+04  d E =-.672187E-36  mag=    10.0000

  FREE ENERGIE OF THE ION-ELECTRON SYSTEM (eV)
  ---------------------------------------------------
  free  energy   TOTEN  =     -1285.28635170 eV

  energy  without entropy=    -1285.28635170  energy(sigma->0) =    -1285.28635170

 dipolmoment           0.000000      0.000000      0.061182 electrons x Angstroem

 POSITION                                       TOTAL-FORCE (eV/Angst)
 -----------------------------------------------------------------------------------
      2.30560      8.39729      9.50819         0.128895     -0.012385      0.125974
      6.11991      9.43333      9.63606        -0.114656      0.089920      0.122715
      2.97158     10.73632     12.29965         0.079279     -0.036280     -0.009310
      6.75105     11.14849     12.66336        -0.047984     -0.080539     -0.255695
      1.02244      9.87136     11.01389        -0.019587      0.007831     -0.011390
      1.09742      9.86756     19.72954         0.012701      0.011636      0.039240
      5.64665      3.39080     11.62945        -0.016949     -0.157956      0.020476
      5.58645      3.25141     18.91956         0.004721      0.018897      0.151685
      4.68505     12.99106      6.95830        -0.114332      0.026386      0.231328
      1.54481     11.92214      9.29808         0.054249      0.070903      0.004307
      7.04392      2.05211      9.93112        -0.088794      0.010796      0.179662
      5.75939      5.37972     10.08156         0.031218     -0.079238      0.202762
      3.56113      2.46150     10.32565         0.069314      0.096158      0.106131
      0.83383      7.75559     12.67409         0.031433     -0.020543     -0.179462
      0.61237      3.77629     13.09234        -0.054332      0.038654     -0.320980
      5.23354      1.26554     13.24438         0.009755      0.053099     -0.262911
      4.28663      4.82698     13.29194        -0.039624     -0.036310     -0.225463
      4.68365      8.59883     15.29827        -0.003379      0.035584     -0.073564
      1.74173     12.91867     15.30446         0.016227     -0.014239     -0.018664
      4.23156      4.78372     17.39927         0.042983     -0.004160      0.142182
      5.15937      1.24139     17.43730        -0.018558     -0.157712      0.102456
      0.55280      3.72829     17.55252        -0.067358      0.038056      0.135057
      6.71679     11.16550     17.93610        -0.113257     -0.011460      0.154953
      0.88295      7.72597     18.04501         0.046580      0.075293      0.092637
      3.12806     10.69709     18.21014         0.044727      0.111365      0.060623
      3.52343      2.48344     20.32192         0.120066      0.025567     -0.070016
      5.75185      5.44915     20.63389        -0.043442     -0.166838     -0.123418
      6.97952      2.05906     20.67865        -0.105954      0.017647     -0.114582
      6.05786      9.33179     21.12040        -0.008827      0.110893     -0.079735
      1.49801     12.02464     21.17486        -0.027560     -0.051923     -0.077859
      2.51210      8.36273     21.38457         0.021580      0.027200     -0.083489
      1.88503      4.81523     23.37646         0.070874     -0.005734     -0.081558
      2.35444      1.28763      7.62682         0.098390     -0.141824      0.079991
      3.88968     10.08860      7.47072         0.015266      0.087755      0.075989
      4.97759     12.63795     10.33289         0.013901      0.066825      0.005016
      1.87804      5.34741     10.46525        -0.039558     -0.029360      0.200567
      4.59183      8.01127     12.09942         0.024611     -0.018115      0.003664
      1.65621      0.47874     12.32483        -0.016613      0.031763     -0.046314
      4.87607     11.87455     15.22881        -0.001303      0.011464     -0.024184
      3.04219      2.63245     15.31793        -0.006940     -0.010948     -0.024955
      1.43708      9.73739     15.32575        -0.000915     -0.011443      0.024877
      6.59131      5.95775     15.33133        -0.001096      0.007300      0.022859
      1.64845      0.49952     18.34470         0.002828      0.021020      0.048259
      4.68928      7.91577     18.48468        -0.001576     -0.037003      0.022782
      1.92451      5.28841     20.16398         0.019053     -0.015485      0.017508
      4.87240     12.45607     20.42207         0.018758     -0.020922     -0.127030
      4.89761      3.47922     22.90582        -0.042689      0.110675     -0.063853
      0.35558      7.39326     23.35880         0.017872     -0.082272     -0.099269
 -----------------------------------------------------------------------------------
    total drift:                               -0.038525     -0.012710     -0.041795
```

The slab's point 2:

```
       N       E                     dE             d eps       ncg     rms          rms(c)
DAV:   1    -0.123953372514E+04   -0.12395E+04   -0.82440E+03  6990   0.409E+02    0.170E+01
DAV:   2    -0.128311454188E+04   -0.43581E+02   -0.42667E+02  8595   0.782E+01    0.451E+00
DAV:   3    -0.128540912498E+04   -0.22946E+01   -0.23154E+01  8655   0.187E+01    0.346E+00
DAV:   4    -0.128547813886E+04   -0.69014E-01   -0.16813E+00  9240   0.554E+00    0.265E+00
DAV:   5    -0.128541532366E+04    0.62815E-01   -0.33536E-01  8490   0.280E+00    0.140E+00
DAV:   6    -0.128541175239E+04    0.35713E-02   -0.12462E-01  8790   0.138E+00    0.755E-01
DAV:   7    -0.128541684092E+04   -0.50885E-02   -0.23277E-02  9210   0.809E-01    0.498E-01
DAV:   8    -0.128541913062E+04   -0.22897E-02   -0.31454E-03  8295   0.251E-01    0.333E-01
DAV:   9    -0.128542151146E+04   -0.23808E-02   -0.42676E-03  7665   0.247E-01    0.608E-02
DAV:  10    -0.128542176392E+04   -0.25246E-03   -0.99899E-04  8715   0.148E-01    0.527E-02
DAV:  11    -0.128542191254E+04   -0.14861E-03   -0.11265E-04  6735   0.460E-02    0.465E-02
DAV:  12    -0.128542242859E+04   -0.51605E-03   -0.15323E-04  5535   0.476E-02    0.267E-02
DAV:  13    -0.128542299009E+04   -0.56150E-03   -0.32162E-04  5700   0.595E-02    0.155E-02
DAV:  14    -0.128542315261E+04   -0.16252E-03   -0.74193E-05  5790   0.369E-02    0.139E-02
DAV:  15    -0.128542329008E+04   -0.13747E-03   -0.19219E-05  3870   0.250E-02    0.105E-02
DAV:  16    -0.128542372457E+04   -0.43449E-03   -0.13202E-04  5295   0.379E-02    0.668E-03
DAV:  17    -0.128542392201E+04   -0.19744E-03   -0.53722E-05  5250   0.255E-02    0.811E-03
DAV:  18    -0.128542398962E+04   -0.67611E-04   -0.78957E-06  3750   0.237E-02    0.520E-03
DAV:  19    -0.128542424247E+04   -0.25285E-03   -0.53954E-05  5025   0.259E-02    0.463E-03
DAV:  20    -0.128542435320E+04   -0.11073E-03   -0.21804E-05  4200   0.240E-02    0.271E-03
DAV:  21    -0.128542439305E+04   -0.39853E-04   -0.77159E-06  3750   0.233E-02    0.283E-03
DAV:  22    -0.128542445409E+04   -0.61039E-04   -0.12343E-05  3930   0.218E-02    0.139E-03
DAV:  23    -0.128542448984E+04   -0.35755E-04   -0.17234E-05  4065   0.246E-02    0.201E-03
DAV:  24    -0.128542449833E+04   -0.84833E-05   -0.54980E-06  3750   0.199E-02
   1 F= -.12854245E+04 E0= -.12854245E+04  d E =-.555756E-47  mag=    10.0000

  FREE ENERGIE OF THE ION-ELECTRON SYSTEM (eV)
  ---------------------------------------------------
  free  energy   TOTEN  =     -1285.42449833 eV

  energy  without entropy=    -1285.42449833  energy(sigma->0) =    -1285.42449833

 dipolmoment           0.000000      0.000000      0.076835 electrons x Angstroem
```

The slab's point 3:

```
       N       E                     dE             d eps       ncg     rms          rms(c)
DAV:   1    -0.123910361938E+04   -0.12391E+04   -0.29070E+03  8040   0.482E+02    0.378E+01
DAV:   2    -0.128088319375E+04   -0.41780E+02   -0.36985E+02  9390   0.792E+01    0.135E+01
DAV:   3    -0.128468806788E+04   -0.38049E+01   -0.20577E+01  9030   0.137E+01    0.945E+00
DAV:   4    -0.128529509662E+04   -0.60703E+00   -0.20513E+00  9390   0.847E+00    0.551E+00
DAV:   5    -0.128537653385E+04   -0.81437E-01   -0.32523E-01  9315   0.238E+00    0.360E+00
DAV:   6    -0.128539188678E+04   -0.15353E-01   -0.10284E-01  9345   0.208E+00    0.185E+00
DAV:   7    -0.128540196521E+04   -0.10078E-01   -0.32416E-02  9420   0.128E+00    0.606E-01
DAV:   8    -0.128540526063E+04   -0.32954E-02   -0.56381E-03  9060   0.440E-01    0.235E-01
DAV:   9    -0.128540592463E+04   -0.66399E-03   -0.23812E-03  8385   0.289E-01    0.115E-01
DAV:  10    -0.128540597843E+04   -0.53807E-04   -0.11145E-03  8220   0.141E-01    0.580E-02
DAV:  11    -0.128540615109E+04   -0.17266E-03   -0.15548E-04  6840   0.584E-02    0.304E-02
DAV:  12    -0.128540635107E+04   -0.19998E-03   -0.74850E-05  5535   0.386E-02    0.153E-02
DAV:  13    -0.128540651023E+04   -0.15916E-03   -0.61204E-05  5250   0.325E-02    0.973E-03
DAV:  14    -0.128540666819E+04   -0.15796E-03   -0.25843E-05  4125   0.288E-02    0.664E-03
DAV:  15    -0.128540686348E+04   -0.19529E-03   -0.33700E-05  4545   0.330E-02    0.483E-03
DAV:  16    -0.128540701853E+04   -0.15505E-03   -0.33658E-05  4425   0.298E-02    0.387E-03
DAV:  17    -0.128540716396E+04   -0.14543E-03   -0.27225E-05  4260   0.279E-02    0.272E-03
DAV:  18    -0.128540730915E+04   -0.14519E-03   -0.26896E-05  4320   0.264E-02    0.223E-03
DAV:  19    -0.128540739882E+04   -0.89671E-04   -0.16891E-05  4155   0.247E-02    0.186E-03
DAV:  20    -0.128540745306E+04   -0.54237E-04   -0.12064E-05  3945   0.242E-02    0.129E-03
DAV:  21    -0.128540747953E+04   -0.26471E-04   -0.96050E-06  3870   0.240E-02    0.106E-03
DAV:  22    -0.128540749808E+04   -0.18553E-04   -0.68269E-06  3780   0.228E-02    0.830E-04
DAV:  23    -0.128540750615E+04   -0.80681E-05   -0.54590E-06  3735   0.205E-02
   1 F= -.12854075E+04 E0= -.12854075E+04  d E =-.341295E-58  mag=    10.0000

  FREE ENERGIE OF THE ION-ELECTRON SYSTEM (eV)
  ---------------------------------------------------
  free  energy   TOTEN  =     -1285.40750615 eV

  energy  without entropy=    -1285.40750615  energy(sigma->0) =    -1285.40750615

 dipolmoment           0.000000      0.000000      0.044772 electrons x Angstroem
```

The slab's point 4:

```
       N       E                     dE             d eps       ncg     rms          rms(c)
DAV:   1    -0.122279363782E+04   -0.12228E+04   -0.64753E+03  7995   0.545E+02    0.454E+01
DAV:   2    -0.127755101373E+04   -0.54757E+02   -0.46952E+02  9270   0.999E+01    0.134E+01
DAV:   3    -0.128392286519E+04   -0.63719E+01   -0.30047E+01  9195   0.170E+01    0.899E+00
DAV:   4    -0.128490624473E+04   -0.98338E+00   -0.33451E+00  9060   0.931E+00    0.557E+00
DAV:   5    -0.128507368633E+04   -0.16744E+00   -0.57265E-01  9390   0.322E+00    0.332E+00
DAV:   6    -0.128509177180E+04   -0.18085E-01   -0.17365E-01  9450   0.288E+00    0.172E+00
DAV:   7    -0.128510031792E+04   -0.85461E-02   -0.45133E-02  9360   0.131E+00    0.502E-01
DAV:   8    -0.128510538977E+04   -0.50719E-02   -0.12210E-02  9150   0.743E-01    0.256E-01
DAV:   9    -0.128510668432E+04   -0.12945E-02   -0.24478E-03  8475   0.318E-01    0.172E-01
DAV:  10    -0.128510708926E+04   -0.40494E-03   -0.13683E-03  8535   0.190E-01    0.949E-02
DAV:  11    -0.128510748098E+04   -0.39172E-03   -0.36734E-04  8130   0.100E-01    0.494E-02
DAV:  12    -0.128510772732E+04   -0.24634E-03   -0.13447E-04  6645   0.574E-02    0.311E-02
DAV:  13    -0.128510794728E+04   -0.21996E-03   -0.99724E-05  5940   0.417E-02    0.157E-02
DAV:  14    -0.128510811926E+04   -0.17199E-03   -0.64876E-05  5400   0.360E-02    0.793E-03
DAV:  15    -0.128510824373E+04   -0.12447E-03   -0.33248E-05  4695   0.313E-02    0.655E-03
DAV:  16    -0.128510841423E+04   -0.17049E-03   -0.80731E-05  5520   0.357E-02    0.526E-03
DAV:  17    -0.128510847391E+04   -0.59681E-04   -0.22344E-05  4290   0.254E-02    0.376E-03
DAV:  18    -0.128510853633E+04   -0.62420E-04   -0.29081E-05  4380   0.281E-02    0.282E-03
DAV:  19    -0.128510857477E+04   -0.38439E-04   -0.17683E-05  4215   0.255E-02    0.245E-03
DAV:  20    -0.128510859467E+04   -0.19898E-04   -0.96155E-06  3765   0.254E-02    0.192E-03
DAV:  21    -0.128510861081E+04   -0.16149E-04   -0.15230E-05  3975   0.239E-02    0.154E-03
DAV:  22    -0.128510862660E+04   -0.15788E-04   -0.70837E-06  3660   0.246E-02    0.140E-03
DAV:  23    -0.128510864682E+04   -0.20218E-04   -0.71789E-06  3630   0.198E-02    0.893E-04
DAV:  24    -0.128510865886E+04   -0.12038E-04   -0.55460E-06  3585   0.220E-02
   1 F= -.12851087E+04 E0= -.12851087E+04  d E =-.458393E-54  mag=    10.0000

  FREE ENERGIE OF THE ION-ELECTRON SYSTEM (eV)
  ---------------------------------------------------
  free  energy   TOTEN  =     -1285.10865886 eV

  energy  without entropy=    -1285.10865886  energy(sigma->0) =    -1285.10865886

 dipolmoment           0.000000      0.000000      0.204707 electrons x Angstroem
```

The slab's point 5:

```
       N       E                     dE             d eps       ncg     rms          rms(c)
DAV:   1    -0.120715188921E+04   -0.12072E+04   -0.78873E+03  8430   0.639E+02    0.564E+01
DAV:   2    -0.127633477890E+04   -0.69183E+02   -0.61162E+02  9300   0.117E+02    0.194E+01
DAV:   3    -0.128387614610E+04   -0.75414E+01   -0.40998E+01  9300   0.210E+01    0.148E+01
DAV:   4    -0.128506783761E+04   -0.11917E+01   -0.44207E+00  9060   0.106E+01    0.981E+00
DAV:   5    -0.128524115956E+04   -0.17332E+00   -0.79540E-01  9030   0.375E+00    0.593E+00
DAV:   6    -0.128526779308E+04   -0.26634E-01   -0.24574E-01  9120   0.279E+00    0.333E+00
DAV:   7    -0.128528448793E+04   -0.16695E-01   -0.51006E-02  9240   0.125E+00    0.134E+00
DAV:   8    -0.128529152236E+04   -0.70344E-02   -0.13110E-02  9345   0.724E-01    0.374E-01
DAV:   9    -0.128529224037E+04   -0.71801E-03   -0.45549E-03  8535   0.429E-01    0.180E-01
DAV:  10    -0.128529217037E+04    0.69999E-04   -0.20808E-03  8925   0.241E-01    0.909E-02
DAV:  11    -0.128529236108E+04   -0.19071E-03   -0.33309E-04  7725   0.896E-02    0.441E-02
DAV:  12    -0.128529246325E+04   -0.10216E-03   -0.17142E-04  6960   0.588E-02    0.246E-02
DAV:  13    -0.128529261485E+04   -0.15160E-03   -0.57600E-05  5520   0.552E-02    0.145E-02
DAV:  14    -0.128529278005E+04   -0.16520E-03   -0.79856E-05  5535   0.409E-02    0.116E-02
DAV:  15    -0.128529293088E+04   -0.15083E-03   -0.19677E-05  4050   0.336E-02    0.837E-03
DAV:  16    -0.128529321005E+04   -0.27917E-03   -0.67429E-05  5340   0.382E-02    0.663E-03
DAV:  17    -0.128529347606E+04   -0.26601E-03   -0.41845E-05  4920   0.319E-02    0.525E-03
DAV:  18    -0.128529377878E+04   -0.30272E-03   -0.34787E-05  4665   0.312E-02    0.382E-03
DAV:  19    -0.128529406139E+04   -0.28260E-03   -0.39605E-05  4965   0.284E-02    0.278E-03
DAV:  20    -0.128529428061E+04   -0.21922E-03   -0.34750E-05  4830   0.249E-02    0.250E-03
DAV:  21    -0.128529439049E+04   -0.10988E-03   -0.99370E-06  3960   0.227E-02    0.219E-03
DAV:  22    -0.128529448547E+04   -0.94985E-04   -0.10357E-05  3900   0.228E-02    0.160E-03
DAV:  23    -0.128529453238E+04   -0.46906E-04   -0.91933E-06  3900   0.238E-02    0.143E-03
DAV:  24    -0.128529455657E+04   -0.24191E-04   -0.51836E-06  3720   0.209E-02    0.108E-03
DAV:  25    -0.128529457858E+04   -0.22008E-04   -0.44455E-06  3660   0.202E-02    0.713E-04
DAV:  26    -0.128529458630E+04   -0.77181E-05   -0.35470E-06  3660   0.178E-02
   1 F= -.12852946E+04 E0= -.12852946E+04  d E =-.298663E-54  mag=    10.0000

  FREE ENERGIE OF THE ION-ELECTRON SYSTEM (eV)
  ---------------------------------------------------
  free  energy   TOTEN  =     -1285.29458630 eV

  energy  without entropy=    -1285.29458630  energy(sigma->0) =    -1285.29458630

 dipolmoment           0.000000      0.000000      0.011960 electrons x Angstroem
```

The slab's point 6, which is its lowest:

```
       N       E                     dE             d eps       ncg     rms          rms(c)
DAV:   1    -0.124152137866E+04   -0.12415E+04   -0.26110E+03  7740   0.419E+02    0.493E+01
DAV:   2    -0.128088420541E+04   -0.39363E+02   -0.32154E+02  9165   0.760E+01    0.135E+01
DAV:   3    -0.128467325956E+04   -0.37891E+01   -0.21336E+01  9315   0.140E+01    0.984E+00
DAV:   4    -0.128532182471E+04   -0.64857E+00   -0.23856E+00  9225   0.895E+00    0.535E+00
DAV:   5    -0.128538234807E+04   -0.60523E-01   -0.37409E-01  9390   0.276E+00    0.413E+00
DAV:   6    -0.128540541099E+04   -0.23063E-01   -0.84056E-02  9195   0.179E+00    0.216E+00
DAV:   7    -0.128541182496E+04   -0.64140E-02   -0.31069E-02  9345   0.108E+00    0.107E+00
DAV:   8    -0.128541596097E+04   -0.41360E-02   -0.94682E-03  9480   0.968E-01    0.217E-01
DAV:   9    -0.128541721529E+04   -0.12543E-02   -0.35533E-03  8760   0.343E-01    0.127E-01
DAV:  10    -0.128541740297E+04   -0.18767E-03   -0.79610E-04  8385   0.146E-01    0.966E-02
DAV:  11    -0.128541750756E+04   -0.10459E-03   -0.24427E-04  7440   0.837E-02    0.469E-02
DAV:  12    -0.128541760633E+04   -0.98767E-04   -0.12769E-04  6420   0.551E-02    0.191E-02
DAV:  13    -0.128541770265E+04   -0.96325E-04   -0.71311E-05  5655   0.410E-02    0.110E-02
DAV:  14    -0.128541782504E+04   -0.12239E-03   -0.49248E-05  4770   0.359E-02    0.756E-03
DAV:  15    -0.128541791396E+04   -0.88923E-04   -0.42449E-05  5085   0.303E-02    0.560E-03
DAV:  16    -0.128541804063E+04   -0.12667E-03   -0.64539E-05  5055   0.336E-02    0.557E-03
DAV:  17    -0.128541813054E+04   -0.89906E-04   -0.36793E-05  4995   0.247E-02    0.377E-03
DAV:  18    -0.128541819513E+04   -0.64589E-04   -0.23752E-05  4275   0.236E-02    0.317E-03
DAV:  19    -0.128541824051E+04   -0.45381E-04   -0.11089E-05  3930   0.221E-02    0.196E-03
DAV:  20    -0.128541828898E+04   -0.48468E-04   -0.33194E-05  4800   0.223E-02    0.230E-03
DAV:  21    -0.128541830676E+04   -0.17777E-04   -0.58849E-06  3765   0.185E-02    0.173E-03
DAV:  22    -0.128541832236E+04   -0.15606E-04   -0.71676E-06  3720   0.165E-02    0.122E-03
DAV:  23    -0.128541832992E+04   -0.75602E-05   -0.39823E-06  3660   0.187E-02
   1 F= -.12854183E+04 E0= -.12854183E+04  d E =-.309675E-44  mag=    10.0000

  FREE ENERGIE OF THE ION-ELECTRON SYSTEM (eV)
  ---------------------------------------------------
  free  energy   TOTEN  =     -1285.41832992 eV

  energy  without entropy=    -1285.41832992  energy(sigma->0) =    -1285.41832992

 dipolmoment           0.000000      0.000000      0.163593 electrons x Angstroem

 POSITION                                       TOTAL-FORCE (eV/Angst)
 -----------------------------------------------------------------------------------
      2.45804      8.44163      9.64588         0.007323     -0.014810     -0.021016
      6.14078      9.49022      9.72268         0.000893      0.011350      0.000914
      2.99995     10.70370     12.40778         0.023485      0.025304     -0.014410
      6.75105     11.14849     12.66336         0.031638     -0.003577     -0.089227
      1.07277      9.88831     11.06221        -0.017433      0.017521      0.034825
      1.09658      9.88427     19.72743         0.011662      0.008894      0.015338
      5.65591      3.39893     11.58938         0.011222     -0.099273      0.304509
      5.57986      3.20974     18.82052         0.216363      0.328212      0.162377
      4.76181     13.14585      7.25422         0.006951      0.005834      0.038467
      1.61305     11.94160      9.37508        -0.011657      0.053035      0.016499
      7.02177      2.02401      9.99778        -0.010104     -0.040657     -0.001780
      5.88784      5.41055     10.17858        -0.026137      0.009217     -0.023955
      3.55536      2.57023     10.37891         0.012067     -0.036554     -0.006433
      0.83383      7.75559     12.67409         0.007786      0.002606      0.008681
      0.61237      3.77629     13.09234        -0.044221     -0.021622     -0.118527
      5.23354      1.26554     13.24438         0.007681      0.061130     -0.146539
      4.28663      4.82698     13.29194        -0.034064     -0.037993     -0.124588
      4.68365      8.59883     15.29827         0.011105      0.026795     -0.028800
      1.74173     12.91867     15.30446         0.006102      0.010873     -0.007585
      4.23156      4.78372     17.39927         0.001791      0.134433     -0.087601
      5.15937      1.24139     17.43730        -0.037564     -0.518158     -0.337095
      0.55280      3.72829     17.55252         0.107118      0.125986     -0.207273
      6.71679     11.16550     17.93610        -0.107120      0.064604      0.036548
      0.88295      7.72597     18.04501         0.008310      0.109868      0.035799
      3.12806     10.69709     18.21014         0.066176      0.107419     -0.003047
      3.62850      2.56084     20.20640        -0.452647     -0.161791      0.335893
      5.81268      5.47455     20.59035        -0.032364     -0.011936     -0.033054
      6.97499      2.10709     20.53715         0.245072     -0.211513      0.298084
      6.02523      9.41623     21.08945        -0.007319      0.089912     -0.055885
      1.50420     12.05290     21.13925        -0.012047      0.007852     -0.028874
      2.48442      8.36295     21.35283         0.030160      0.008519     -0.046695
      2.10794      4.76886     23.22787         0.037912     -0.042471     -0.010651
      2.38925      1.27406      7.74395         0.008426     -0.014340     -0.009374
      3.93714     10.23563      7.63603         0.003069      0.000189      0.006286
      4.93799     12.68337     10.51427         0.004881     -0.000910      0.022576
      1.97702      5.40505     10.74001         0.005273      0.028484     -0.006699
      4.65719      7.99302     12.12346        -0.010349      0.029582      0.028694
      1.65130      0.54287     12.34779        -0.002924     -0.046412      0.013900
      4.87607     11.87455     15.22881        -0.005647     -0.018946     -0.029359
      3.04219      2.63245     15.31793        -0.027104     -0.005274     -0.039358
      1.43708      9.73739     15.32575         0.005239     -0.005340      0.048127
      6.59131      5.95775     15.33133        -0.004845      0.033243      0.044005
      1.68061      0.52537     18.35872         0.006870     -0.042076      0.010086
      4.68966      7.90934     18.49654        -0.005227      0.012455      0.010482
      1.99353      5.28701     20.04426         0.010557      0.033788      0.026425
      4.90376     12.50781     20.33015         0.006194     -0.052920     -0.048878
      4.90700      3.54496     22.89117        -0.007717      0.036716     -0.048260
      0.17922      7.10770     22.97466        -0.044836      0.002753      0.076448
 -----------------------------------------------------------------------------------
    total drift:                                0.009175     -0.024043     -0.045002

 magnetization (x)

# of ion       s       p       d       f       tot
--------------------------------------------------
    1        0.000   0.000   0.000   0.000   0.000
    2        0.000   0.001   0.000   0.000   0.001
    3        0.000   0.001   0.000   0.000   0.001
    4        0.000   0.001   0.000   0.000   0.001
    5        0.000   0.000   0.000   0.000   0.000
    6        0.000   0.000   0.001   0.000   0.001
    7        0.018   0.012   4.001  -0.000   4.030
    8        0.018   0.015   3.980  -0.000   4.013
    9        0.000   0.004   0.000   0.000   0.004
   10        0.000   0.002   0.000   0.000   0.002
   11        0.004   0.108  -0.000   0.000   0.112
   12        0.004   0.129  -0.000   0.000   0.133
   13        0.004   0.086  -0.000   0.000   0.090
   14        0.000   0.002   0.000   0.000   0.002
   15        0.004   0.091  -0.000   0.000   0.095
   16        0.003   0.070  -0.000   0.000   0.073
   17        0.004   0.085  -0.000   0.000   0.089
   18        0.000   0.007   0.000   0.000   0.007
   19        0.000   0.006   0.000   0.000   0.006
   20        0.004   0.092   0.000   0.000   0.096
   21        0.005   0.118  -0.000   0.000   0.123
   22        0.004   0.099   0.000   0.000   0.103
   23        0.000   0.002   0.000   0.000   0.002
   24        0.000   0.001   0.000   0.000   0.001
   25        0.000   0.001   0.000   0.000   0.001
   26        0.004   0.099  -0.000   0.000   0.103
   27        0.003   0.051  -0.000   0.000   0.054
   28        0.004   0.115  -0.000   0.000   0.119
   29        0.000   0.002   0.000   0.000   0.003
   30        0.000   0.002   0.000   0.000   0.003
   31        0.000   0.001   0.000   0.000   0.001
   32        0.000   0.004   0.000   0.000   0.004
   33        0.003   0.004   0.001   0.000   0.007
   34        0.000   0.000   0.000   0.000   0.000
   35        0.001   0.000   0.000   0.000   0.002
   36        0.003   0.000  -0.000   0.000   0.004
   37        0.003   0.000   0.000   0.000   0.004
   38        0.003   0.000   0.000   0.000   0.003
   39        0.006   0.002   0.001   0.000   0.009
   40        0.010   0.002   0.000   0.000   0.013
   41        0.000   0.000   0.000   0.000   0.000
   42        0.005   0.001   0.000   0.000   0.007
   43        0.005   0.000   0.000   0.000   0.005
   44        0.002   0.000   0.000   0.000   0.002
   45        0.004   0.000   0.000   0.000   0.004
   46        0.002   0.000   0.000   0.000   0.002
   47        0.001   0.001   0.000   0.000   0.002
   48        0.002   0.002   0.000   0.000   0.004
--------------------------------------------------
tot          0.138   1.220   7.983   0.000   9.341
```

The slab's point 7:

```
       N       E                     dE             d eps       ncg     rms          rms(c)
DAV:   1    -0.122450077754E+04   -0.12245E+04   -0.43953E+03  8160   0.542E+02    0.488E+01
DAV:   2    -0.127871967786E+04   -0.54219E+02   -0.47339E+02  9300   0.970E+01    0.152E+01
DAV:   3    -0.128438125345E+04   -0.56616E+01   -0.31254E+01  9225   0.167E+01    0.118E+01
DAV:   4    -0.128519876175E+04   -0.81751E+00   -0.29994E+00  9285   0.924E+00    0.752E+00
DAV:   5    -0.128533043505E+04   -0.13167E+00   -0.44927E-01  9180   0.280E+00    0.480E+00
DAV:   6    -0.128535333149E+04   -0.22896E-01   -0.14385E-01  9285   0.246E+00    0.248E+00
DAV:   7    -0.128536632422E+04   -0.12993E-01   -0.39902E-02  9375   0.131E+00    0.778E-01
DAV:   8    -0.128537041788E+04   -0.40937E-02   -0.76410E-03  8940   0.549E-01    0.291E-01
DAV:   9    -0.128537163301E+04   -0.12151E-02   -0.29952E-03  8520   0.372E-01    0.111E-01
DAV:  10    -0.128537181055E+04   -0.17754E-03   -0.12196E-03  8355   0.123E-01    0.662E-02
DAV:  11    -0.128537207724E+04   -0.26669E-03   -0.18517E-04  7245   0.702E-02    0.387E-02
DAV:  12    -0.128537231689E+04   -0.23965E-03   -0.14270E-04  6045   0.573E-02    0.179E-02
DAV:  13    -0.128537258178E+04   -0.26489E-03   -0.11967E-04  6315   0.437E-02    0.127E-02
DAV:  14    -0.128537278420E+04   -0.20242E-03   -0.38492E-05  4860   0.298E-02    0.954E-03
DAV:  15    -0.128537313943E+04   -0.35523E-03   -0.81543E-05  5520   0.343E-02    0.542E-03
DAV:  16    -0.128537336741E+04   -0.22798E-03   -0.50837E-05  5280   0.252E-02    0.412E-03
DAV:  17    -0.128537354523E+04   -0.17783E-03   -0.22231E-05  4410   0.231E-02    0.308E-03
DAV:  18    -0.128537367448E+04   -0.12924E-03   -0.15356E-05  4140   0.241E-02    0.235E-03
DAV:  19    -0.128537381962E+04   -0.14515E-03   -0.46878E-05  5115   0.254E-02    0.179E-03
DAV:  20    -0.128537386192E+04   -0.42294E-04   -0.60366E-06  3795   0.182E-02    0.147E-03
DAV:  21    -0.128537393468E+04   -0.72765E-04   -0.17007E-05  4050   0.188E-02    0.109E-03
DAV:  22    -0.128537396673E+04   -0.32045E-04   -0.59939E-06  3840   0.197E-02    0.103E-03
DAV:  23    -0.128537398980E+04   -0.23070E-04   -0.48981E-06  3750   0.173E-02    0.790E-04
DAV:  24    -0.128537400706E+04   -0.17264E-04   -0.44328E-06  3780   0.179E-02    0.629E-04
DAV:  25    -0.128537401452E+04   -0.74600E-05   -0.34774E-06  3480   0.158E-02
   1 F= -.12853740E+04 E0= -.12853740E+04  d E =-.990864E-66  mag=    10.0000

  FREE ENERGIE OF THE ION-ELECTRON SYSTEM (eV)
  ---------------------------------------------------
  free  energy   TOTEN  =     -1285.37401452 eV

  energy  without entropy=    -1285.37401452  energy(sigma->0) =    -1285.37401452

 dipolmoment           0.000000      0.000000      0.051142 electrons x Angstroem
```

The slab's point 8:

```
       N       E                     dE             d eps       ncg     rms          rms(c)
DAV:   1    -0.123275780432E+04   -0.12328E+04   -0.65253E+03  8190   0.542E+02    0.434E+01
DAV:   2    -0.128021055493E+04   -0.47453E+02   -0.41323E+02  9330   0.829E+01    0.117E+01
DAV:   3    -0.128447376975E+04   -0.42632E+01   -0.26427E+01  9330   0.167E+01    0.808E+00
DAV:   4    -0.128505434835E+04   -0.58058E+00   -0.25418E+00  9345   0.882E+00    0.466E+00
DAV:   5    -0.128511416644E+04   -0.59818E-01   -0.42213E-01  9420   0.292E+00    0.310E+00
DAV:   6    -0.128512261444E+04   -0.84480E-02   -0.12223E-01  9345   0.246E+00    0.155E+00
DAV:   7    -0.128512931748E+04   -0.67030E-02   -0.41189E-02  9510   0.152E+00    0.488E-01
DAV:   8    -0.128513295268E+04   -0.36352E-02   -0.94068E-03  9360   0.682E-01    0.258E-01
DAV:   9    -0.128513376820E+04   -0.81552E-03   -0.40503E-03  8610   0.405E-01    0.146E-01
DAV:  10    -0.128513411693E+04   -0.34873E-03   -0.13830E-03  8265   0.152E-01    0.882E-02
DAV:  11    -0.128513443881E+04   -0.32187E-03   -0.25141E-04  7995   0.869E-02    0.532E-02
DAV:  12    -0.128513475450E+04   -0.31569E-03   -0.16144E-04  6210   0.621E-02    0.261E-02
DAV:  13    -0.128513495939E+04   -0.20489E-03   -0.13907E-04  6375   0.501E-02    0.132E-02
DAV:  14    -0.128513509834E+04   -0.13895E-03   -0.39070E-05  4515   0.344E-02    0.941E-03
DAV:  15    -0.128513533301E+04   -0.23467E-03   -0.90568E-05  5535   0.432E-02    0.816E-03
DAV:  16    -0.128513543395E+04   -0.10094E-03   -0.29833E-05  4470   0.295E-02    0.557E-03
DAV:  17    -0.128513556264E+04   -0.12870E-03   -0.34038E-05  4470   0.308E-02    0.357E-03
DAV:  18    -0.128513562104E+04   -0.58393E-04   -0.11275E-05  3885   0.276E-02    0.243E-03
DAV:  19    -0.128513567871E+04   -0.57679E-04   -0.14594E-05  3825   0.262E-02    0.188E-03
DAV:  20    -0.128513573446E+04   -0.55744E-04   -0.27320E-05  4410   0.275E-02    0.186E-03
DAV:  21    -0.128513576060E+04   -0.26140E-04   -0.10082E-05  3810   0.246E-02    0.161E-03
DAV:  22    -0.128513578448E+04   -0.23880E-04   -0.17848E-05  4035   0.223E-02    0.122E-03
DAV:  23    -0.128513580168E+04   -0.17197E-04   -0.63117E-06  3720   0.223E-02    0.950E-04
DAV:  24    -0.128513581161E+04   -0.99335E-05   -0.54123E-06  3675   0.188E-02
   1 F= -.12851358E+04 E0= -.12851358E+04  d E =-.126356E-40  mag=    10.0000

  FREE ENERGIE OF THE ION-ELECTRON SYSTEM (eV)
  ---------------------------------------------------
  free  energy   TOTEN  =     -1285.13581161 eV

  energy  without entropy=    -1285.13581161  energy(sigma->0) =    -1285.13581161

 dipolmoment           0.000000      0.000000      0.154779 electrons x Angstroem
```

The whole job in r²SCAN+rVV10+U, with the crystal's run, took 256 minutes on a machine with 60 CPU cores. For each point the relaxation's driver returned the following. Its force is the largest on a free atom, after the crystal's are taken off.

| Point | Energy (eV) | Work added back (eV) | Largest force (eV/Å) | Surface energy (J/m²) | Expected further fall (J/m²) | Electronic cycles |
| --- | --- | --- | --- | --- | --- | --- |
| 1 | −1285.2864 | 0.0209 | 0.264 | 0.2725 | 0.0187 | 19 |
| 2 | −1285.4245 | −0.0107 | 0.317 | 0.2582 | 0.0126 | 24 |
| 3 | −1285.4075 | 0.0192 | 0.530 | 0.2621 | 0.0306 | 23 |
| 4 | −1285.1087 | −0.0266 | 1.354 | 0.2835 | 0.0846 | 24 |
| 5 | −1285.2946 | 0.0234 | 0.783 | 0.2720 | 0.0250 | 26 |
| 6 | −1285.4183 | −0.0175 | 0.516 | 0.2581 | 0.0172 | 23 |
| 7 | −1285.3740 | 0.0184 | 0.586 | 0.2649 | 0.0309 | 25 |
| 8 | −1285.1358 | −0.0239 | 1.283 | 0.2814 | 0.0802 | 24 |

At the lowest point, γ = (E_slab + W − N e_crystal)/2A = (−1285.4183 + (−0.0175) − 48 × (−26.84361))/(2 × 94.89) = 0.01611 eV/Å², or 0.258 J/m². The later steps didn't lower it. PET-OMat gave 0.190. The largest force on a held atom is 0.62 eV/Å. The relaxation was stopped before it finished, and a further step is expected to gain 0.017 J/m², so this is an upper bound.

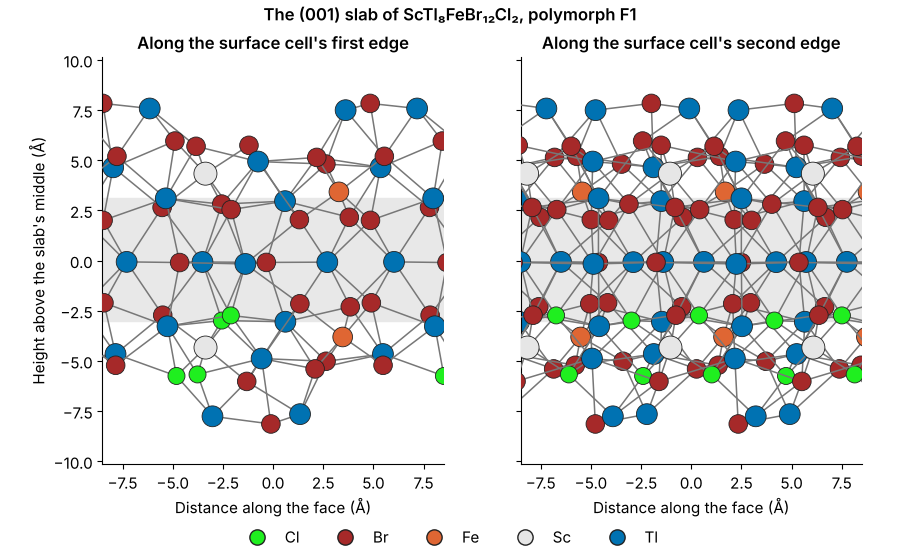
The (001) slab at its lowest point in DFT, seen edge on from two directions, with vacuum above and below. The grey band spans the atoms that were held where the crystal has them.

To test the thickness, the same cut is relaxed in PET-OMat with more repeats and a deeper skin of free atoms, in the cut's own symmetry. It returned:

| Atoms | Thickness (Å) | Energy (eV) | Crystal's energy per atom (eV) | γ (J/m²) |
| --- | --- | --- | --- | --- |
| 48 | 15.89 | −168.0414 | −3.547860 | 0.1904 |
| 96 | 31.69 | −338.7236 | −3.547860 | 0.1579 |
| 144 | 47.50 | −509.1629 | −3.547860 | 0.1460 |

Once relaxed it has Br and Tl outermost. The atom that moved most is Tl 33, by 0.57 Å. The atoms are numbered in the order of VASP's output. In the table x and y lie in the face and z is the height above the slab's middle, all in Å. The move is from the atom's place in the crystal, and a positive outward move is away from the middle. Neighbours are counted out to the bonds' cutoffs.

| Atom | x | y | z | Move | Outward | Neighbours in the crystal, as cut and relaxed |
| --- | --- | --- | --- | --- | --- | --- |
| Cl 1 | 2.458 | 8.442 | −5.748 | 0.130 | −0.105 | 5, 4, 4 |
| Cl 2 | 6.141 | 9.490 | −5.671 | 0.066 | +0.010 | 5, 4, 4 |
| Cl 3 | 3.000 | 10.704 | −2.986 | 0.034 | −0.018 | 6, 6, 6 |
| Cl 4 | 6.751 | 11.148 | −2.730 | held |  | 6, 6, 6 |
| Sc 5 | 1.073 | 9.888 | −4.331 | 0.020 | +0.001 | 6, 6, 6 |
| Sc 6 | 1.097 | 9.884 | 4.334 | 0.071 | +0.063 | 6, 6, 6 |
| Fe 7 | 5.656 | 3.399 | −3.804 | 0.137 | +0.129 | 6, 6, 6 |
| Fe 8 | 5.580 | 3.210 | 3.427 | 0.158 | −0.120 | 6, 6, 6 |
| Br 9 | 4.980 | −0.179 | −8.139 | 0.486 | +0.227 | 6, 4, 3 |
| Br 10 | 1.613 | 11.942 | −6.018 | 0.191 | +0.122 | 6, 6, 6 |
| Br 11 | 7.022 | 2.024 | −5.396 | 0.085 | +0.068 | 6, 5, 5 |
| Br 12 | 5.888 | 5.411 | −5.215 | 0.024 | +0.007 | 6, 4, 4 |
| Br 13 | 3.555 | 2.570 | −5.015 | 0.072 | +0.015 | 6, 5, 5 |
| Br 14 | 0.834 | 7.756 | −2.719 | held |  | 6, 6, 6 |
| Br 15 | 0.612 | 3.776 | −2.301 | held |  | 5, 5, 5 |
| Br 16 | 5.234 | 1.266 | −2.149 | held |  | 6, 6, 6 |
| Br 17 | 4.287 | 4.827 | −2.102 | held |  | 5, 5, 5 |
| Br 18 | 4.684 | 8.599 | −0.095 | held |  | 6, 6, 6 |
| Br 19 | 1.742 | 12.919 | −0.089 | held |  | 6, 6, 6 |
| Br 20 | 4.232 | 4.784 | 2.006 | held |  | 5, 5, 5 |
| Br 21 | 5.159 | 1.241 | 2.044 | held |  | 6, 6, 6 |
| Br 22 | 0.553 | 3.728 | 2.159 | held |  | 5, 5, 5 |
| Br 23 | 6.717 | 11.165 | 2.543 | held |  | 6, 6, 6 |
| Br 24 | 0.883 | 7.726 | 2.651 | held |  | 6, 6, 6 |
| Br 25 | 3.128 | 10.697 | 2.817 | held |  | 6, 6, 6 |
| Br 26 | 3.628 | 2.561 | 4.813 | 0.138 | −0.120 | 6, 5, 5 |
| Br 27 | 5.813 | 5.475 | 5.197 | 0.137 | +0.094 | 6, 6, 6 |
| Br 28 | 6.975 | 2.107 | 5.144 | 0.128 | −0.068 | 6, 5, 5 |
| Br 29 | 6.025 | 9.416 | 5.696 | 0.017 | −0.007 | 5, 4, 4 |
| Br 30 | 1.504 | 12.053 | 5.746 | 0.124 | −0.062 | 6, 4, 4 |
| Br 31 | 2.484 | 8.363 | 5.959 | 0.095 | +0.048 | 5, 4, 4 |
| Br 32 | 2.108 | 4.769 | 7.834 | 0.226 | −0.040 | 6, 4, 3 |
| Tl 33 | 2.389 | 1.274 | −7.650 | 0.567 | −0.294 | 9, 5, 4 |
| Tl 34 | 3.937 | 10.236 | −7.758 | 0.345 | −0.062 | 7, 4, 4 |
| Tl 35 | 4.938 | 12.683 | −4.879 | 0.020 | +0.010 | 9, 9, 9 |
| Tl 36 | 1.977 | 5.405 | −4.654 | 0.169 | −0.124 | 9, 8, 8 |
| Tl 37 | 4.657 | 7.993 | −3.270 | 0.033 | +0.013 | 9, 9, 9 |
| Tl 38 | 1.651 | 0.543 | −3.046 | 0.066 | −0.025 | 9, 9, 9 |
| Tl 39 | 4.876 | 11.875 | −0.165 | held |  | 9, 9, 9 |
| Tl 40 | 3.042 | 2.632 | −0.076 | held |  | 7, 7, 7 |
| Tl 41 | 1.437 | 9.737 | −0.068 | held |  | 9, 9, 9 |
| Tl 42 | 6.591 | 5.958 | −0.062 | held |  | 7, 7, 7 |
| Tl 43 | 1.681 | 0.525 | 2.965 | 0.067 | +0.034 | 9, 9, 9 |
| Tl 44 | 4.690 | 7.909 | 3.103 | 0.017 | 0.000 | 9, 9, 9 |
| Tl 45 | 1.994 | 5.287 | 4.651 | 0.081 | −0.046 | 9, 9, 9 |
| Tl 46 | 4.904 | 12.508 | 4.937 | 0.195 | +0.074 | 9, 8, 8 |
| Tl 47 | 4.907 | 3.545 | 7.498 | 0.509 | −0.350 | 9, 5, 4 |
| Tl 48 | 0.179 | 7.108 | 7.581 | 0.406 | −0.362 | 7, 4, 4 |

These are the cut slab's bonds that have an atom within 2 Å of the outermost ones, with the same pairs of atoms after relaxing.

| Bond | Count | Mean and range as cut (Å) | Relaxed (Å) |
| --- | --- | --- | --- |
| Sc–Br | 1 | 2.651 (2.65) | 2.623 (2.62) |
| Tl–Br | 20 | 3.457 (3.18 to 4.20) | 3.372 (3.01 to 4.78) |
| Tl–Cl | 2 | 3.277 (3.16 to 3.40) | 3.099 (3.07 to 3.13) |

No surface stress is taken from this slab, since a held atom is under more than 0.5 eV/Å or has lost a neighbour.

### What the slabs give

| Face | DFT (J/m²) | PET-OMat (J/m²) | Ratio | 2γ in DFT (meV/Å²) |
| --- | --- | --- | --- | --- |
| (010) | 0.189 | 0.133 | 1.42 | 23.6 |
| (001) | 0.258 | 0.190 | 1.36 | 32.2 |

The errors of (010) in J/m² are 0.003 for further relaxation, 0.037 for the thickness and 0.000 for the mesh, which combine as √(0.003² + 0.037² + 0.000²) = 0.037. The errors of (001) in J/m² are 0.017 for further relaxation, 0.044 for the thickness and 0.000 for the mesh, which combine as √(0.017² + 0.044² + 0.000²) = 0.047. The mesh's was found on (010), and is taken for every face. The error bars cover further relaxation, the thickness and the mesh. They don't cover any difference between the slab's and the crystal's filling of the orbitals or the functional's own error.

The least work that parts the crystal along (010) is that of making two faces, 2γ = 0.378 J/m². A real crack takes more.

### Other orderings of this polymorph

Each of these is ranked in the same way, and the faces below are calculated in DFT. Its indices refer to its own conventional cell, so they needn't name the same plane.

#### F1-833

It stands for 26% of the weight, and its P1 cell has a = 7.133, b = 13.339 and c = 15.791 Å, α = 89.9°, β = 89.8° and γ = 89.1°. In PET-OMat its faces have (010) 0.134, (100) 0.157, (110) 0.160, (1 −1 0) 0.175, (0 1 −1) 0.177, (101) 0.178, (1 0 −1) 0.182, (001) 0.185, (012) 0.194, (0 1 −2) 0.197, (−2 1 3) 0.201, (2 −1 3) 0.205 and (011) 0.209 J/m².

##### The (010) face of F1-833

The slab has 48 atoms in 1 repeat of the crystal, and as cut is 12.0 Å thick between its outermost atoms, with 14.9 Å of vacuum. Its surface cell is 7.133 by 15.791 Å at 90.2°, with an area of 112.64 Å², and its k-mesh is 3×1×1. The cut breaks 1 Tl–Cl bond and 13 Tl–Br bonds in each surface cell. For speed the projectors are applied in real space, here and in the crystal's run. Its two sides differ, so a dipole correction is applied, and the energy is the mean of the two. The 16 atoms nearest the middle are held.

The crystal itself is calculated first, in a cell with the same surface vectors and a 3×1×2 mesh, so that errors of the mesh cancel. VASP printed:

```
  FREE ENERGIE OF THE ION-ELECTRON SYSTEM (eV)
  ---------------------------------------------------
  free  energy   TOTEN  =     -1288.42927842 eV

  energy  without entropy=    -1288.42927842  energy(sigma->0) =    -1288.42927842

 POSITION                                       TOTAL-FORCE (eV/Angst)
 -----------------------------------------------------------------------------------
      0.22525      9.23003      4.53201         0.005353     -0.004478     -0.012355
      0.91674      6.30177      2.78278        -0.008261     -0.004618     -0.002748
      6.69606     14.24335     10.53833        -0.031225     -0.032392      0.021245
      4.65051      6.09678      1.79934         0.006047     -0.001080      0.001985
      1.59940      8.30887     10.05330         0.006604      0.011173     -0.009103
      6.00709      7.60211      3.24094        -0.003257     -0.003849      0.000384
      5.92248      0.42772      3.27209        -0.001229     -0.011729      0.033890
      1.50043     15.48565     10.07852         0.044568      0.032789     -0.034083
      3.88439     14.81419      4.05912        -0.020983     -0.018355      0.014535
      0.12838      6.57201      8.73329        -0.011157      0.010735      0.016465
      0.19529     14.55936      4.54266         0.007188      0.001933     -0.018264
      3.66172      6.88156      9.21240         0.001975     -0.017708     -0.015478
      1.38861      6.69637     12.17605        -0.003398      0.018915      0.000489
      5.55314      6.02829      5.35267         0.020090     -0.005353      0.020418
      5.44238      1.91643      5.33786         0.031928     -0.006749      0.017993
      1.38383      1.29041     12.13427         0.001435     -0.016790      0.005918
      6.10811     14.68025      1.19570        -0.016405      0.014209     -0.015340
      1.89636     13.96193      8.00907        -0.037386      0.010121     -0.018078
      2.07995      9.84158      7.91249        -0.032686      0.004253     -0.014089
      6.18190      9.24843      1.13421        -0.010372     -0.010263      0.009771
      0.87551      1.82601      2.87379         0.016397      0.012554     -0.027163
      3.57917      1.04808      9.24065         0.010280      0.010057     -0.027761
      2.92848     13.97214     11.54567         0.028485     -0.026372      0.008919
      6.54782      9.72974     10.45747         0.007277     -0.001380      0.018487
      0.13649      1.37842      8.78245        -0.020345     -0.003649      0.013216
      4.56894      1.98202      1.77905        -0.024670      0.025914     -0.005445
      3.89198      9.01692      4.11526         0.001146     -0.002031      0.012555
      2.96842      9.96943     11.59396         0.002624     -0.006261     -0.007123
      5.24635     11.90045      6.30119        -0.012280     -0.005840      0.001180
      2.23196     11.91632      1.96044        -0.011300     -0.001485      0.026497
      2.24156      3.99554      6.91492         0.018853      0.014166      0.007213
      5.24248      3.99793     11.37064         0.006186      0.007224     -0.021225
      5.17304      7.14979     12.05574        -0.004322     -0.010581     -0.000896
      1.98577      7.02129      6.02085         0.007699     -0.002328      0.003781
      2.09404      0.97204      6.10221         0.007706      0.008000     -0.001138
      5.23889      0.82160     11.97463        -0.018194      0.017681      0.018561
      2.25400     15.12110      1.32743         0.017666     -0.011665     -0.012850
      5.46696     14.91391      7.23131        -0.010725     -0.012822      0.003468
      5.47526      8.89415      7.19049        -0.001715      0.000128     -0.005746
      2.36354      8.74565      1.31581         0.006470      0.013897     -0.001442
      5.30178      3.95224      8.05648         0.002347      0.011573     -0.003180
      6.90309      4.05285      0.66485         0.005184      0.016231     -0.005576
      2.08354     11.86686      5.22736         0.002448     -0.007152      0.000665
      0.54586     11.98513     12.67207        -0.003359     -0.018968      0.008373
      3.32432      4.09406      3.87565        -0.014086      0.015836      0.000282
      1.93522      3.96148     10.15576         0.001407      0.020291      0.008857
      4.19637     12.00185      9.35438         0.023746     -0.018174     -0.007153
      5.54218     11.93633      3.11619         0.006247     -0.015609     -0.008910
 -----------------------------------------------------------------------------------
    total drift:                               -0.074496      0.007291      0.038240
```

Its 48 atoms have −1288.4293 eV, or −26.84228 eV each, and its largest force is 0.065 eV/Å. Those leftover forces are taken off the slab's, and the work that they do is added back to its energy, so that only the face moves the atoms.

The slab's point 1:

```
       N       E                     dE             d eps       ncg     rms          rms(c)
DAV:   1    -0.128574627708E+04   -0.12857E+04   -0.87432E+00  3390   0.196E+01    0.420E+00
DAV:   2    -0.128571158480E+04    0.34692E-01   -0.16331E+00  4440   0.118E+01    0.243E+00
DAV:   3    -0.128566990282E+04    0.41682E-01   -0.17384E-01  4635   0.249E+00    0.198E+00
DAV:   4    -0.128563408560E+04    0.35817E-01   -0.90565E-02  4215   0.251E+00    0.124E+00
DAV:   5    -0.128561955496E+04    0.14531E-01   -0.90348E-02  3990   0.143E+00    0.471E-01
DAV:   6    -0.128562119799E+04   -0.16430E-02   -0.31898E-02  4110   0.939E-01    0.302E-01
DAV:   7    -0.128561990327E+04    0.12947E-02   -0.30486E-03  4455   0.269E-01    0.210E-01
DAV:   8    -0.128561943344E+04    0.46983E-03   -0.16615E-03  4500   0.283E-01    0.995E-02
DAV:   9    -0.128562013056E+04   -0.69712E-03   -0.14318E-03  4035   0.213E-01    0.488E-02
DAV:  10    -0.128562117798E+04   -0.10474E-02   -0.59894E-04  3405   0.119E-01    0.396E-02
DAV:  11    -0.128562297159E+04   -0.17936E-02   -0.10339E-03  3465   0.153E-01    0.353E-02
DAV:  12    -0.128562449440E+04   -0.15228E-02   -0.12290E-03  3555   0.106E-01    0.234E-02
DAV:  13    -0.128562481615E+04   -0.32175E-03   -0.25030E-04  3570   0.611E-02    0.172E-02
DAV:  14    -0.128562537468E+04   -0.55854E-03   -0.17056E-04  2550   0.418E-02    0.115E-02
DAV:  15    -0.128562587872E+04   -0.50404E-03   -0.23751E-04  2955   0.473E-02    0.809E-03
DAV:  16    -0.128562613053E+04   -0.25181E-03   -0.13143E-04  2940   0.396E-02    0.667E-03
DAV:  17    -0.128562625028E+04   -0.11974E-03   -0.58159E-05  2670   0.301E-02    0.566E-03
DAV:  18    -0.128562631220E+04   -0.61925E-04   -0.71779E-05  2805   0.304E-02    0.436E-03
DAV:  19    -0.128562631837E+04   -0.61646E-05   -0.91151E-06  1935   0.245E-02
   1 F= -.12856263E+04 E0= -.12856263E+04  d E =-.103400E-25  mag=    10.0000

  FREE ENERGIE OF THE ION-ELECTRON SYSTEM (eV)
  ---------------------------------------------------
  free  energy   TOTEN  =     -1285.62631837 eV

  energy  without entropy=    -1285.62631837  energy(sigma->0) =    -1285.62631837

 dipolmoment           0.000000      0.000000      0.001036 electrons x Angstroem

 POSITION                                       TOTAL-FORCE (eV/Angst)
 -----------------------------------------------------------------------------------
      4.68435      6.05845      8.54481        -0.029910      0.021671      0.030149
      0.94765      6.27159      9.44914         0.006113      0.041964      0.026550
      0.22525      9.23003     11.31716        -0.080187     -0.135465     -0.073530
      6.65316     14.19925     17.38878         0.058971      0.065135      0.037317
      6.05146      7.59651      9.95147        -0.009801      0.029153     -0.006518
      1.56831      8.30526     16.92290         0.007382     -0.019410      0.029983
      5.95248      0.43178      9.92836         0.011006      0.037463      0.093918
      1.46556     15.50148     16.97785         0.056353     -0.105738     -0.102155
      6.28660      9.16632      7.83449         0.000633     -0.052102      0.085764
      6.18887     14.74314      7.89122        -0.000935      0.098443      0.149555
      4.59347      2.07779      8.43947        -0.003596     -0.152796      0.149904
      2.29899     11.90144      8.58107         0.053329     -0.005384      0.154577
      0.89763      1.90177      9.52510        -0.098378     -0.151263     -0.002134
      3.84460     14.87108     10.68138         0.069764      0.035810     -0.095224
      3.87614      8.97494     10.72864        -0.039084      0.003197     -0.004293
      0.19529     14.55936     11.32780        -0.135388      0.204861     -0.192095
      5.44238      1.91643     12.12300         0.104018     -0.099946     -0.231210
      5.55314      6.02829     12.13782         0.101889      0.142017     -0.125859
      5.24635     11.90045     13.08634        -0.041003     -0.035852     -0.124768
      2.24156      3.99554     13.70007         0.015532      0.040026      0.128324
      2.07995      9.84158     14.69764        -0.094446     -0.147607      0.157506
      1.89636     13.96193     14.79422        -0.080882      0.087488      0.157039
      0.12838      6.57201     15.51844         0.116727      0.118376      0.056508
      0.13649      1.37842     15.56760         0.098345     -0.131217      0.166624
      3.68048      6.90289     16.17701         0.022486     -0.006277      0.017203
      3.59605      1.00867     16.15589        -0.026378      0.003978      0.083063
      6.51008      9.73224     17.33960         0.012079     -0.024700     -0.001552
      5.42033      3.98549     18.25392        -0.054550      0.001642     -0.128508
      2.90333     13.89110     18.42297        -0.054781      0.105255     -0.105471
      2.93878      9.97175     18.46047         0.003318      0.010430     -0.016698
      1.31693      1.18437     19.01626        -0.011377     -0.018264     -0.121016
      1.26961      6.77827     19.06697         0.007923      0.050777     -0.124172
      6.74654      4.12700      7.51482         0.072038     -0.013046      0.169389
      2.50253      8.86695      7.89088        -0.016883      0.052677      0.095618
      2.39005     14.95652      7.89987        -0.010036     -0.033065      0.107628
      5.61956     11.88397      9.73614        -0.004504      0.026845      0.028723
      3.34360      4.11604     10.67430         0.002333     -0.057436      0.001942
      2.08354     11.86686     12.01251         0.050164      0.008912     -0.047745
      1.98577      7.02129     12.80600         0.008987     -0.009931      0.021578
      2.09404      0.97204     12.88736         0.011027     -0.002186      0.002124
      5.47526      8.89415     13.97563        -0.019466      0.004248     -0.025818
      5.46696     14.91391     14.01646        -0.005289     -0.013463     -0.016517
      5.30178      3.95224     14.84163        -0.061290     -0.002745      0.027132
      4.14973     11.97549     16.13391         0.001714      0.023766      0.004557
      1.77856      3.99367     17.13581        -0.025144     -0.009751     -0.034128
      5.12257      0.94734     18.91089         0.010044      0.021758     -0.086694
      5.06786      6.95234     19.05297         0.021493     -0.037028     -0.140018
      0.64078     11.93942     19.34529        -0.020361      0.028778     -0.176554
 -----------------------------------------------------------------------------------
    total drift:                               -0.018986      0.057422     -0.068740
```

The slab's point 2, which is its lowest:

```
       N       E                     dE             d eps       ncg     rms          rms(c)
DAV:   1    -0.127158040094E+04   -0.12716E+04   -0.47651E+03  3735   0.281E+02    0.803E+00
DAV:   2    -0.128506884260E+04   -0.13488E+02   -0.12048E+02  4395   0.436E+01    0.252E+00
DAV:   3    -0.128572583296E+04   -0.65699E+00   -0.66359E+00  4350   0.998E+00    0.180E+00
DAV:   4    -0.128576992559E+04   -0.44093E-01   -0.63790E-01  4755   0.299E+00    0.125E+00
DAV:   5    -0.128576168991E+04    0.82357E-02   -0.12877E-01  4305   0.138E+00    0.613E-01
DAV:   6    -0.128576540901E+04   -0.37191E-02   -0.46985E-02  4365   0.695E-01    0.317E-01
DAV:   7    -0.128576759155E+04   -0.21825E-02   -0.68246E-03  4245   0.346E-01    0.230E-01
DAV:   8    -0.128576831831E+04   -0.72676E-03   -0.12073E-03  4440   0.157E-01    0.154E-01
DAV:   9    -0.128576933487E+04   -0.10166E-02   -0.19277E-03  3540   0.174E-01    0.323E-02
DAV:  10    -0.128576945591E+04   -0.12104E-03   -0.49121E-04  4290   0.913E-02    0.301E-02
DAV:  11    -0.128576956892E+04   -0.11302E-03   -0.58926E-05  2655   0.364E-02    0.248E-02
DAV:  12    -0.128576997184E+04   -0.40291E-03   -0.17481E-04  2640   0.551E-02    0.130E-02
DAV:  13    -0.128577019588E+04   -0.22404E-03   -0.11791E-04  3000   0.442E-02    0.930E-03
DAV:  14    -0.128577031622E+04   -0.12034E-03   -0.27444E-05  2175   0.285E-02    0.762E-03
DAV:  15    -0.128577056047E+04   -0.24425E-03   -0.98914E-05  2670   0.363E-02    0.666E-03
DAV:  16    -0.128577069612E+04   -0.13565E-03   -0.52024E-05  2625   0.296E-02    0.527E-03
DAV:  17    -0.128577080649E+04   -0.11037E-03   -0.35012E-05  2370   0.287E-02    0.411E-03
DAV:  18    -0.128577086908E+04   -0.62584E-04   -0.23781E-05  2160   0.262E-02    0.382E-03
DAV:  19    -0.128577090629E+04   -0.37211E-04   -0.11407E-05  1935   0.301E-02    0.238E-03
DAV:  20    -0.128577093334E+04   -0.27046E-04   -0.87476E-06  1875   0.250E-02    0.244E-03
DAV:  21    -0.128577096881E+04   -0.35477E-04   -0.78203E-06  1845   0.273E-02    0.183E-03
DAV:  22    -0.128577098985E+04   -0.21040E-04   -0.67812E-06  1830   0.228E-02    0.115E-03
DAV:  23    -0.128577100994E+04   -0.20087E-04   -0.56538E-06  1770   0.233E-02    0.109E-03
DAV:  24    -0.128577102113E+04   -0.11189E-04   -0.45734E-06  1815   0.196E-02
   1 F= -.12857710E+04 E0= -.12857710E+04  d E =-.675249E-25  mag=    10.0000

  FREE ENERGIE OF THE ION-ELECTRON SYSTEM (eV)
  ---------------------------------------------------
  free  energy   TOTEN  =     -1285.77102113 eV

  energy  without entropy=    -1285.77102113  energy(sigma->0) =    -1285.77102113

 dipolmoment           0.000000      0.000000      0.012591 electrons x Angstroem

 POSITION                                       TOTAL-FORCE (eV/Angst)
 -----------------------------------------------------------------------------------
      4.65684      6.04835      8.60249         0.011798      0.000973      0.008932
      0.95920      6.30357      9.53666        -0.015815     -0.005904     -0.018340
      0.22525      9.23003     11.31716        -0.079645     -0.071272     -0.040195
      6.61120     14.24954     17.35348         0.109060      0.040408      0.017182
      6.02017      7.60063      9.98890        -0.002176     -0.002574     -0.013011
      1.58772      8.31306     16.88857         0.006961      0.010064     -0.004410
      5.93463      0.39969      9.94917         0.012445      0.025129      0.151225
      1.47941     15.50316     16.95654         0.014189      0.054535     -0.138181
      6.24464      9.13445      7.86408        -0.001045      0.004542      0.037502
      6.18207     14.72320      7.91949        -0.016358      0.045682      0.085901
      4.57382      2.00604      8.50112         0.039447     -0.053189      0.032682
      2.29046     11.87675      8.78107        -0.002816      0.010648     -0.007905
      0.92512      1.82889      9.58149        -0.093669     -0.095687     -0.006604
      3.84406     14.82687     10.73769         0.093673      0.046957     -0.053914
      3.86135      8.98629     10.81090         0.022798      0.010643     -0.021066
      0.19529     14.55936     11.32780        -0.108699      0.117157     -0.105035
      5.44238      1.91643     12.12300         0.112439     -0.135589     -0.191713
      5.55314      6.02829     12.13782         0.072370      0.082839     -0.034285
      5.24635     11.90045     13.08634        -0.020637     -0.019200     -0.102193
      2.24156      3.99554     13.70007        -0.010721      0.022035      0.130640
      2.07995      9.84158     14.69764        -0.072112     -0.072015      0.064714
      1.89636     13.96193     14.79422        -0.111914      0.127414      0.161838
      0.12838      6.57201     15.51844         0.096915      0.083042      0.028414
      0.13649      1.37842     15.56760         0.121026     -0.105800      0.089701
      3.68368      6.91830     16.08735         0.008283     -0.029890      0.043284
      3.61614      1.04180     16.12445        -0.130821     -0.063367      0.053159
      6.49215      9.71623     17.23946         0.011686      0.017885      0.060064
      5.32152      3.99155     18.09607        -0.015503      0.012652      0.000843
      2.89480     13.94893     18.38729        -0.019674      0.026715     -0.022655
      2.93219     10.00653     18.41841        -0.021996      0.004815     -0.009861
      1.31198      1.22679     18.98266         0.007945     -0.075203     -0.123222
      1.32503      6.79716     19.01615        -0.018715     -0.024056     -0.028204
      6.82316      4.09558      7.71482         0.002949      0.021907      0.067276
      2.46159      8.86381      8.00753        -0.012083      0.009975      0.050271
      2.36496     14.90181      7.98838        -0.005500     -0.008605      0.068197
      5.65582     11.88657      9.79160         0.001039     -0.004587      0.026065
      3.36959      4.05717     10.71751        -0.019238      0.012661     -0.011422
      2.08354     11.86686     12.01251         0.034267      0.000909      0.023853
      1.98577      7.02129     12.80600        -0.000055     -0.019800      0.020830
      2.09404      0.97204     12.88736         0.008465      0.005170      0.023162
      5.47526      8.89415     13.97563        -0.008548      0.008205     -0.036159
      5.46696     14.91391     14.01646        -0.007781     -0.004066     -0.016488
      5.30178      3.95224     14.84163        -0.042157      0.000397     -0.034353
      4.12170     12.00757     16.10582         0.026521     -0.013957      0.003009
      1.78083      3.98489     17.09362         0.002649      0.004463     -0.044168
      5.13610      0.97751     18.86372        -0.001094      0.016290     -0.053650
      5.11029      6.96306     18.90727         0.010523     -0.005297     -0.077472
      0.54735     11.98344     19.16097         0.011323     -0.014052     -0.054237
 -----------------------------------------------------------------------------------
    total drift:                                0.012041      0.028726     -0.005260

 magnetization (x)

# of ion       s       p       d       f       tot
--------------------------------------------------
    1        0.000   0.001   0.000   0.000   0.001
    2        0.000   0.000   0.000   0.000   0.000
    3        0.000   0.001   0.000   0.000   0.001
    4        0.005   0.062   0.000   0.000   0.066
    5        0.000   0.000   0.000   0.000   0.000
    6        0.000   0.000   0.000   0.000   0.001
    7        0.018   0.010   4.009  -0.000   4.037
    8        0.018   0.010   4.024  -0.000   4.051
    9        0.000   0.000   0.000   0.000   0.000
   10        0.004   0.116  -0.000   0.000   0.119
   11        0.004   0.094  -0.000   0.000   0.098
   12        0.000   0.004   0.000   0.000   0.005
   13        0.004   0.089  -0.000   0.000   0.092
   14        0.004   0.095  -0.000   0.000   0.099
   15        0.000   0.001   0.000   0.000   0.001
   16        0.004   0.096  -0.000   0.000   0.099
   17        0.003   0.079  -0.000   0.000   0.083
   18        0.000   0.002   0.000   0.000   0.002
   19        0.000   0.006   0.000   0.000   0.006
   20        0.000   0.007   0.000   0.000   0.007
   21        0.000   0.002   0.000   0.000   0.002
   22        0.003   0.081  -0.000   0.000   0.085
   23        0.000   0.001   0.000   0.000   0.001
   24        0.004   0.095  -0.000   0.000   0.099
   25        0.000   0.001   0.000   0.000   0.001
   26        0.004   0.089  -0.000   0.000   0.093
   27        0.000   0.001   0.000   0.000   0.001
   28        0.000   0.004   0.000   0.000   0.005
   29        0.004   0.096  -0.000   0.000   0.100
   30        0.000   0.002   0.000   0.000   0.002
   31        0.004   0.116  -0.000   0.000   0.119
   32        0.000   0.000   0.000   0.000   0.000
   33        0.002   0.001  -0.000   0.000   0.003
   34        0.000   0.000   0.000   0.000   0.000
   35        0.003   0.000   0.000   0.000   0.003
   36        0.002   0.000   0.000   0.000   0.002
   37        0.005   0.001   0.000   0.000   0.006
   38        0.007   0.002   0.001   0.000   0.010
   39        0.000   0.000   0.000   0.000   0.000
   40        0.004   0.000   0.000   0.000   0.005
   41        0.000   0.000   0.000   0.000   0.000
   42        0.004   0.000   0.000   0.000   0.004
   43        0.008   0.003   0.001   0.000   0.011
   44        0.004   0.001   0.000   0.000   0.005
   45        0.002   0.000   0.000   0.000   0.002
   46        0.003   0.000   0.000   0.000   0.003
   47        0.000   0.000   0.000   0.000   0.000
   48        0.002   0.001  -0.000   0.000   0.003
--------------------------------------------------
tot          0.129   1.171   8.034   0.000   9.335
```

The slab's point 3:

```
       N       E                     dE             d eps       ncg     rms          rms(c)
DAV:   1    -0.122225152866E+04   -0.12223E+04   -0.35996E+03  4020   0.505E+02    0.554E+01
DAV:   2    -0.127796043261E+04   -0.55709E+02   -0.45485E+02  4560   0.946E+01    0.150E+01
DAV:   3    -0.128405721697E+04   -0.60968E+01   -0.31771E+01  4800   0.195E+01    0.952E+00
DAV:   4    -0.128503368711E+04   -0.97647E+00   -0.35507E+00  4740   0.116E+01    0.540E+00
DAV:   5    -0.128515423766E+04   -0.12055E+00   -0.58660E-01  4680   0.296E+00    0.386E+00
DAV:   6    -0.128517814921E+04   -0.23912E-01   -0.16768E-01  4695   0.250E+00    0.196E+00
DAV:   7    -0.128518700494E+04   -0.88557E-02   -0.44585E-02  4785   0.134E+00    0.869E-01
DAV:   8    -0.128519230992E+04   -0.53050E-02   -0.13160E-02  4770   0.107E+00    0.307E-01
DAV:   9    -0.128519367185E+04   -0.13619E-02   -0.40476E-03  4320   0.491E-01    0.201E-01
DAV:  10    -0.128519389013E+04   -0.21828E-03   -0.14197E-03  4110   0.166E-01    0.135E-01
DAV:  11    -0.128519399576E+04   -0.10562E-03   -0.25326E-04  3735   0.905E-02    0.794E-02
DAV:  12    -0.128519417490E+04   -0.17914E-03   -0.80833E-05  2985   0.545E-02    0.544E-02
DAV:  13    -0.128519423895E+04   -0.64053E-04   -0.40678E-05  2400   0.322E-02    0.150E-02
DAV:  14    -0.128519429743E+04   -0.58475E-04   -0.12590E-05  1860   0.314E-02    0.598E-03
DAV:  15    -0.128519435802E+04   -0.60596E-04   -0.16281E-05  1845   0.311E-02    0.385E-03
DAV:  16    -0.128519443400E+04   -0.75982E-04   -0.20689E-05  1980   0.302E-02    0.282E-03
DAV:  17    -0.128519450838E+04   -0.74379E-04   -0.35365E-05  2115   0.311E-02    0.305E-03
DAV:  18    -0.128519453586E+04   -0.27476E-04   -0.85345E-06  1860   0.286E-02    0.249E-03
DAV:  19    -0.128519458357E+04   -0.47707E-04   -0.11052E-05  1830   0.250E-02    0.191E-03
DAV:  20    -0.128519461609E+04   -0.32524E-04   -0.95062E-06  1860   0.298E-02    0.140E-03
DAV:  21    -0.128519462719E+04   -0.11104E-04   -0.75251E-06  1830   0.251E-02
   1 F= -.12851946E+04 E0= -.12851946E+04  d E =-.355861E-15  mag=    10.0000

  FREE ENERGIE OF THE ION-ELECTRON SYSTEM (eV)
  ---------------------------------------------------
  free  energy   TOTEN  =     -1285.19462719 eV

  energy  without entropy=    -1285.19462719  energy(sigma->0) =    -1285.19462719

 dipolmoment           0.000000      0.000000      0.016054 electrons x Angstroem
```

The slab's point 4:

```
       N       E                     dE             d eps       ncg     rms          rms(c)
DAV:   1    -0.120503132374E+04   -0.12050E+04   -0.58151E+03  4200   0.573E+02    0.706E+01
DAV:   2    -0.127719313263E+04   -0.72162E+02   -0.63264E+02  4770   0.113E+02    0.226E+01
DAV:   3    -0.128413602606E+04   -0.69429E+01   -0.38633E+01  4680   0.220E+01    0.187E+01
DAV:   4    -0.128503079430E+04   -0.89477E+00   -0.36710E+00  4590   0.709E+00    0.132E+01
DAV:   5    -0.128515516607E+04   -0.12437E+00   -0.99129E-01  4530   0.450E+00    0.733E+00
DAV:   6    -0.128518458847E+04   -0.29422E-01   -0.31060E-01  4680   0.193E+00    0.443E+00
DAV:   7    -0.128519810909E+04   -0.13521E-01   -0.37011E-02  4620   0.841E-01    0.253E+00
DAV:   8    -0.128520568515E+04   -0.75761E-02   -0.12268E-02  4680   0.660E-01    0.890E-01
DAV:   9    -0.128520867171E+04   -0.29866E-02   -0.86790E-03  4470   0.411E-01    0.224E-01
DAV:  10    -0.128520907812E+04   -0.40641E-03   -0.15638E-03  4230   0.229E-01    0.142E-01
DAV:  11    -0.128520946499E+04   -0.38687E-03   -0.31448E-04  3840   0.764E-02    0.884E-02
DAV:  12    -0.128521026769E+04   -0.80270E-03   -0.61885E-04  3585   0.882E-02    0.315E-02
DAV:  13    -0.128521051921E+04   -0.25152E-03   -0.21828E-04  3465   0.568E-02    0.239E-02
DAV:  14    -0.128521066592E+04   -0.14671E-03   -0.27709E-05  2175   0.314E-02    0.187E-02
DAV:  15    -0.128521119476E+04   -0.52885E-03   -0.15252E-04  3030   0.489E-02    0.107E-02
DAV:  16    -0.128521150154E+04   -0.30678E-03   -0.84948E-05  2940   0.335E-02    0.912E-03
DAV:  17    -0.128521172332E+04   -0.22178E-03   -0.33457E-05  2325   0.278E-02    0.743E-03
DAV:  18    -0.128521210410E+04   -0.38078E-03   -0.11990E-04  3075   0.341E-02    0.564E-03
DAV:  19    -0.128521224584E+04   -0.14174E-03   -0.41178E-05  2460   0.242E-02    0.499E-03
DAV:  20    -0.128521234323E+04   -0.97389E-04   -0.21491E-05  2145   0.242E-02    0.376E-03
DAV:  21    -0.128521239300E+04   -0.49773E-04   -0.11178E-05  1950   0.231E-02    0.305E-03
DAV:  22    -0.128521244926E+04   -0.56261E-04   -0.20576E-05  2055   0.270E-02    0.239E-03
DAV:  23    -0.128521247014E+04   -0.20875E-04   -0.79548E-06  1875   0.254E-02    0.183E-03
DAV:  24    -0.128521249438E+04   -0.24242E-04   -0.75049E-06  1845   0.223E-02    0.174E-03
DAV:  25    -0.128521251532E+04   -0.20945E-04   -0.61959E-06  1845   0.227E-02    0.132E-03
DAV:  26    -0.128521252716E+04   -0.11839E-04   -0.49073E-06  1725   0.186E-02
   1 F= -.12852125E+04 E0= -.12852125E+04  d E =-.208365E-35  mag=    10.0000

  FREE ENERGIE OF THE ION-ELECTRON SYSTEM (eV)
  ---------------------------------------------------
  free  energy   TOTEN  =     -1285.21252716 eV

  energy  without entropy=    -1285.21252716  energy(sigma->0) =    -1285.21252716

 dipolmoment           0.000000      0.000000      0.005896 electrons x Angstroem
```

The slab's point 5:

```
       N       E                     dE             d eps       ncg     rms          rms(c)
DAV:   1    -0.123457087104E+04   -0.12346E+04   -0.41731E+03  4185   0.495E+02    0.499E+01
DAV:   2    -0.128043317280E+04   -0.45862E+02   -0.40189E+02  4680   0.774E+01    0.123E+01
DAV:   3    -0.128494199631E+04   -0.45088E+01   -0.23883E+01  4650   0.165E+01    0.897E+00
DAV:   4    -0.128564632031E+04   -0.70432E+00   -0.24696E+00  4665   0.731E+00    0.566E+00
DAV:   5    -0.128572607509E+04   -0.79755E-01   -0.38788E-01  4695   0.263E+00    0.367E+00
DAV:   6    -0.128573865073E+04   -0.12576E-01   -0.13891E-01  4665   0.210E+00    0.181E+00
DAV:   7    -0.128574719347E+04   -0.85427E-02   -0.34900E-02  4755   0.114E+00    0.582E-01
DAV:   8    -0.128575024146E+04   -0.30480E-02   -0.54320E-03  4395   0.409E-01    0.290E-01
DAV:   9    -0.128575060088E+04   -0.35942E-03   -0.30440E-03  4305   0.340E-01    0.144E-01
DAV:  10    -0.128575095014E+04   -0.34925E-03   -0.15831E-03  4260   0.127E-01    0.719E-02
DAV:  11    -0.128575117140E+04   -0.22126E-03   -0.27704E-04  3750   0.100E-01    0.514E-02
DAV:  12    -0.128575136249E+04   -0.19109E-03   -0.75735E-05  2895   0.399E-02    0.289E-02
DAV:  13    -0.128575163827E+04   -0.27578E-03   -0.45904E-05  2655   0.334E-02    0.102E-02
DAV:  14    -0.128575187517E+04   -0.23690E-03   -0.20431E-05  1995   0.315E-02    0.672E-03
DAV:  15    -0.128575215663E+04   -0.28146E-03   -0.38015E-05  2250   0.340E-02    0.495E-03
DAV:  16    -0.128575253167E+04   -0.37504E-03   -0.72602E-05  2685   0.319E-02    0.484E-03
DAV:  17    -0.128575274701E+04   -0.21534E-03   -0.20670E-05  2100   0.268E-02    0.408E-03
DAV:  18    -0.128575291967E+04   -0.17267E-03   -0.35378E-05  2295   0.297E-02    0.311E-03
DAV:  19    -0.128575300215E+04   -0.82475E-04   -0.12349E-05  1980   0.258E-02    0.252E-03
DAV:  20    -0.128575310392E+04   -0.10177E-03   -0.24538E-05  2115   0.268E-02    0.170E-03
DAV:  21    -0.128575313665E+04   -0.32733E-04   -0.75634E-06  1920   0.274E-02    0.139E-03
DAV:  22    -0.128575317382E+04   -0.37170E-04   -0.65202E-06  1860   0.224E-02    0.127E-03
DAV:  23    -0.128575320674E+04   -0.32915E-04   -0.56673E-06  1860   0.247E-02    0.953E-04
DAV:  24    -0.128575322571E+04   -0.18974E-04   -0.48434E-06  1860   0.188E-02    0.839E-04
DAV:  25    -0.128575324226E+04   -0.16547E-04   -0.38507E-06  1710   0.210E-02    0.748E-04
DAV:  26    -0.128575325159E+04   -0.93305E-05   -0.29920E-06  1770   0.155E-02
   1 F= -.12857533E+04 E0= -.12857533E+04  d E =-.112093E-29  mag=    10.0000

  FREE ENERGIE OF THE ION-ELECTRON SYSTEM (eV)
  ---------------------------------------------------
  free  energy   TOTEN  =     -1285.75325159 eV

  energy  without entropy=    -1285.75325159  energy(sigma->0) =    -1285.75325159

 dipolmoment           0.000000      0.000000      0.001851 electrons x Angstroem
```

The slab's point 6:

```
       N       E                     dE             d eps       ncg     rms          rms(c)
DAV:   1    -0.120226590404E+04   -0.12023E+04   -0.31003E+03  3675   0.503E+02    0.524E+01
DAV:   2    -0.127180271510E+04   -0.69537E+02   -0.57904E+02  4485   0.126E+02    0.183E+01
DAV:   3    -0.128308187417E+04   -0.11279E+02   -0.42730E+01  4500   0.172E+01    0.127E+01
DAV:   4    -0.128510152660E+04   -0.20197E+01   -0.58941E+00  4605   0.119E+01    0.855E+00
DAV:   5    -0.128562501513E+04   -0.52349E+00   -0.95546E-01  4455   0.445E+00    0.506E+00
DAV:   6    -0.128568146979E+04   -0.56455E-01   -0.28266E-01  4650   0.294E+00    0.298E+00
DAV:   7    -0.128570167323E+04   -0.20203E-01   -0.67175E-02  4635   0.924E-01    0.128E+00
DAV:   8    -0.128571081949E+04   -0.91463E-02   -0.18170E-02  4470   0.917E-01    0.500E-01
DAV:   9    -0.128571359616E+04   -0.27767E-02   -0.21111E-03  4185   0.238E-01    0.254E-01
DAV:  10    -0.128571448695E+04   -0.89080E-03   -0.26527E-03  3615   0.295E-01    0.981E-02
DAV:  11    -0.128571459815E+04   -0.11120E-03   -0.91049E-04  3930   0.116E-01    0.517E-02
DAV:  12    -0.128571474581E+04   -0.14765E-03   -0.15801E-04  3270   0.621E-02    0.300E-02
DAV:  13    -0.128571486670E+04   -0.12089E-03   -0.73690E-05  2955   0.387E-02    0.143E-02
DAV:  14    -0.128571496340E+04   -0.96697E-04   -0.27639E-05  2280   0.245E-02    0.790E-03
DAV:  15    -0.128571504496E+04   -0.81560E-04   -0.14010E-05  1965   0.309E-02    0.518E-03
DAV:  16    -0.128571511434E+04   -0.69380E-04   -0.18667E-05  1965   0.272E-02    0.296E-03
DAV:  17    -0.128571519052E+04   -0.76185E-04   -0.14157E-05  1935   0.274E-02    0.240E-03
DAV:  18    -0.128571525746E+04   -0.66942E-04   -0.15338E-05  2010   0.259E-02    0.194E-03
DAV:  19    -0.128571531219E+04   -0.54726E-04   -0.13679E-05  1920   0.266E-02    0.160E-03
DAV:  20    -0.128571535551E+04   -0.43322E-04   -0.12550E-05  1920   0.248E-02    0.148E-03
DAV:  21    -0.128571540492E+04   -0.49406E-04   -0.23089E-05  2145   0.265E-02    0.118E-03
DAV:  22    -0.128571542006E+04   -0.15143E-04   -0.64764E-06  1845   0.221E-02    0.903E-04
DAV:  23    -0.128571543147E+04   -0.11412E-04   -0.50527E-06  1770   0.209E-02
   1 F= -.12857154E+04 E0= -.12857154E+04  d E =-.229021E-27  mag=    10.0000

  FREE ENERGIE OF THE ION-ELECTRON SYSTEM (eV)
  ---------------------------------------------------
  free  energy   TOTEN  =     -1285.71543147 eV

  energy  without entropy=    -1285.71543147  energy(sigma->0) =    -1285.71543147

 dipolmoment           0.000000      0.000000      0.017037 electrons x Angstroem
```

The slab's point 7:

```
       N       E                     dE             d eps       ncg     rms          rms(c)
DAV:   1    -0.125491448644E+04   -0.12549E+04   -0.30158E+03  4185   0.409E+02    0.370E+01
DAV:   2    -0.128330299597E+04   -0.28389E+02   -0.25371E+02  4485   0.465E+01    0.868E+00
DAV:   3    -0.128482638663E+04   -0.15234E+01   -0.12323E+01  4695   0.137E+01    0.565E+00
DAV:   4    -0.128495021902E+04   -0.12383E+00   -0.97931E-01  4800   0.551E+00    0.315E+00
DAV:   5    -0.128495779985E+04   -0.75808E-02   -0.22852E-01  4725   0.249E+00    0.212E+00
DAV:   6    -0.128495795112E+04   -0.15127E-03   -0.75760E-02  4755   0.156E+00    0.997E-01
DAV:   7    -0.128496214825E+04   -0.41971E-02   -0.25125E-02  4680   0.116E+00    0.423E-01
DAV:   8    -0.128496360151E+04   -0.14533E-02   -0.43656E-03  4545   0.513E-01    0.294E-01
DAV:   9    -0.128496365875E+04   -0.57234E-04   -0.26380E-03  4245   0.342E-01    0.154E-01
DAV:  10    -0.128496401099E+04   -0.35225E-03   -0.14574E-03  4230   0.116E-01    0.929E-02
DAV:  11    -0.128496418649E+04   -0.17549E-03   -0.21885E-04  3765   0.664E-02    0.733E-02
DAV:  12    -0.128496445222E+04   -0.26573E-03   -0.63267E-05  2775   0.426E-02    0.295E-02
DAV:  13    -0.128496473846E+04   -0.28624E-03   -0.62118E-05  2655   0.416E-02    0.103E-02
DAV:  14    -0.128496496366E+04   -0.22520E-03   -0.29929E-05  2250   0.365E-02    0.749E-03
DAV:  15    -0.128496521889E+04   -0.25523E-03   -0.51717E-05  2445   0.359E-02    0.676E-03
DAV:  16    -0.128496544583E+04   -0.22693E-03   -0.41606E-05  2370   0.331E-02    0.529E-03
DAV:  17    -0.128496569627E+04   -0.25044E-03   -0.46478E-05  2535   0.304E-02    0.481E-03
DAV:  18    -0.128496585823E+04   -0.16196E-03   -0.11567E-05  1950   0.264E-02    0.310E-03
DAV:  19    -0.128496607350E+04   -0.21527E-03   -0.47584E-05  2505   0.277E-02    0.250E-03
DAV:  20    -0.128496613414E+04   -0.60644E-04   -0.75030E-06  1920   0.226E-02    0.206E-03
DAV:  21    -0.128496621663E+04   -0.82493E-04   -0.10962E-05  1890   0.229E-02    0.179E-03
DAV:  22    -0.128496627221E+04   -0.55572E-04   -0.75971E-06  1920   0.243E-02    0.162E-03
DAV:  23    -0.128496630985E+04   -0.37644E-04   -0.69298E-06  1875   0.230E-02    0.141E-03
DAV:  24    -0.128496632940E+04   -0.19547E-04   -0.58905E-06  1890   0.230E-02    0.920E-04
DAV:  25    -0.128496634681E+04   -0.17413E-04   -0.48696E-06  1830   0.202E-02    0.736E-04
DAV:  26    -0.128496635819E+04   -0.11381E-04   -0.38762E-06  1785   0.187E-02
   1 F= -.12849664E+04 E0= -.12849664E+04  d E =-.702108E-41  mag=    10.0000

  FREE ENERGIE OF THE ION-ELECTRON SYSTEM (eV)
  ---------------------------------------------------
  free  energy   TOTEN  =     -1284.96635819 eV

  energy  without entropy=    -1284.96635819  energy(sigma->0) =    -1284.96635819

 dipolmoment           0.000000      0.000000     -0.016804 electrons x Angstroem
```

The slab's point 8:

```
       N       E                     dE             d eps       ncg     rms          rms(c)
DAV:   1    -0.120243467854E+04   -0.12024E+04   -0.72975E+03  4170   0.596E+02    0.782E+01
DAV:   2    -0.127694043530E+04   -0.74506E+02   -0.65108E+02  4770   0.110E+02    0.227E+01
DAV:   3    -0.128425444927E+04   -0.73140E+01   -0.42815E+01  4710   0.232E+01    0.205E+01
DAV:   4    -0.128507180804E+04   -0.81736E+00   -0.40524E+00  4665   0.705E+00    0.150E+01
DAV:   5    -0.128519685235E+04   -0.12504E+00   -0.90339E-01  4605   0.461E+00    0.911E+00
DAV:   6    -0.128521951356E+04   -0.22661E-01   -0.36670E-01  4605   0.235E+00    0.492E+00
DAV:   7    -0.128524019674E+04   -0.20683E-01   -0.78659E-02  4635   0.116E+00    0.227E+00
DAV:   8    -0.128524688042E+04   -0.66837E-02   -0.13535E-02  4485   0.721E-01    0.100E+00
DAV:   9    -0.128524975025E+04   -0.28698E-02   -0.97563E-03  4485   0.564E-01    0.251E-01
DAV:  10    -0.128525022793E+04   -0.47768E-03   -0.21268E-03  4140   0.231E-01    0.146E-01
DAV:  11    -0.128525055582E+04   -0.32788E-03   -0.32992E-04  3765   0.101E-01    0.915E-02
DAV:  12    -0.128525100907E+04   -0.45325E-03   -0.48502E-04  3765   0.814E-02    0.385E-02
DAV:  13    -0.128525134825E+04   -0.33918E-03   -0.17765E-04  3405   0.519E-02    0.276E-02
DAV:  14    -0.128525161788E+04   -0.26963E-03   -0.65195E-05  2790   0.381E-02    0.160E-02
DAV:  15    -0.128525202278E+04   -0.40490E-03   -0.10469E-04  2640   0.393E-02    0.889E-03
DAV:  16    -0.128525229870E+04   -0.27592E-03   -0.75650E-05  2985   0.354E-02    0.843E-03
DAV:  17    -0.128525246937E+04   -0.17067E-03   -0.27351E-05  2175   0.270E-02    0.777E-03
DAV:  18    -0.128525283366E+04   -0.36428E-03   -0.14297E-04  2970   0.376E-02    0.447E-03
DAV:  19    -0.128525289609E+04   -0.62437E-04   -0.19588E-05  2100   0.238E-02    0.382E-03
DAV:  20    -0.128525298267E+04   -0.86573E-04   -0.30466E-05  2250   0.260E-02    0.297E-03
DAV:  21    -0.128525304181E+04   -0.59143E-04   -0.11522E-05  1995   0.220E-02    0.241E-03
DAV:  22    -0.128525308234E+04   -0.40535E-04   -0.90591E-06  1860   0.248E-02    0.188E-03
DAV:  23    -0.128525310805E+04   -0.25702E-04   -0.82960E-06  1860   0.241E-02    0.163E-03
DAV:  24    -0.128525313639E+04   -0.28341E-04   -0.75700E-06  1860   0.253E-02    0.147E-03
DAV:  25    -0.128525315031E+04   -0.13921E-04   -0.64547E-06  1830   0.215E-02
   1 F= -.12852532E+04 E0= -.12852532E+04  d E =-.114188E-25  mag=    10.0000

  FREE ENERGIE OF THE ION-ELECTRON SYSTEM (eV)
  ---------------------------------------------------
  free  energy   TOTEN  =     -1285.25315031 eV

  energy  without entropy=    -1285.25315031  energy(sigma->0) =    -1285.25315031

 dipolmoment           0.000000      0.000000      0.039593 electrons x Angstroem
```

The whole job in r²SCAN+rVV10+U, with the crystal's run, took 174 minutes on a machine with 60 CPU cores. For each point the relaxation's driver returned the following. Its force is the largest on a free atom, after the crystal's are taken off.

| Point | Energy (eV) | Work added back (eV) | Largest force (eV/Å) | Surface energy (J/m²) | Expected further fall (J/m²) | Electronic cycles |
| --- | --- | --- | --- | --- | --- | --- |
| 1 | −1285.6263 | 0.0119 | 0.235 | 0.2002 | 0.0095 | 19 |
| 2 | −1285.7710 | 0.0113 | 0.178 | 0.1898 | 0.0180 | 24 |
| 3 | −1285.1946 | −0.0096 | 1.258 | 0.2294 | 0.1311 | 21 |
| 4 | −1285.2125 | 0.0365 | 0.904 | 0.2314 | 0.0463 | 26 |
| 5 | −1285.7533 | −0.0041 | 0.346 | 0.1900 | 0.0051 | 26 |
| 6 | −1285.7154 | 0.0165 | 0.657 | 0.1942 | 0.0348 | 23 |
| 7 | −1284.9664 | −0.0227 | 1.558 | 0.2447 | 0.1612 | 26 |
| 8 | −1285.2532 | 0.0359 | 0.868 | 0.2284 | 0.0480 | 25 |

At the lowest point, γ = (E_slab + W − N e_crystal)/2A = (−1285.7710 + (0.0113) − 48 × (−26.84228))/(2 × 112.64) = 0.01185 eV/Å², or 0.190 J/m². The later steps didn't lower it. PET-OMat gave 0.134. The largest force on a held atom is 0.26 eV/Å. The relaxation was stopped before it finished, and a further step is expected to gain 0.018 J/m², so this is an upper bound.

To test the thickness, the same cut is relaxed in PET-OMat with more repeats and a deeper skin of free atoms, in the cut's own symmetry. It returned:

| Atoms | Thickness (Å) | Energy (eV) | Crystal's energy per atom (eV) | γ (J/m²) |
| --- | --- | --- | --- | --- |
| 48 | 12.01 | −168.3130 | −3.545732 | 0.1339 |
| 96 | 25.34 | −339.0310 | −3.545732 | 0.0967 |
| 144 | 38.68 | −509.1789 | −3.545732 | 0.1000 |

Once relaxed it has Tl and Br outermost. The atom that moved most is Tl 48, by 0.30 Å. The atoms are numbered in the order of VASP's output. In the table x and y lie in the face and z is the height above the slab's middle, all in Å. The move is from the atom's place in the crystal, and a positive outward move is away from the middle. Neighbours are counted out to the bonds' cutoffs.

| Atom | x | y | z | Move | Outward | Neighbours in the crystal, as cut and relaxed |
| --- | --- | --- | --- | --- | --- | --- |
| Cl 1 | 4.657 | 6.048 | −4.851 | 0.052 | −0.018 | 5, 4, 4 |
| Cl 2 | 0.959 | 6.304 | −3.917 | 0.053 | +0.031 | 5, 5, 5 |
| Cl 3 | 0.225 | 9.230 | −2.136 | held |  | 6, 6, 6 |
| Cl 4 | 6.611 | 14.250 | 3.900 | 0.090 | +0.030 | 5, 5, 5 |
| Sc 5 | 6.020 | 7.601 | −3.465 | 0.039 | +0.037 | 6, 6, 6 |
| Sc 6 | 1.588 | 8.313 | 3.435 | 0.052 | +0.050 | 6, 6, 6 |
| Fe 7 | 5.935 | 0.400 | −3.504 | 0.112 | +0.108 | 6, 6, 6 |
| Fe 8 | 1.479 | 15.503 | 3.503 | 0.097 | +0.093 | 6, 6, 6 |
| Br 9 | 6.245 | 9.134 | −5.590 | 0.141 | +0.055 | 6, 4, 4 |
| Br 10 | 6.182 | 14.723 | −5.534 | 0.105 | +0.061 | 6, 4, 4 |
| Br 11 | 4.574 | 2.006 | −4.952 | 0.068 | +0.063 | 5, 4, 4 |
| Br 12 | 2.290 | 11.877 | −4.673 | 0.079 | −0.035 | 6, 5, 5 |
| Br 13 | 0.925 | 1.829 | −3.872 | 0.092 | +0.077 | 5, 5, 5 |
| Br 14 | 3.844 | 14.827 | −2.716 | 0.115 | +0.107 | 6, 6, 6 |
| Br 15 | 3.861 | 8.986 | −2.643 | 0.099 | +0.090 | 6, 6, 6 |
| Br 16 | 0.195 | 14.559 | −2.126 | held |  | 6, 6, 6 |
| Br 17 | 5.442 | 1.916 | −1.331 | held |  | 6, 6, 6 |
| Br 18 | 5.553 | 6.028 | −1.316 | held |  | 6, 6, 6 |
| Br 19 | 5.246 | 11.900 | −0.367 | held |  | 6, 6, 6 |
| Br 20 | 2.242 | 3.996 | 0.246 | held |  | 6, 6, 6 |
| Br 21 | 2.080 | 9.842 | 1.244 | held |  | 6, 6, 6 |
| Br 22 | 1.896 | 13.962 | 1.341 | held |  | 6, 6, 6 |
| Br 23 | 0.128 | 6.572 | 2.065 | held |  | 6, 6, 6 |
| Br 24 | 0.136 | 1.378 | 2.114 | held |  | 6, 6, 6 |
| Br 25 | 3.684 | 6.918 | 2.634 | 0.099 | +0.090 | 6, 6, 6 |
| Br 26 | 3.616 | 1.042 | 2.671 | 0.106 | +0.099 | 6, 6, 6 |
| Br 27 | 6.492 | 9.716 | 3.786 | 0.057 | −0.003 | 5, 5, 5 |
| Br 28 | 5.322 | 3.992 | 4.642 | 0.099 | −0.060 | 6, 5, 5 |
| Br 29 | 2.895 | 13.949 | 4.934 | 0.070 | +0.056 | 5, 4, 4 |
| Br 30 | 2.932 | 10.007 | 4.965 | 0.065 | +0.039 | 5, 4, 4 |
| Br 31 | 1.312 | 1.227 | 5.529 | 0.115 | +0.063 | 6, 4, 4 |
| Br 32 | 1.325 | 6.797 | 5.563 | 0.131 | +0.055 | 6, 4, 4 |
| Tl 33 | 6.823 | 4.096 | −5.739 | 0.280 | −0.265 | 7, 4, 4 |
| Tl 34 | 2.462 | 8.864 | −5.446 | 0.180 | +0.093 | 9, 7, 7 |
| Tl 35 | 2.365 | 14.902 | −5.465 | 0.275 | +0.124 | 9, 7, 7 |
| Tl 36 | 5.656 | 11.887 | −3.662 | 0.166 | +0.110 | 9, 9, 9 |
| Tl 37 | 3.370 | 4.057 | −2.736 | 0.081 | −0.057 | 7, 7, 7 |
| Tl 38 | 2.084 | 11.867 | −1.441 | held |  | 9, 9, 9 |
| Tl 39 | 1.986 | 7.021 | −0.648 | held |  | 9, 9, 9 |
| Tl 40 | 2.094 | 0.972 | −0.566 | held |  | 9, 9, 9 |
| Tl 41 | 5.475 | 8.894 | 0.522 | held |  | 9, 9, 9 |
| Tl 42 | 5.467 | 14.914 | 0.563 | held |  | 9, 9, 9 |
| Tl 43 | 5.302 | 3.952 | 1.388 | held |  | 9, 9, 9 |
| Tl 44 | 4.122 | 12.008 | 2.652 | 0.082 | −0.034 | 7, 7, 7 |
| Tl 45 | 1.781 | 3.985 | 3.640 | 0.218 | +0.153 | 9, 9, 9 |
| Tl 46 | 5.136 | 0.978 | 5.410 | 0.214 | +0.104 | 9, 7, 7 |
| Tl 47 | 5.110 | 6.963 | 5.454 | 0.208 | +0.066 | 9, 7, 7 |
| Tl 48 | 0.547 | 11.983 | 5.707 | 0.296 | −0.296 | 7, 4, 4 |

These are the cut slab's bonds that have an atom within 2 Å of the outermost ones, with the same pairs of atoms after relaxing.

| Bond | Count | Mean and range as cut (Å) | Relaxed (Å) |
| --- | --- | --- | --- |
| Fe–Br | 5 | 2.568 (2.54 to 2.61) | 2.549 (2.52 to 2.59) |
| Sc–Br | 4 | 2.659 (2.64 to 2.68) | 2.640 (2.63 to 2.66) |
| Tl–Br | 46 | 3.458 (3.20 to 4.01) | 3.442 (3.09 to 4.03) |
| Fe–Cl | 1 | 2.347 (2.35) | 2.395 (2.39) |
| Sc–Cl | 2 | 2.476 (2.46 to 2.49) | 2.487 (2.49) |
| Tl–Cl | 12 | 3.403 (3.16 to 3.89) | 3.408 (3.05 to 4.01) |

#### F1-1

It stands for 21% of the weight, and its P2_1 cell has a = 7.105, b = 15.820 and c = 13.346 Å, α = 90.0°, β = 90.4° and γ = 90.0°. In PET-OMat its faces have (001) 0.139, (100) 0.161, (1 0 −1) 0.171, (101) 0.177, (010) 0.182, (110) 0.186, (011) 0.192, (021) 0.204, (1 1 −1) 0.204, (231) 0.207 and (012) 0.208 J/m².

##### The (001) face of F1-1

The slab has 48 atoms in 1 repeat of the crystal, and as cut is 12.1 Å thick between its outermost atoms, with 14.9 Å of vacuum. Its surface cell is 7.105 by 15.820 Å at 90.0°, with an area of 112.41 Å², and its k-mesh is 3×1×1. The cut breaks 14 Tl–Br bonds in each surface cell. For speed the projectors are applied in real space, here and in the crystal's run. A symmetry turns one side into the other, so the slab has no dipole. The 16 atoms nearest the middle are held.

The crystal itself is calculated first, in a cell with the same surface vectors and a 3×1×2 mesh, so that errors of the mesh cancel. VASP printed:

```
  FREE ENERGIE OF THE ION-ELECTRON SYSTEM (eV)
  ---------------------------------------------------
  free  energy   TOTEN  =     -1288.57796852 eV

  energy  without entropy=    -1288.57796852  energy(sigma->0) =    -1288.57796852

 POSITION                                       TOTAL-FORCE (eV/Angst)
 -----------------------------------------------------------------------------------
      3.62774      0.93578      9.24893        -0.003383      0.001409     -0.007855
      7.00143      9.08505      4.60263        -0.008018     -0.003028     -0.008059
      7.01747      1.17485      8.74328         0.008018     -0.003028      0.008059
      3.28603      8.84598      4.09698         0.003383      0.001409      0.007855
      5.58283     15.43267      9.99151        -0.005440     -0.000396     -0.003521
      1.33094      7.52247      3.35440         0.005440     -0.000396      0.003521
      1.26627      0.22262      3.25006        -0.011793      0.005725      0.039940
      5.64750      8.13282     10.09585         0.011793      0.005725     -0.039940
      1.06351      9.08592      1.19677         0.015547     -0.020937     -0.012710
      5.25682      9.66736      8.00735         0.039551     -0.013796      0.004833
      5.09156     13.85831      7.88376         0.015861      0.006873     -0.017261
      1.04658     14.48685      1.18432         0.012058      0.018604      0.001051
      5.85026      1.17572     12.14914        -0.015547     -0.020937      0.012710
      1.65695      1.75716      5.33857        -0.039551     -0.013796     -0.004833
      1.82221      5.94811      5.46215        -0.015861      0.006873      0.017261
      5.86718      6.57665     12.16160        -0.012058      0.018604     -0.001051
      0.64883     13.94772     10.41616        -0.006254     -0.003721      0.004219
      3.27041     14.71473      4.07754         0.014280     -0.020030      0.004967
      2.60808      1.78389      1.76047         0.018585      0.011738      0.001543
      6.26494      6.03752      2.92975         0.006254     -0.003721     -0.004219
     -0.01619      6.47073      8.80764         0.015459      0.008268      0.022193
      0.63272      9.51809     10.52690        -0.000243      0.019450      0.011008
      6.92996     14.38093      4.53828        -0.015459      0.008268     -0.022193
      4.23797     13.76088     11.58408         0.002085      0.002041     -0.016589
      6.28105      1.60789      2.81902         0.000243      0.019450     -0.011008
      3.64336      6.80453      9.26838        -0.014280     -0.020030     -0.004967
      2.67580      5.85068      1.76183        -0.002085      0.002041      0.016589
      4.30568      9.69409     11.58544        -0.018585      0.011738     -0.001543
      4.96145      3.86190      7.00552        -0.010910     -0.005307      0.014024
      2.04417      3.82602     11.32973        -0.004776     -0.001820     -0.014509
      1.95231     11.77210      6.34039         0.010910     -0.005307     -0.014024
      4.86960     11.73622      2.01618         0.004776     -0.001820      0.014509
      4.85216      8.56785      1.36254        -0.008567      0.008337      0.020446
      1.70590      8.77518      7.29783         0.008549      0.010609     -0.026885
      1.78354     14.82231      7.24148         0.002048     -0.009787      0.024630
      4.85452     14.92391      1.32271        -0.012192     -0.021160     -0.038124
      2.06161      0.65765     11.98338         0.008567      0.008337     -0.020446
      5.20786      0.86498      6.04809        -0.008549      0.010609      0.026885
      5.13022      6.91211      6.10443        -0.002048     -0.009787     -0.024630
      2.05925      7.01371     12.02320         0.012192     -0.021160      0.038124
      5.07922     11.63825      5.26450         0.001325     -0.005082      0.008094
      6.65404     11.77745     12.70539        -0.001866      0.012482      0.009607
      1.83454      3.72805      8.08142        -0.001325     -0.005082     -0.008094
      0.25973      3.86725      0.64052         0.001866      0.012482     -0.009607
      3.06087     11.71138      9.37891        -0.022205      0.028753     -0.004038
      1.64883     11.79938      3.15332        -0.002413     -0.029225     -0.007762
      3.85290      3.80118      3.96701         0.022205      0.028753      0.004038
      5.26494      3.88918     10.19259         0.002413     -0.029225      0.007762
 -----------------------------------------------------------------------------------
    total drift:                               -0.000007     -0.041674      0.001278
```

Its 48 atoms have −1288.5780 eV, or −26.84537 eV each, and its largest force is 0.045 eV/Å. Those leftover forces are taken off the slab's, and the work that they do is added back to its energy, so that only the face moves the atoms.

The slab's point 1:

```
       N       E                     dE             d eps       ncg     rms          rms(c)
DAV:   1    -0.128623577245E+04   -0.12862E+04   -0.89465E+00  3525   0.200E+01    0.524E+00
DAV:   2    -0.128594070217E+04    0.29507E+00   -0.18957E+00  4470   0.163E+01    0.248E+00
DAV:   3    -0.128586811170E+04    0.72590E-01   -0.29832E-01  4455   0.356E+00    0.213E+00
DAV:   4    -0.128584369785E+04    0.24414E-01   -0.98520E-02  4455   0.308E+00    0.158E+00
DAV:   5    -0.128582375250E+04    0.19945E-01   -0.88631E-02  4200   0.211E+00    0.780E-01
DAV:   6    -0.128582527453E+04   -0.15220E-02   -0.45007E-02  4230   0.152E+00    0.398E-01
DAV:   7    -0.128582464030E+04    0.63423E-03   -0.39393E-03  4470   0.283E-01    0.278E-01
DAV:   8    -0.128582405347E+04    0.58683E-03   -0.87186E-04  4290   0.149E-01    0.188E-01
DAV:   9    -0.128582394792E+04    0.10555E-03   -0.27210E-03  3915   0.275E-01    0.529E-02
DAV:  10    -0.128582444297E+04   -0.49504E-03   -0.83019E-04  4320   0.129E-01    0.462E-02
DAV:  11    -0.128582556430E+04   -0.11213E-02   -0.52257E-04  3030   0.872E-02    0.493E-02
DAV:  12    -0.128582728826E+04   -0.17240E-02   -0.93403E-04  3195   0.891E-02    0.357E-02
DAV:  13    -0.128582871259E+04   -0.14243E-02   -0.69722E-04  3255   0.758E-02    0.137E-02
DAV:  14    -0.128582917794E+04   -0.46535E-03   -0.20676E-04  3225   0.453E-02    0.113E-02
DAV:  15    -0.128582972838E+04   -0.55045E-03   -0.21846E-04  2610   0.423E-02    0.116E-02
DAV:  16    -0.128582989982E+04   -0.17143E-03   -0.86066E-05  2835   0.370E-02    0.648E-03
DAV:  17    -0.128583005800E+04   -0.15818E-03   -0.79430E-05  2475   0.312E-02    0.457E-03
DAV:  18    -0.128583009480E+04   -0.36802E-04   -0.58471E-05  2640   0.306E-02    0.408E-03
DAV:  19    -0.128583010149E+04   -0.66861E-05   -0.92192E-06  1920   0.245E-02
   1 F= -.12858301E+04 E0= -.12858301E+04  d E =-.128048E-24  mag=     0.0000

  FREE ENERGIE OF THE ION-ELECTRON SYSTEM (eV)
  ---------------------------------------------------
  free  energy   TOTEN  =     -1285.83010149 eV

  energy  without entropy=    -1285.83010149  energy(sigma->0) =    -1285.83010149

 POSITION                                       TOTAL-FORCE (eV/Angst)
 -----------------------------------------------------------------------------------
      3.29067      8.82272     10.80944         0.036871      0.000557     -0.050706
      7.00143      9.08505     11.41211         0.049081     -0.092890     -0.061322
      7.01747      1.17485     15.55276        -0.050250     -0.094549      0.061175
      3.62250      0.91041     16.16218        -0.033180      0.000123      0.041384
      1.30012      7.51673     10.10300         0.004928      0.034521     -0.034731
      5.61532     15.42540     16.86221        -0.006743      0.040133      0.040622
      1.23906      0.19853      9.95340        -0.004145      0.057417      0.086361
      5.66938      8.10636     17.01510         0.019769      0.060289     -0.100478
      0.96378     14.53701      7.91429         0.002659      0.081100      0.126733
      0.98199      9.01884      7.94771         0.002382     -0.007804      0.118602
      2.57810      1.84711      8.48065        -0.093502     -0.109960      0.096659
      2.64268      5.84794      8.49745        -0.045875     -0.030873      0.037243
      4.83984     11.77356      8.73666        -0.038051      0.016976      0.099545
      6.20837      1.60932      9.55629         0.131445     -0.098553     -0.054207
      6.21479      6.04437      9.68170         0.019338     -0.014521     -0.053838
      3.31493     14.75352     10.73611        -0.092686      0.039596     -0.107229
      6.92996     14.38093     11.34775         0.162143      0.132657     -0.126085
      1.65695      1.75716     12.14804        -0.097152     -0.122009     -0.199817
      1.82221      5.94811     12.27162        -0.086775      0.082463     -0.110754
      1.95231     11.77210     13.14987         0.043993      0.003967     -0.108761
      4.96145      3.86190     13.81500        -0.038994      0.001599      0.102401
      5.09156     13.85831     14.69324         0.085309      0.088404      0.102559
      5.25682      9.66736     14.81682         0.092259     -0.116840      0.190801
      7.08894      6.47073     15.61711        -0.147464      0.132196      0.120904
      3.60021      6.84042     16.22574         0.080068      0.035075      0.111994
      0.70176     13.95417     17.28178        -0.014179     -0.018200      0.055258
      0.69933      9.51635     17.40952        -0.119854     -0.082463      0.067532
      2.08144      3.85991     18.23035         0.026842      0.017793     -0.103133
      4.27293     13.75530     18.46519         0.028724     -0.034658     -0.026735
      4.32837      9.75338     18.48310         0.100600     -0.101763     -0.098323
      5.93288      1.10591     19.01929         0.000272     -0.005976     -0.119196
      5.95028      6.62641     19.05105        -0.012169      0.078178     -0.128076
      0.31380      3.84710      7.57475         0.027431      0.050637      0.200403
      4.70685     14.79910      7.88382         0.004107     -0.050359      0.161531
      4.72541      8.74363      8.08029         0.018860      0.009308      0.069172
      1.55256     11.77136      9.82319         0.007681     -0.006584      0.030681
      3.80718      3.82325     10.78087         0.010181     -0.007280     -0.001323
      5.07922     11.63825     12.07397        -0.042031      0.003119     -0.019896
      5.20786      0.86498     12.85756        -0.002993      0.034168      0.019259
      5.13022      6.91211     12.91391         0.002115     -0.013034      0.019880
      1.78354     14.82231     14.05096        -0.000799     -0.011919     -0.015424
      1.70590      8.77518     14.10730         0.000984      0.030233     -0.017042
      1.83454      3.72805     14.89089         0.042811      0.002857      0.023838
      3.10783     11.73135     16.17909        -0.010900     -0.008653      0.008853
      5.36477      3.85924     17.13912        -0.007918     -0.008431     -0.027360
      2.19172      0.83170     18.89092        -0.016266      0.011194     -0.069495
      2.21214      6.88868     19.07868        -0.007438     -0.052952     -0.159311
      6.60235     11.75864     19.38745        -0.031488      0.045713     -0.200146
 -----------------------------------------------------------------------------------
    total drift:                               -0.015908      0.028316     -0.018114
```

The slab's point 2, which is its lowest:

```
       N       E                     dE             d eps       ncg     rms          rms(c)
DAV:   1    -0.127659047386E+04   -0.12766E+04   -0.29957E+03  3420   0.194E+02    0.510E+00
DAV:   2    -0.128554276516E+04   -0.89523E+01   -0.77232E+01  4440   0.425E+01    0.180E+00
DAV:   3    -0.128590616476E+04   -0.36340E+00   -0.37231E+00  4185   0.732E+00    0.127E+00
DAV:   4    -0.128592524593E+04   -0.19081E-01   -0.39587E-01  4740   0.226E+00    0.901E-01
DAV:   5    -0.128591591194E+04    0.93340E-02   -0.97187E-02  4230   0.119E+00    0.400E-01
DAV:   6    -0.128591897163E+04   -0.30597E-02   -0.34820E-02  4500   0.588E-01    0.205E-01
DAV:   7    -0.128592032517E+04   -0.13535E-02   -0.42178E-03  4350   0.264E-01    0.150E-01
DAV:   8    -0.128592093429E+04   -0.60912E-03   -0.12207E-03  4065   0.143E-01    0.760E-02
DAV:   9    -0.128592138803E+04   -0.45374E-03   -0.86763E-04  3975   0.944E-02    0.301E-02
DAV:  10    -0.128592162082E+04   -0.23279E-03   -0.19827E-04  3750   0.575E-02    0.222E-02
DAV:  11    -0.128592188316E+04   -0.26234E-03   -0.95032E-05  2820   0.382E-02    0.151E-02
DAV:  12    -0.128592224510E+04   -0.36194E-03   -0.15270E-04  2550   0.375E-02    0.102E-02
DAV:  13    -0.128592239276E+04   -0.14766E-03   -0.45499E-05  2595   0.350E-02    0.939E-03
DAV:  14    -0.128592277528E+04   -0.38252E-03   -0.13306E-04  2715   0.401E-02    0.657E-03
DAV:  15    -0.128592304280E+04   -0.26752E-03   -0.10324E-04  2850   0.310E-02    0.579E-03
DAV:  16    -0.128592318252E+04   -0.13972E-03   -0.20898E-05  2100   0.252E-02    0.448E-03
DAV:  17    -0.128592335399E+04   -0.17146E-03   -0.53072E-05  2730   0.296E-02    0.319E-03
DAV:  18    -0.128592341829E+04   -0.64301E-04   -0.12322E-05  1875   0.225E-02    0.241E-03
DAV:  19    -0.128592346079E+04   -0.42499E-04   -0.87948E-06  1920   0.261E-02    0.168E-03
DAV:  20    -0.128592349218E+04   -0.31395E-04   -0.81369E-06  1920   0.223E-02    0.122E-03
DAV:  21    -0.128592351708E+04   -0.24895E-04   -0.70088E-06  1890   0.242E-02    0.910E-04
DAV:  22    -0.128592352702E+04   -0.99414E-05   -0.57165E-06  1830   0.202E-02
   1 F= -.12859235E+04 E0= -.12859235E+04  d E =-.310335E-26  mag=     0.0000

  FREE ENERGIE OF THE ION-ELECTRON SYSTEM (eV)
  ---------------------------------------------------
  free  energy   TOTEN  =     -1285.92352702 eV

  energy  without entropy=    -1285.92352702  energy(sigma->0) =    -1285.92352702

 POSITION                                       TOTAL-FORCE (eV/Angst)
 -----------------------------------------------------------------------------------
      3.31461      8.81471     10.82461        -0.012064     -0.007906     -0.024173
      7.00143      9.08505     11.41211         0.063643     -0.064653     -0.007419
      7.01747      1.17485     15.55276        -0.070368     -0.071289      0.013413
      3.59948      0.90546     16.13947         0.007024     -0.008107      0.027251
      1.31580      7.52008     10.12719         0.006445      0.001675     -0.003670
      5.59699     15.43084     16.83981        -0.008095      0.005350      0.000653
      1.24689      0.17692      9.94973        -0.028823      0.050949      0.185311
      5.66712      8.09121     17.00868         0.019864      0.040119     -0.167739
      0.98390     14.51086      7.93579         0.007159      0.023125      0.077255
      0.99402      9.01678      7.98990         0.004795      0.017326      0.004757
      2.57049      1.79891      8.51599        -0.017134     -0.022448      0.014366
      2.64292      5.83021      8.53832        -0.006242     -0.013509     -0.004065
      4.86978     11.71906      8.91448        -0.018912      0.014840     -0.061507
      6.20032      1.55479      9.56687         0.084844     -0.036767     -0.039589
      6.20170      6.06316      9.71960         0.015213     -0.017389     -0.026996
      3.29683     14.73335     10.79467        -0.059794      0.006310     -0.079315
      6.92996     14.38093     11.34775         0.102518      0.069786     -0.073778
      1.65695      1.75716     12.14804        -0.126275     -0.128492     -0.183214
      1.82221      5.94811     12.27162        -0.073044      0.067770     -0.072735
      1.95231     11.77210     13.14987         0.024064     -0.007144     -0.086363
      4.96145      3.86190     13.81500        -0.016640     -0.004354      0.081506
      5.09156     13.85831     14.69324         0.069405      0.074017      0.073006
      5.25682      9.66736     14.81682         0.126555     -0.124908      0.182420
      7.08894      6.47073     15.61711        -0.097011      0.082822      0.071318
      3.61156      6.82144     16.16903         0.066684      0.016085      0.065508
      0.70949     13.97295     17.24881        -0.022566     -0.007175      0.032484
      0.71482      9.47031     17.40758        -0.103987     -0.049840      0.030624
      2.02777      3.80864     18.04620         0.022545      0.015019      0.077894
      4.26152     13.74508     18.42977         0.033261     -0.002077     -0.004956
      4.34100      9.71279     18.44437         0.025954     -0.024049     -0.015644
      5.91779      1.10971     18.97586        -0.000747      0.000855     -0.007517
      5.92104      6.60214     19.02583         0.002488      0.031488     -0.080911
      0.28326      3.87064      7.72623         0.020976      0.021893      0.049022
      4.72661     14.72342      8.01576         0.013618     -0.012560      0.066213
      4.75776      8.72072      8.11194         0.001039      0.000007      0.063984
      1.53301     11.76209      9.88039        -0.003206     -0.011415      0.025661
      3.79343      3.77835     10.80488         0.021561      0.027365     -0.005211
      5.07922     11.63825     12.07397        -0.017757     -0.002430      0.090954
      5.20786      0.86498     12.85756         0.006602      0.026283      0.029860
      5.13022      6.91211     12.91391        -0.003521     -0.013088      0.024987
      1.78354     14.82231     14.05096        -0.001448     -0.008897     -0.021883
      1.70590      8.77518     14.10730        -0.007721      0.025108     -0.025483
      1.83454      3.72805     14.89089         0.014631     -0.006997     -0.095423
      3.11823     11.69154     16.16239        -0.024192      0.028581      0.004089
      5.37723      3.85291     17.08414         0.003305     -0.010279     -0.024022
      2.15742      0.81396     18.85387        -0.006851     -0.000675     -0.064444
      2.18495      6.81213     18.94820        -0.015378     -0.011496     -0.065545
      6.62391     11.78473     19.24552        -0.022416      0.021171     -0.050936
 -----------------------------------------------------------------------------------
    total drift:                                0.031541     -0.016360     -0.020214

 magnetization (x)

# of ion       s       p       d       f       tot
--------------------------------------------------
    1       -0.000  -0.000   0.000   0.000  -0.000
    2       -0.000   0.000   0.000   0.000   0.000
    3        0.000  -0.000   0.000   0.000  -0.000
    4        0.000   0.000   0.000   0.000   0.000
    5       -0.000  -0.000  -0.000  -0.000  -0.000
    6        0.000   0.000   0.000   0.000   0.000
    7       -0.018  -0.010  -4.005   0.000  -4.033
    8        0.018   0.010   4.006  -0.000   4.034
    9       -0.004  -0.117   0.000   0.000  -0.121
   10       -0.000  -0.000  -0.000   0.000  -0.000
   11       -0.004  -0.096   0.000   0.000  -0.100
   12       -0.000  -0.002  -0.000   0.000  -0.002
   13        0.000  -0.001  -0.000   0.000  -0.001
   14       -0.004  -0.087   0.000   0.000  -0.091
   15       -0.000  -0.001  -0.000   0.000  -0.001
   16       -0.004  -0.098   0.000   0.000  -0.101
   17       -0.004  -0.096   0.000   0.000  -0.100
   18       -0.003  -0.073   0.000   0.000  -0.076
   19        0.000   0.001   0.000   0.000   0.001
   20       -0.000  -0.001  -0.000   0.000  -0.001
   21        0.000   0.001   0.000   0.000   0.001
   22       -0.000  -0.001  -0.000   0.000  -0.001
   23        0.003   0.073  -0.000   0.000   0.076
   24        0.004   0.096  -0.000   0.000   0.100
   25        0.004   0.097  -0.000   0.000   0.101
   26        0.000   0.001   0.000   0.000   0.001
   27        0.004   0.087  -0.000   0.000   0.090
   28       -0.000   0.001   0.000   0.000   0.001
   29        0.000   0.002   0.000   0.000   0.002
   30        0.004   0.096  -0.000   0.000   0.100
   31        0.000   0.000   0.000   0.000   0.000
   32        0.004   0.117  -0.000   0.000   0.121
   33       -0.002  -0.001  -0.000  -0.000  -0.003
   34       -0.003  -0.000  -0.000  -0.000  -0.003
   35       -0.000  -0.000  -0.000  -0.000  -0.000
   36       -0.002  -0.000  -0.000  -0.000  -0.002
   37       -0.005  -0.001  -0.000  -0.000  -0.006
   38        0.000  -0.000   0.000  -0.000  -0.000
   39       -0.003   0.000  -0.000  -0.000  -0.003
   40        0.001   0.000   0.000   0.000   0.001
   41       -0.001  -0.000  -0.000  -0.000  -0.001
   42        0.002  -0.000   0.000   0.000   0.003
   43       -0.000   0.000  -0.000   0.000   0.000
   44        0.005   0.001   0.000   0.000   0.006
   45        0.002   0.000   0.000   0.000   0.002
   46        0.000   0.000   0.000   0.000   0.000
   47        0.003   0.000   0.000   0.000   0.003
   48        0.002   0.001   0.000   0.000   0.003
--------------------------------------------------
tot         -0.000  -0.000   0.001   0.000   0.000
```

The whole job in r²SCAN+rVV10+U, with the crystal's run, took 102 minutes on a machine with 60 CPU cores. For each point the relaxation's driver returned the following. Its force is the largest on a free atom, after the crystal's are taken off.

| Point | Energy (eV) | Work added back (eV) | Largest force (eV/Å) | Surface energy (J/m²) | Expected further fall (J/m²) | Electronic cycles |
| --- | --- | --- | --- | --- | --- | --- |
| 1 | −1285.8301 | 0.0102 | 0.214 | 0.1966 | 0.0064 | 19 |
| 2 | −1285.9235 | 0.0044 | 0.156 | 0.1895 | 0.0014 | 22 |

At the lowest point, γ = (E_slab + W − N e_crystal)/2A = (−1285.9235 + (0.0044) − 48 × (−26.84537))/(2 × 112.41) = 0.01183 eV/Å², or 0.189 J/m². PET-OMat gave 0.139. The largest force on a held atom is 0.26 eV/Å. The relaxation ends here, since a further step is expected to gain under 0.004 J/m².

To test the thickness, the same cut is relaxed in PET-OMat with more repeats and a deeper skin of free atoms, in the cut's own symmetry. It returned:

| Atoms | Thickness (Å) | Energy (eV) | Crystal's energy per atom (eV) | γ (J/m²) |
| --- | --- | --- | --- | --- |
| 48 | 12.06 | −168.4165 | −3.549430 | 0.1394 |
| 96 | 25.41 | −339.2345 | −3.549430 | 0.1077 |
| 144 | 38.76 | −509.6159 | −3.549430 | 0.1070 |

Once relaxed it has Tl and Br outermost. The atom that moved most is Tl 33, by 0.28 Å. The atoms are numbered in the order of VASP's output. In the table x and y lie in the face and z is the height above the slab's middle, all in Å. The move is from the atom's place in the crystal, and a positive outward move is away from the middle. Neighbours are counted out to the bonds' cutoffs.

| Atom | x | y | z | Move | Outward | Neighbours in the crystal, as cut and relaxed |
| --- | --- | --- | --- | --- | --- | --- |
| Cl 1 | 3.315 | 8.815 | −2.658 | 0.092 | +0.082 | 6, 6, 6 |
| Cl 2 | 7.001 | 9.085 | −2.070 | held |  | 6, 6, 6 |
| Cl 3 | 7.017 | 1.175 | 2.070 | held |  | 6, 6, 6 |
| Cl 4 | 3.599 | 0.905 | 2.657 | 0.091 | +0.081 | 6, 6, 6 |
| Sc 5 | 1.316 | 7.520 | −3.355 | 0.040 | +0.037 | 6, 6, 6 |
| Sc 6 | 5.597 | 15.431 | 3.357 | 0.041 | +0.039 | 6, 6, 6 |
| Fe 7 | 1.247 | 0.177 | −3.533 | 0.121 | +0.110 | 6, 6, 6 |
| Fe 8 | 5.667 | 8.091 | 3.526 | 0.113 | +0.103 | 6, 6, 6 |
| Br 9 | 0.984 | 14.511 | −5.547 | 0.089 | +0.058 | 6, 4, 4 |
| Br 10 | 0.994 | 9.017 | −5.493 | 0.099 | +0.016 | 6, 4, 4 |
| Br 11 | 2.570 | 1.799 | −4.966 | 0.067 | +0.054 | 5, 4, 4 |
| Br 12 | 2.643 | 5.830 | −4.944 | 0.051 | +0.033 | 5, 4, 4 |
| Br 13 | 4.870 | 11.719 | −4.568 | 0.090 | −0.089 | 6, 5, 5 |
| Br 14 | 6.200 | 1.555 | −3.916 | 0.115 | +0.062 | 5, 5, 5 |
| Br 15 | 6.202 | 6.063 | −3.763 | 0.071 | +0.020 | 5, 5, 5 |
| Br 16 | 3.297 | 14.733 | −2.688 | 0.098 | +0.092 | 6, 6, 6 |
| Br 17 | 6.930 | 14.381 | −2.135 | held |  | 6, 6, 6 |
| Br 18 | 1.657 | 1.757 | −1.334 | held |  | 6, 6, 6 |
| Br 19 | 1.822 | 5.948 | −1.211 | held |  | 6, 6, 6 |
| Br 20 | 1.952 | 11.772 | −0.333 | held |  | 6, 6, 6 |
| Br 21 | 4.961 | 3.862 | 0.333 | held |  | 6, 6, 6 |
| Br 22 | 5.092 | 13.858 | 1.211 | held |  | 6, 6, 6 |
| Br 23 | 5.257 | 9.667 | 1.334 | held |  | 6, 6, 6 |
| Br 24 | 7.089 | 6.471 | 2.135 | held |  | 6, 6, 6 |
| Br 25 | 3.612 | 6.821 | 2.687 | 0.098 | +0.091 | 6, 6, 6 |
| Br 26 | 0.709 | 13.973 | 3.766 | 0.070 | +0.023 | 5, 5, 5 |
| Br 27 | 0.715 | 9.470 | 3.925 | 0.119 | +0.071 | 5, 5, 5 |
| Br 28 | 2.028 | 3.809 | 4.564 | 0.096 | −0.093 | 6, 5, 5 |
| Br 29 | 4.262 | 13.745 | 4.947 | 0.046 | +0.036 | 5, 4, 4 |
| Br 30 | 4.341 | 9.713 | 4.962 | 0.064 | +0.049 | 5, 4, 4 |
| Br 31 | 5.918 | 1.110 | 5.493 | 0.096 | +0.017 | 6, 4, 4 |
| Br 32 | 5.921 | 6.602 | 5.543 | 0.081 | +0.055 | 6, 4, 4 |
| Tl 33 | 0.283 | 3.871 | −5.756 | 0.277 | −0.276 | 7, 4, 4 |
| Tl 34 | 4.727 | 14.723 | −5.467 | 0.265 | +0.116 | 9, 7, 7 |
| Tl 35 | 4.758 | 8.721 | −5.370 | 0.189 | +0.060 | 9, 7, 7 |
| Tl 36 | 1.533 | 11.762 | −3.602 | 0.147 | +0.082 | 9, 9, 9 |
| Tl 37 | 3.793 | 3.778 | −2.678 | 0.070 | −0.028 | 7, 7, 7 |
| Tl 38 | 5.079 | 11.638 | −1.408 | held |  | 9, 9, 9 |
| Tl 39 | 5.208 | 0.865 | −0.625 | held |  | 9, 9, 9 |
| Tl 40 | 5.130 | 6.912 | −0.569 | held |  | 9, 9, 9 |
| Tl 41 | 1.784 | 14.822 | 0.569 | held |  | 9, 9, 9 |
| Tl 42 | 1.706 | 8.775 | 0.625 | held |  | 9, 9, 9 |
| Tl 43 | 1.835 | 3.728 | 1.408 | held |  | 9, 9, 9 |
| Tl 44 | 3.118 | 11.692 | 2.680 | 0.066 | −0.026 | 7, 7, 7 |
| Tl 45 | 5.377 | 3.853 | 3.602 | 0.144 | +0.082 | 9, 9, 9 |
| Tl 46 | 2.157 | 0.814 | 5.371 | 0.193 | +0.061 | 9, 7, 7 |
| Tl 47 | 2.185 | 6.812 | 5.466 | 0.264 | +0.116 | 9, 7, 7 |
| Tl 48 | 6.624 | 11.785 | 5.763 | 0.271 | −0.269 | 7, 4, 4 |

These are the cut slab's bonds that have an atom within 2 Å of the outermost ones, with the same pairs of atoms after relaxing.

| Bond | Count | Mean and range as cut (Å) | Relaxed (Å) |
| --- | --- | --- | --- |
| Fe–Br | 6 | 2.560 (2.54 to 2.60) | 2.548 (2.52 to 2.59) |
| Sc–Br | 6 | 2.671 (2.66 to 2.68) | 2.663 (2.63 to 2.69) |
| Tl–Br | 54 | 3.431 (3.18 to 4.05) | 3.418 (3.10 to 4.01) |
| Tl–Cl | 4 | 3.543 (3.16 to 3.92) | 3.541 (3.07 to 4.01) |

Over the orderings F1-131, F1-833 and F1-1, which stand for 98% of the weight at 300 K, the lowest face in DFT averages 0.19 J/m², with a spread of 0.00. The weighted mean is (0.505 × 0.189 + 0.264 × 0.190 + 0.212 × 0.189)/0.981 = 0.189 J/m².

### Result

Of the 2 faces calculated in r²SCAN+rVV10+U, the lowest is (010) at 0.19 ± 0.04 J/m², with Tl and Br outermost. Its cut breaks 13 Tl–Br bonds and 1 Tl–Cl bond in each surface cell. Making two such faces takes 2γ = 0.38 J/m², or 24 meV/Å². Next comes (001) at 0.26 ± 0.05 J/m². PET-OMat gives 0.13 and 0.19 for these. The error bars cover further relaxation, the thickness and the mesh. They don't cover any difference between the slab's and the crystal's filling of the orbitals or the functional's own error. In PET-OMat the 13 faces run from 0.13 to 0.21 J/m².

By PET-OMat's energies the equilibrium crystal has the most area on (010) (30% of its area), (001) (13%) and (1 −1 0) (11%), with a mean of 0.17 J/m².

### Limits

The faces are clean, in vacuum and at 0 K, and have the crystal's own composition. A rearrangement that one shake missed, a reconstruction in a larger cell, another termination or adsorbed molecules could lower them. The relaxation of (010) ended with forces of up to 0.23 eV/Å. Its next step was expected to gain 0.003 J/m², and later ones could gain more. The relaxation of (001) ended with forces of up to 0.52 eV/Å. Its next step was expected to gain 0.017 J/m², and later ones could gain more. The two sides of (010) differ, so its energy is their mean. The two sides of (001) differ, so its energy is their mean. Spin–orbit coupling is left out, though it is strong in Tl.

The orderings also differ in spin order: the spins start parallel in F1-131 and F1-833, and opposed in F1-1. Their differences, and any mean or spread, include that effect.

## Band edges against the vacuum of ScTl₈FeBr₁₂Cl₂, polymorph F1

### Set-up

The slabs are cut from F1-131, the ordering of polymorph F1 that stands for the most weight at 300 K, 50%. All the spins start parallel. No other order or filling of the orbitals was tried in the slabs. U is 2.5 eV on Fe, as calculated for this crystal. The crystal's cell and atoms were relaxed without U, and are kept. The slabs are those of the surface energies, with the same indices.

A crystal's levels have no zero of their own, so a slab ties them to the vacuum. A thin slab's own levels are moved by its faces and by confinement, so the crystal's edges are carried into it instead, by the potential at the cores of the atoms in its middle. The ionisation energy runs from the valence top to the vacuum, and the electron affinity from the conduction bottom. Both depend on the face, through its dipole.

### The crystal

In r²SCAN+rVV10+U on a 3×2×2 mesh, VASP printed the potential at each atom's core, and the levels at the k-points of the two edges:

```
 average (electrostatic) potential at core
       1-152.0737       2-152.0666       3-152.0568       4-152.2042       5-107.4424
       6-107.4007       7 -97.9135       8 -97.8911       9 -68.6277      10 -68.7556
      11 -68.6199      12 -68.7456      13 -68.7276      14 -68.6290      15 -68.6366
      16 -68.6742      17 -68.6496      18 -68.6603      19 -68.7096      20 -68.6195
      21 -68.6638      22 -68.7521      23 -68.8753      24 -68.7513      25 -68.7259
      26 -68.7683      27 -68.7311      28 -68.8749      29 -68.2378      30 -68.1517
      31 -68.1939      32 -68.1303      33 -56.9630      34 -57.1241      35 -56.9995
      36 -56.8868      37 -56.9837      38 -57.0499      39 -57.0833      40 -56.9718
      41 -57.2133      42 -57.2872      43 -57.2193      44 -57.2124      45 -57.1693
      46 -57.1298      47 -57.1825      48 -57.0975

 spin component 2
 k-point     1 :       0.0000    0.0000    0.0000
  band No.  band energies     occupation 
    238       0.0598      1.00000
    239       0.1697      1.00000
    240       0.2951      1.00000
    241       1.8756      0.00000
    242       1.8827      0.00000
    243       1.9086      0.00000

 spin component 2
 k-point     3 :       0.0000    0.5000    0.0000
  band No.  band energies     occupation 
    238       0.0749      1.00000
    239       0.1543      1.00000
    240       0.2190      1.00000
    241       1.8711      0.00000
    242       1.8856      0.00000
    243       1.9113      0.00000
```

The highest filled level is 0.295 eV and the lowest empty one 1.871, on the crystal's own zero. The gap on this mesh is 1.576 eV.

### The (010) face

The slab has 48 atoms in 1 repeat of the crystal, and as cut is 12.0 Å thick. No thicker one was run in DFT.

This is VASP's electrostatic energy of an electron, averaged over planes, on the slab's own zero. Each pair is a height above the slab's middle in Å and the energy in eV.

```
−12.96 3.060; −12.46 3.061; −11.96 3.061; −11.46 3.061; −10.96 3.061; −10.46 3.061; −9.96 3.061; −9.46 3.062; −8.96 3.061; −8.46 3.059; −7.96 3.048; −7.46 2.993; −6.96 2.730; −6.46 1.573; −5.96 −1.561; −5.46 −3.932; −4.96 −4.927; −4.46 −3.673; −3.96 −4.191; −3.46 −4.585; −2.96 −3.821; −2.46 −4.171; −1.96 −3.311; −1.46 −2.562; −0.96 −2.779; −0.46 −2.203; 0.04 −2.433; 0.54 −2.063; 1.04 −2.600; 1.54 −2.988; 2.04 −3.220; 2.54 −3.620; 3.04 −3.627; 3.54 −4.041; 4.04 −3.224; 4.54 −3.439; 5.04 −4.881; 5.54 −4.078; 6.04 −1.346; 6.54 1.591; 7.04 2.648; 7.54 2.897; 8.04 2.951; 8.54 2.963; 9.04 2.965; 9.54 2.966; 10.04 2.966; 10.54 2.966; 11.04 2.966; 11.54 2.966; 12.04 2.965; 12.54 2.965; 13.04 2.965
```

The vacuum level, read 1.5 Å from the cell's edge, is 3.061 eV below the slab and 2.965 above it. It changes by 0.001 eV over the next 0.7 Å inward.

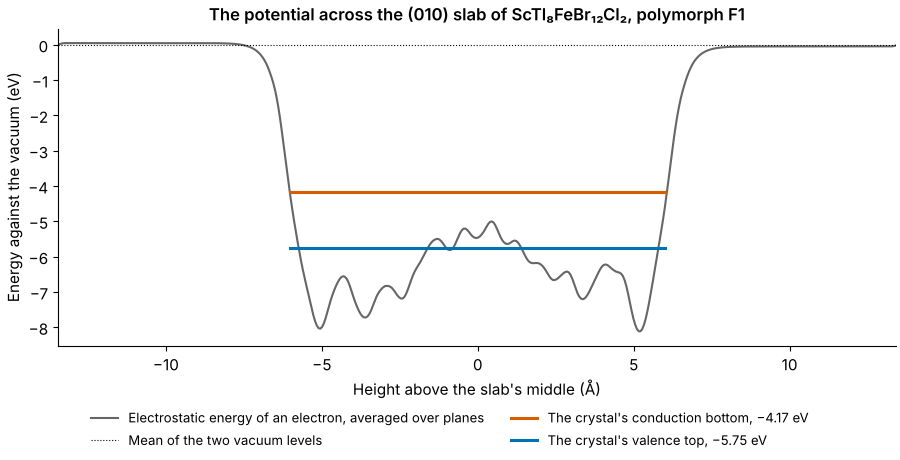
The potential across the (010) slab in r²SCAN+rVV10+U, with the crystal's band edges placed on it.

VASP printed the potential at each atom's core, and the levels at the k-points of the slab's highest filled one and its lowest empty one:

```
 average (electrostatic) potential at core
       1-155.2122       2-155.2698       3-155.1895       4-155.1326       5-110.5119
       6-110.4558       7-101.0366       8-101.0356       9 -71.4819      10 -71.4362
      11 -71.7281      12 -71.1908      13 -71.8263      14 -71.7306      15 -71.6469
      16 -71.6546      17 -71.6396      18 -71.2092      19 -71.1907      20 -71.6452
      21 -71.6758      22 -71.8336      23 -71.7823      24 -71.8958      25 -71.8505
      26 -71.8499      27 -71.8825      28 -71.1443      29 -71.8352      30 -71.8212
      31 -71.6374      32 -71.6757      33 -60.6721      34 -60.3642      35 -60.2936
      36 -60.1395      37 -60.1771      38 -60.1673      39 -60.2038      40 -60.1068
      41 -60.1641      42 -60.1293      43 -60.2189      44 -60.1499      45 -60.2048
      46 -60.3404      47 -60.3445      48 -60.6568

 spin component 1
 k-point     1 :       0.0000    0.0000    0.0000
  band No.  band energies     occupation 
    248      -3.0252      1.00000
    249      -2.9118      1.00000
    250      -2.8538      1.00000
    251       0.4124      0.00000
    252       0.4381      0.00000
    253       0.4564      0.00000

 spin component 2
 k-point     1 :       0.0000    0.0000    0.0000
  band No.  band energies     occupation 
    238      -3.0401      1.00000
    239      -2.9031      1.00000
    240      -2.8567      1.00000
    241      -1.2271      0.00000
    242      -1.2037      0.00000
    243      -1.1844      0.00000
```

The potential at each atom's core, in eV, is compared with that at the same site of the crystal. The atoms marked as inner give the shift between the two zeros, and the others show how far the face's influence reaches.

| Atom | Height (Å) | In the slab | In the crystal | Shift | Inner |
| --- | --- | --- | --- | --- | --- |
| Tl 33 | −5.69 | −60.672 | −57.287 | −3.385 |  |
| Br 9 | −5.57 | −71.482 | −68.650 | −2.832 |  |
| Br 10 | −5.56 | −71.436 | −68.620 | −2.817 |  |
| Tl 34 | −5.44 | −60.364 | −56.984 | −3.380 |  |
| Tl 35 | −5.30 | −60.294 | −56.972 | −3.322 |  |
| Br 11 | −5.01 | −71.728 | −68.768 | −2.960 |  |
| Cl 1 | −4.81 | −155.212 | −152.204 | −3.008 |  |
| Br 12 | −4.58 | −71.191 | −68.152 | −3.039 |  |
| Br 13 | −3.88 | −71.826 | −68.664 | −3.163 |  |
| Cl 2 | −3.85 | −155.270 | −152.067 | −3.203 |  |
| Tl 36 | −3.64 | −60.139 | −57.097 | −3.042 |  |
| Sc 5 | −3.47 | −110.512 | −107.442 | −3.069 |  |
| Sc 6 | −3.42 | −110.456 | −107.401 | −3.055 |  |
| Tl 37 | −2.73 | −60.177 | −57.169 | −3.008 |  |
| Br 14 | −2.65 | −71.731 | −68.628 | −3.103 |  |
| Cl 3 | −2.64 | −155.190 | −152.057 | −3.133 |  |
| Cl 4 | −2.13 | −155.133 | −152.074 | −3.059 | yes |
| Br 15 | −2.10 | −71.647 | −68.620 | −3.027 | yes |
| Tl 38 | −1.40 | −60.167 | −57.219 | −2.948 | yes |
| Br 16 | −1.28 | −71.655 | −68.637 | −3.018 | yes |
| Br 17 | −1.27 | −71.640 | −68.629 | −3.011 | yes |
| Tl 39 | −0.61 | −60.204 | −57.124 | −3.080 | yes |
| Tl 40 | −0.57 | −60.107 | −56.999 | −3.107 | yes |
| Br 18 | −0.35 | −71.209 | −68.238 | −2.971 | yes |
| Br 19 | 0.29 | −71.191 | −68.194 | −2.997 | yes |
| Tl 41 | 0.57 | −60.164 | −57.083 | −3.081 | yes |
| Tl 42 | 0.59 | −60.129 | −57.050 | −3.079 | yes |
| Br 20 | 1.30 | −71.645 | −68.660 | −2.985 | yes |
| Br 21 | 1.32 | −71.676 | −68.710 | −2.966 | yes |
| Tl 43 | 1.41 | −60.219 | −57.213 | −3.006 | yes |
| Br 22 | 2.10 | −71.834 | −68.756 | −3.078 | yes |
| Br 23 | 2.11 | −71.782 | −68.726 | −3.056 | yes |
| Tl 44 | 2.66 | −60.150 | −57.182 | −2.967 |  |
| Br 25 | 2.70 | −71.850 | −68.746 | −3.105 |  |
| Br 24 | 2.70 | −71.896 | −68.752 | −3.144 |  |
| Fe 7 | 3.46 | −101.037 | −97.891 | −3.146 |  |
| Fe 8 | 3.49 | −101.036 | −97.913 | −3.122 |  |
| Tl 45 | 3.64 | −60.205 | −57.130 | −3.075 |  |
| Br 26 | 3.83 | −71.850 | −68.731 | −3.119 |  |
| Br 27 | 3.89 | −71.882 | −68.751 | −3.131 |  |
| Br 28 | 4.67 | −71.144 | −68.130 | −3.014 |  |
| Br 29 | 4.93 | −71.835 | −68.875 | −2.960 |  |
| Br 30 | 4.94 | −71.821 | −68.875 | −2.946 |  |
| Tl 46 | 5.48 | −60.340 | −56.887 | −3.454 |  |
| Tl 47 | 5.49 | −60.344 | −56.963 | −3.381 |  |
| Br 32 | 5.52 | −71.676 | −68.728 | −2.948 |  |
| Br 31 | 5.52 | −71.637 | −68.674 | −2.963 |  |
| Tl 48 | 5.79 | −60.657 | −57.212 | −3.444 |  |

The 16 inner atoms' mean shift is −3.029 eV, with a scatter of 0.047 about a slope that, if it went on, would drop 0.01 eV from the middle to a side.

So the crystal's valence top lies at 0.295 + (−3.029) = −2.734 eV on the slab's zero. The ionisation energy is 3.013 − (−2.734) = 5.747 eV, as the mean of 5.79 below and 5.70 above. The electron affinity is that less the gap, 5.747 − 1.576 = 4.171 eV.

To test the mesh, the slab's starting geometry is run on 3×1×1 and on 4×2×1. The cores' potentials and the planar averages, on each in turn:

```
 average (electrostatic) potential at core
       1-155.0820       2-155.1133       3-155.0996       4-155.0835       5-110.4765
       6-110.4091       7-101.1150       8-101.1295       9 -71.3058      10 -71.2434
      11 -71.5982      12 -70.9760      13 -71.6743      14 -71.6575      15 -71.6175
      16 -71.6387      17 -71.6168      18 -71.1856      19 -71.1766      20 -71.6048
      21 -71.5921      22 -71.7972      23 -71.7555      24 -71.8785      25 -71.8799
      26 -71.9275      27 -71.9280      28 -71.1473      29 -71.9438      30 -71.9364
      31 -71.7577      32 -71.8291      33 -60.5419      34 -60.2145      35 -60.1249
      36 -60.0437      37 -60.1267      38 -60.2109      39 -60.2016      40 -60.0999
      41 -60.1709      42 -60.1377      43 -60.2639      44 -60.1928      45 -60.2735
      46 -60.4635      47 -60.4875      48 -60.8899

−11.96 3.192; −10.46 3.195; −8.96 3.197; −7.46 3.103; −5.96 −1.742; −4.46 −3.320; −2.96 −3.748; −1.46 −2.505; 0.04 −2.431; 1.54 −2.919; 3.04 −3.311; 4.54 −3.399; 6.04 −1.919; 7.54 2.669; 9.04 2.768; 10.54 2.766; 12.04 2.763

 average (electrostatic) potential at core
       1-155.0826       2-155.1135       3-155.1003       4-155.0837       5-110.4767
       6-110.4099       7-101.1136       8-101.1282       9 -71.3053      10 -71.2440
      11 -71.5988      12 -70.9785      13 -71.6741      14 -71.6581      15 -71.6176
      16 -71.6387      17 -71.6168      18 -71.1877      19 -71.1778      20 -71.6052
      21 -71.5925      22 -71.7968      23 -71.7549      24 -71.8784      25 -71.8803
      26 -71.9271      27 -71.9278      28 -71.1484      29 -71.9445      30 -71.9371
      31 -71.7570      32 -71.8283      33 -60.5401      34 -60.2149      35 -60.1258
      36 -60.0445      37 -60.1257      38 -60.2114      39 -60.2013      40 -60.0995
      41 -60.1707      42 -60.1372      43 -60.2629      44 -60.1932      45 -60.2731
      46 -60.4634      47 -60.4875      48 -60.8892

−11.96 3.191; −10.46 3.194; −8.96 3.197; −7.46 3.103; −5.96 −1.742; −4.46 −3.320; −2.96 −3.748; −1.46 −2.505; 0.04 −2.431; 1.54 −2.919; 3.04 −3.311; 4.54 −3.399; 6.04 −1.919; 7.54 2.670; 9.04 2.768; 10.54 2.766; 12.04 2.763
```

The vacuum level less the inner cores' mean is 2.978 − (−72.510) = 75.488 eV on the first, and 2.977 − (−72.510) = 75.487 on the second.

At each point of the relaxation the driver returned the mean vacuum level and the held cores' mean potential, in eV.

| Point | Vacuum | Cores | Difference |
| --- | --- | --- | --- |
| 1 | 2.978 | −72.510 | 75.488 |
| 2 | 3.013 | −72.525 | 75.538 |

For both energies the error in eV is 0.047 for the inner cores' scatter, 0.015 for the field inside, 0.050 for the last step of the relaxation and 0.001 for the mesh, which combine as √(0.047² + 0.015² + 0.050² + 0.001²) = 0.070. The slab's highest filled level lies 0.12 eV below the crystal's valence top. Within the atoms' spheres it is 69% Br p and 28% Tl s, with 30% on the 54% of the atoms that lie within 2.5 Å of the outermost. The slab's lowest empty level lies 0.07 eV below the crystal's conduction bottom. Within the atoms' spheres it is 93% Fe d and 5% Br p, with 96% on the 54% of the atoms that lie within 2.5 Å of the outermost.

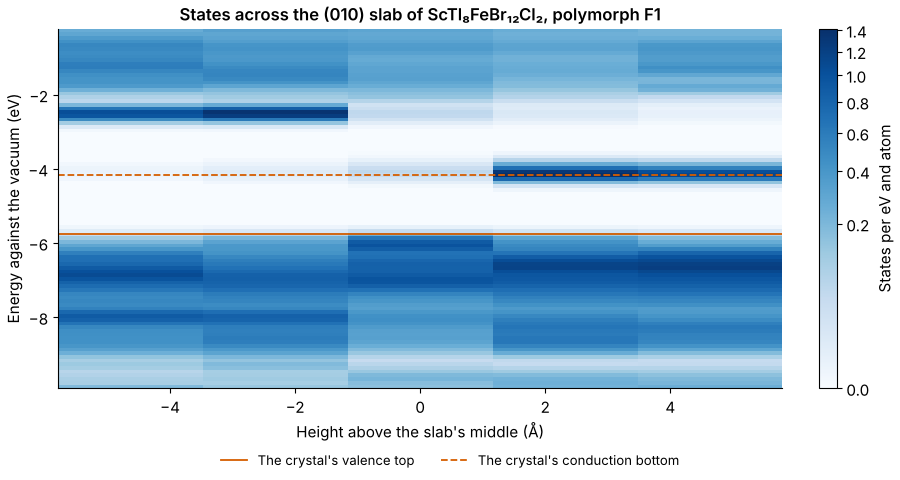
The density of states in slices across the (010) slab in r²SCAN+rVV10+U, counting only what lies within the atoms' spheres, with each atom shared between its two nearest slices. It comes from a 3×1×1 mesh with each level broadened by a Gaussian of 0.1 eV, so edges are blurred and a wide band can show false dips. The colour scale is stretched at its low end, so that faint states show.

These are the states per eV and atom near the edges, by slices of height in Å. Energies are in eV from the crystal's valence top.

| Energy | −5.8 to −3.5 | −3.5 to −1.2 | −1.2 to 1.2 | 1.2 to 3.5 | 3.5 to 5.8 |
| --- | --- | --- | --- | --- | --- |
| −2.32 | 0.841 | 0.809 | 0.456 | 0.573 | 0.476 |
| −2.12 | 0.768 | 0.709 | 0.394 | 0.423 | 0.367 |
| −1.92 | 0.488 | 0.474 | 0.359 | 0.432 | 0.445 |
| −1.72 | 0.487 | 0.549 | 0.440 | 0.561 | 0.566 |
| −1.52 | 0.629 | 0.702 | 0.684 | 0.715 | 0.746 |
| −1.32 | 0.824 | 0.816 | 0.960 | 0.888 | 0.897 |
| −1.12 | 1.074 | 0.842 | 0.894 | 0.949 | 1.013 |
| −0.92 | 0.896 | 0.675 | 0.828 | 1.167 | 1.222 |
| −0.72 | 0.706 | 0.573 | 0.791 | 1.051 | 1.096 |
| −0.52 | 0.564 | 0.422 | 0.678 | 0.657 | 0.801 |
| −0.32 | 0.298 | 0.385 | 0.989 | 0.487 | 0.357 |
| −0.12 | 0.114 | 0.205 | 0.642 | 0.306 | 0.182 |
| 0.08 | 0.007 | 0.013 | 0.041 | 0.019 | 0.011 |
| 0.28 | 0.000 | 0.000 | 0.000 | 0.000 | 0.000 |
| 0.48 | 0.000 | 0.000 | 0.000 | 0.000 | 0.000 |
| 0.68 | 0.000 | 0.000 | 0.000 | 0.000 | 0.000 |
| 0.88 | 0.000 | 0.000 | 0.000 | 0.000 | 0.000 |
| 1.08 | 0.000 | 0.000 | 0.000 | 0.000 | 0.000 |
| 1.28 | 0.000 | 0.000 | 0.000 | 0.019 | 0.015 |
| 1.48 | 0.000 | 0.002 | 0.018 | 0.766 | 0.605 |
| 1.68 | 0.002 | 0.007 | 0.055 | 1.296 | 1.027 |
| 1.88 | 0.000 | 0.001 | 0.013 | 0.260 | 0.204 |
| 2.08 | 0.000 | 0.000 | 0.000 | 0.011 | 0.008 |
| 2.28 | 0.000 | 0.000 | 0.000 | 0.000 | 0.000 |
| 2.48 | 0.000 | 0.000 | 0.000 | 0.000 | 0.000 |
| 2.68 | 0.000 | 0.000 | 0.000 | 0.000 | 0.000 |
| 2.88 | 0.010 | 0.013 | 0.000 | 0.000 | 0.000 |
| 3.08 | 0.486 | 0.615 | 0.025 | 0.005 | 0.001 |
| 3.28 | 1.042 | 1.358 | 0.055 | 0.012 | 0.003 |
| 3.48 | 0.202 | 0.272 | 0.025 | 0.009 | 0.004 |
| 3.68 | 0.083 | 0.115 | 0.144 | 0.073 | 0.051 |
| 3.88 | 0.238 | 0.195 | 0.199 | 0.137 | 0.232 |

### The (001) face

The slab has 48 atoms in 1 repeat of the crystal, and as cut is 15.9 Å thick. No thicker one was run in DFT.

This is VASP's electrostatic energy of an electron, averaged over planes, on the slab's own zero. Each pair is a height above the slab's middle in Å and the energy in eV.

```
−14.89 2.987; −14.39 2.987; −13.89 2.987; −13.39 2.987; −12.89 2.987; −12.39 2.987; −11.89 2.988; −11.39 2.987; −10.89 2.986; −10.39 2.978; −9.89 2.941; −9.39 2.776; −8.89 2.004; −8.39 0.131; −7.89 −0.650; −7.39 0.406; −6.89 1.520; −6.39 0.446; −5.89 −4.446; −5.39 −6.597; −4.89 −5.070; −4.39 −3.762; −3.89 −2.948; −3.39 −3.574; −2.89 −6.559; −2.39 −5.614; −1.89 −1.925; −1.39 0.983; −0.89 −0.280; −0.39 −4.032; 0.11 −4.415; 0.61 −1.090; 1.11 1.418; 1.61 −0.960; 2.11 −4.901; 2.61 −6.538; 3.11 −4.742; 3.61 −2.386; 4.11 −2.578; 4.61 −4.727; 5.11 −5.826; 5.61 −5.027; 6.11 −1.672; 6.61 0.962; 7.11 0.614; 7.61 −0.472; 8.11 0.190; 8.61 2.191; 9.11 3.058; 9.61 3.248; 10.11 3.290; 10.61 3.299; 11.11 3.301; 11.61 3.301; 12.11 3.301; 12.61 3.301; 13.11 3.301; 13.61 3.301; 14.11 3.300; 14.61 3.300; 15.11 3.300
```

The vacuum level, read 1.5 Å from the cell's edge, is 2.987 eV below the slab and 3.301 above it. It changes by 0.000 eV over the next 0.7 Å inward.

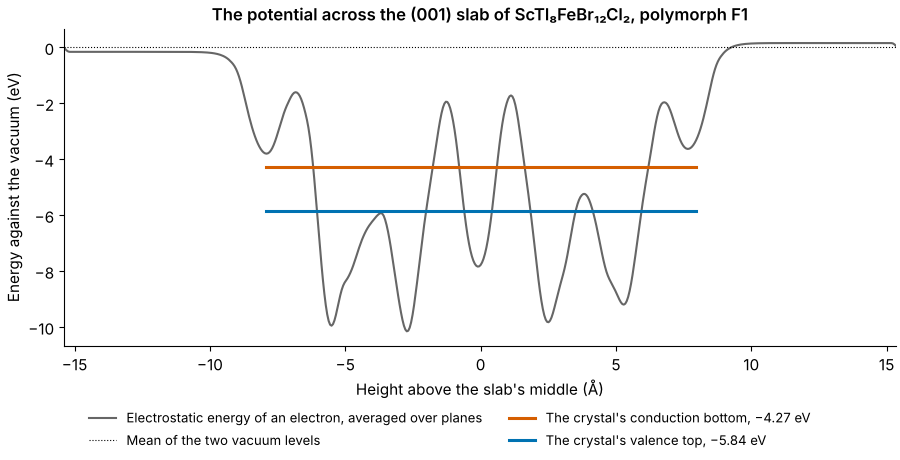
The potential across the (001) slab in r²SCAN+rVV10+U, with the crystal's band edges placed on it. The step at the cell's edge is the dipole correction.

VASP printed the potential at each atom's core, and the levels at the k-points of the slab's highest filled one and its lowest empty one:

```
 average (electrostatic) potential at core
       1-155.1198       2-155.0568       3-155.0691       4-155.0983       5-110.4860
       6-110.2913       7-100.9397       8-100.7827       9 -71.0987      10 -71.8424
      11 -71.7074      12 -71.6592      13 -71.8705      14 -71.7729      15 -71.7912
      16 -71.5463      17 -71.7909      18 -71.1172      19 -71.2116      20 -71.8823
      21 -71.9017      22 -71.7203      23 -71.5867      24 -71.4966      25 -71.6020
      26 -71.8694      27 -71.5817      28 -71.5952      29 -71.5261      30 -71.2648
      31 -71.5684      32 -70.8183      33 -60.5839      34 -60.5847      35 -60.1756
      36 -60.1949      37 -59.9745      38 -60.1239      39 -60.2038      40 -60.1777
      41 -60.0995      42 -60.1954      43 -59.9861      44 -59.9068      45 -59.8207
      46 -60.3344      47 -60.3337      48 -60.2808

 spin component 2
 k-point     4 :       0.3333    0.5000    0.0000
  band No.  band energies     occupation 
    238      -2.8964      1.00000
    239      -2.8411      1.00000
    240      -2.6842      1.00000
    241      -1.1029      0.00000
    242      -1.0801      0.00000
    243      -1.0629      0.00000

 spin component 2
 k-point     3 :       0.0000    0.5000    0.0000
  band No.  band energies     occupation 
    238      -2.9349      1.00000
    239      -2.8720      1.00000
    240      -2.8007      1.00000
    241      -1.1470      0.00000
    242      -1.1226      0.00000
    243      -1.0736      0.00000
```

The potential at each atom's core, in eV, is compared with that at the same site of the crystal. The atoms marked as inner give the shift between the two zeros, and the others show how far the face's influence reaches.

| Atom | Height (Å) | In the slab | In the crystal | Shift | Inner |
| --- | --- | --- | --- | --- | --- |
| Br 9 | −8.14 | −71.099 | −68.194 | −2.905 |  |
| Tl 34 | −7.76 | −60.585 | −57.169 | −3.415 |  |
| Tl 33 | −7.65 | −60.584 | −57.213 | −3.371 |  |
| Br 10 | −6.02 | −71.842 | −68.629 | −3.213 |  |
| Cl 1 | −5.75 | −155.120 | −152.204 | −2.916 |  |
| Cl 2 | −5.67 | −155.057 | −152.067 | −2.990 |  |
| Br 11 | −5.40 | −71.707 | −68.756 | −2.952 |  |
| Br 12 | −5.21 | −71.659 | −68.728 | −2.932 |  |
| Br 13 | −5.01 | −71.871 | −68.746 | −3.125 |  |
| Tl 35 | −4.88 | −60.176 | −57.124 | −3.052 |  |
| Tl 36 | −4.65 | −60.195 | −56.963 | −3.232 |  |
| Sc 5 | −4.33 | −110.486 | −107.401 | −3.085 |  |
| Fe 7 | −3.80 | −100.940 | −97.913 | −3.026 |  |
| Tl 37 | −3.27 | −59.974 | −56.972 | −3.003 |  |
| Tl 38 | −3.05 | −60.124 | −57.083 | −3.041 |  |
| Cl 3 | −2.99 | −155.069 | −152.057 | −3.012 |  |
| Cl 4 | −2.73 | −155.098 | −152.074 | −3.025 | yes |
| Br 14 | −2.72 | −71.773 | −68.620 | −3.153 | yes |
| Br 15 | −2.30 | −71.791 | −68.751 | −3.040 | yes |
| Br 16 | −2.15 | −71.546 | −68.710 | −2.837 | yes |
| Br 17 | −2.10 | −71.791 | −68.875 | −2.916 | yes |
| Tl 39 | −0.16 | −60.204 | −57.219 | −2.985 | yes |
| Br 18 | −0.10 | −71.117 | −68.152 | −2.965 | yes |
| Br 19 | −0.09 | −71.212 | −68.238 | −2.974 | yes |
| Tl 40 | −0.08 | −60.178 | −57.182 | −2.995 | yes |
| Tl 41 | −0.07 | −60.099 | −57.097 | −3.002 | yes |
| Tl 42 | −0.06 | −60.195 | −57.212 | −2.983 | yes |
| Br 20 | 2.01 | −71.882 | −68.875 | −3.007 | yes |
| Br 21 | 2.04 | −71.902 | −68.660 | −3.241 | yes |
| Br 22 | 2.16 | −71.720 | −68.731 | −2.989 | yes |
| Br 23 | 2.54 | −71.587 | −68.620 | −2.967 | yes |
| Br 24 | 2.65 | −71.497 | −68.650 | −2.847 | yes |
| Br 25 | 2.82 | −71.602 | −68.628 | −2.974 | yes |
| Tl 43 | 2.97 | −59.986 | −57.050 | −2.936 |  |
| Tl 44 | 3.10 | −59.907 | −56.984 | −2.923 |  |
| Fe 8 | 3.43 | −100.783 | −97.891 | −2.892 |  |
| Sc 6 | 4.33 | −110.291 | −107.442 | −2.849 |  |
| Tl 45 | 4.65 | −59.821 | −56.887 | −2.934 |  |
| Br 26 | 4.81 | −71.869 | −68.752 | −3.117 |  |
| Tl 46 | 4.94 | −60.334 | −56.999 | −3.335 |  |
| Br 28 | 5.14 | −71.595 | −68.726 | −2.869 |  |
| Br 27 | 5.20 | −71.582 | −68.674 | −2.907 |  |
| Br 29 | 5.70 | −71.526 | −68.664 | −2.862 |  |
| Br 30 | 5.75 | −71.265 | −68.637 | −2.628 |  |
| Br 31 | 5.96 | −71.568 | −68.768 | −2.800 |  |
| Tl 47 | 7.50 | −60.334 | −57.130 | −3.204 |  |
| Tl 48 | 7.58 | −60.281 | −57.287 | −2.994 |  |
| Br 32 | 7.83 | −70.818 | −68.130 | −2.688 |  |

The 17 inner atoms' mean shift is −2.994 eV, with a scatter of 0.092 about a slope that, if it went on, would drop 0.01 eV from the middle to a side.

So the crystal's valence top lies at 0.295 + (−2.994) = −2.699 eV on the slab's zero. The ionisation energy is 3.144 − (−2.699) = 5.843 eV, as the mean of 5.69 below and 6.00 above. The electron affinity is that less the gap, 5.843 − 1.576 = 4.267 eV.

At each point of the relaxation the driver returned the mean vacuum level and the held cores' mean potential, in eV.

| Point | Vacuum | Cores | Difference |
| --- | --- | --- | --- |
| 1 | 3.100 | −73.779 | 76.879 |
| 2 | 3.115 | −73.802 | 76.917 |
| 3 | 3.119 | −73.817 | 76.936 |
| 4 | 3.159 | −73.868 | 77.027 |
| 5 | 3.122 | −73.825 | 76.947 |
| 6 | 3.144 | −73.835 | 76.979 |
| 7 | 3.129 | −73.846 | 76.975 |
| 8 | 3.139 | −73.835 | 76.974 |

For both energies the error in eV is 0.092 for the inner cores' scatter, 0.014 for the field inside, 0.032 for the last step of the relaxation and 0.001 for the mesh, which combine as √(0.092² + 0.014² + 0.032² + 0.001²) = 0.098, with the mesh's taken from (010). The slab's highest filled level lies 0.01 eV above the crystal's valence top. Within the atoms' spheres it is 66% Br p and 32% Tl s, with 20% on the 25% of the atoms that lie within 2.5 Å of the outermost. The slab's lowest empty level lies 0.02 eV below the crystal's conduction bottom. Within the atoms' spheres it is 92% Fe d and 6% Br p, with under 1% on the 25% of the atoms that lie within 2.5 Å of the outermost.

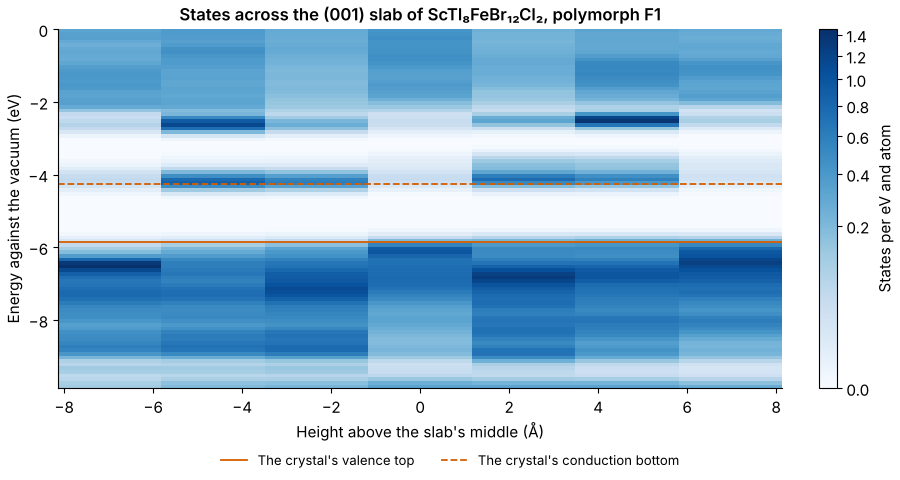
The density of states in slices across the (001) slab in r²SCAN+rVV10+U, counting only what lies within the atoms' spheres, with each atom shared between its two nearest slices. It comes from a 3×2×1 mesh with each level broadened by a Gaussian of 0.1 eV, so edges are blurred and a wide band can show false dips. The colour scale is stretched at its low end, so that faint states show.

These are the states per eV and atom near the edges, by slices of height in Å. Energies are in eV from the crystal's valence top.

| Energy | −8.1 to −5.8 | −5.8 to −3.5 | −3.5 to −1.2 | −1.2 to 1.2 | 1.2 to 3.5 | 3.5 to 5.8 | 5.8 to 8.1 |
| --- | --- | --- | --- | --- | --- | --- | --- |
| −2.39 | 0.380 | 0.456 | 0.527 | 0.263 | 0.711 | 0.596 | 0.502 |
| −2.19 | 0.415 | 0.464 | 0.475 | 0.322 | 0.682 | 0.668 | 0.609 |
| −1.99 | 0.478 | 0.502 | 0.548 | 0.306 | 0.585 | 0.549 | 0.466 |
| −1.79 | 0.538 | 0.505 | 0.609 | 0.356 | 0.714 | 0.562 | 0.474 |
| −1.59 | 0.719 | 0.691 | 0.866 | 0.500 | 0.732 | 0.607 | 0.587 |
| −1.39 | 0.784 | 0.740 | 1.079 | 0.624 | 0.835 | 0.694 | 0.734 |
| −1.19 | 0.677 | 0.624 | 1.035 | 0.742 | 1.011 | 0.779 | 0.752 |
| −0.99 | 0.731 | 0.594 | 0.921 | 0.783 | 1.301 | 0.983 | 0.918 |
| −0.79 | 1.154 | 0.634 | 0.807 | 0.748 | 1.065 | 0.937 | 1.037 |
| −0.59 | 1.318 | 0.595 | 0.653 | 0.712 | 0.691 | 0.695 | 1.249 |
| −0.39 | 0.376 | 0.375 | 0.448 | 0.809 | 0.494 | 0.469 | 1.023 |
| −0.19 | 0.112 | 0.206 | 0.324 | 0.924 | 0.499 | 0.503 | 0.807 |
| 0.01 | 0.016 | 0.031 | 0.053 | 0.198 | 0.222 | 0.255 | 0.247 |
| 0.21 | 0.000 | 0.001 | 0.001 | 0.006 | 0.012 | 0.015 | 0.012 |
| 0.41 | 0.000 | 0.000 | 0.000 | 0.000 | 0.000 | 0.000 | 0.000 |
| 0.61 | 0.000 | 0.000 | 0.000 | 0.000 | 0.000 | 0.000 | 0.000 |
| 0.81 | 0.000 | 0.000 | 0.000 | 0.000 | 0.000 | 0.000 | 0.000 |
| 1.01 | 0.000 | 0.000 | 0.000 | 0.000 | 0.000 | 0.000 | 0.000 |
| 1.21 | 0.000 | 0.001 | 0.000 | 0.000 | 0.000 | 0.000 | 0.000 |
| 1.41 | 0.005 | 0.122 | 0.084 | 0.002 | 0.030 | 0.023 | 0.000 |
| 1.61 | 0.043 | 0.855 | 0.601 | 0.029 | 0.531 | 0.410 | 0.013 |
| 1.81 | 0.044 | 0.473 | 0.357 | 0.040 | 0.600 | 0.460 | 0.028 |
| 2.01 | 0.006 | 0.054 | 0.044 | 0.011 | 0.190 | 0.155 | 0.013 |
| 2.21 | 0.000 | 0.002 | 0.002 | 0.006 | 0.127 | 0.108 | 0.009 |
| 2.41 | 0.000 | 0.000 | 0.000 | 0.001 | 0.018 | 0.016 | 0.001 |
| 2.61 | 0.000 | 0.000 | 0.000 | 0.000 | 0.000 | 0.000 | 0.000 |
| 2.81 | 0.000 | 0.001 | 0.000 | 0.000 | 0.000 | 0.000 | 0.000 |
| 3.01 | 0.014 | 0.199 | 0.045 | 0.005 | 0.003 | 0.013 | 0.001 |
| 3.21 | 0.076 | 1.152 | 0.261 | 0.036 | 0.153 | 0.682 | 0.050 |
| 3.41 | 0.034 | 0.523 | 0.119 | 0.033 | 0.267 | 1.194 | 0.085 |
| 3.61 | 0.148 | 0.190 | 0.084 | 0.078 | 0.042 | 0.100 | 0.024 |
| 3.81 | 0.345 | 0.314 | 0.142 | 0.177 | 0.097 | 0.147 | 0.186 |
| 4.01 | 0.323 | 0.304 | 0.170 | 0.318 | 0.148 | 0.272 | 0.365 |

### The hybrid's correction

A semilocal functional usually puts a crystal's filled levels too high and its gap too narrow. The effect of the hybrid HSE06 is found on a thin slab of 48 atoms cut on (010) and relaxed in PET-OMat, and on the crystal. Each is run in both functionals at one geometry, cutoff (500 eV) and mesh, so that those errors cancel. The slab gives the move of the valence top against the vacuum, and the crystal the change of the gap. The hybrid has no U.

The thin slab in r²SCAN+rVV10+U, with its cycles, its levels at the two edges and its planar average:

```
       N       E                     dE             d eps       ncg     rms          rms(c)
DAV:   1    -0.128699583289E+04   -0.12870E+04   -0.85813E+00  1680   0.176E+01    0.392E+00
DAV:   2    -0.128696573756E+04    0.30095E-01   -0.14004E+00  2130   0.956E+00    0.225E+00
DAV:   3    -0.128692213406E+04    0.43603E-01   -0.14971E-01  2280   0.213E+00    0.161E+00
DAV:   4    -0.128688650287E+04    0.35631E-01   -0.10470E-01  2040   0.234E+00    0.821E-01
DAV:   5    -0.128688227501E+04    0.42279E-02   -0.72793E-02  2205   0.975E-01    0.390E-01
DAV:   6    -0.128688169226E+04    0.58274E-03   -0.13098E-02  2070   0.728E-01    0.246E-01
DAV:   7    -0.128687893238E+04    0.27599E-02   -0.36584E-03  2070   0.418E-01    0.142E-01
DAV:   8    -0.128687909472E+04   -0.16235E-03   -0.20611E-03  2130   0.200E-01    0.822E-02
DAV:   9    -0.128687995332E+04   -0.85859E-03   -0.95471E-04  1995   0.155E-01    0.427E-02
DAV:  10    -0.128688113777E+04   -0.11845E-02   -0.65473E-04  1725   0.117E-01    0.322E-02
DAV:  11    -0.128688259795E+04   -0.14602E-02   -0.10042E-03  1755   0.107E-01    0.240E-02
DAV:  12    -0.128688362999E+04   -0.10320E-02   -0.53602E-04  1755   0.748E-02    0.171E-02
DAV:  13    -0.128688427956E+04   -0.64957E-03   -0.24904E-04  1620   0.512E-02    0.132E-02
DAV:  14    -0.128688485229E+04   -0.57273E-03   -0.32307E-04  1470   0.542E-02    0.819E-03
DAV:  15    -0.128688505020E+04   -0.19792E-03   -0.15539E-04  1470   0.393E-02    0.716E-03
DAV:  16    -0.128688518292E+04   -0.13272E-03   -0.74155E-05  1395   0.329E-02    0.525E-03
DAV:  17    -0.128688525180E+04   -0.68874E-04   -0.88833E-05  1335   0.305E-02    0.357E-03
DAV:  18    -0.128688527174E+04   -0.19938E-04   -0.12157E-05   975   0.248E-02    0.299E-03
DAV:  19    -0.128688528809E+04   -0.16350E-04   -0.38875E-05  1260   0.275E-02    0.230E-03
DAV:  20    -0.128688530656E+04   -0.18477E-04   -0.64523E-06   960   0.207E-02    0.190E-03
DAV:  21    -0.128688534733E+04   -0.40763E-04   -0.65768E-06   930   0.205E-02    0.160E-03
DAV:  22    -0.128688539465E+04   -0.47319E-04   -0.64612E-06   900   0.217E-02    0.133E-03
DAV:  23    -0.128688544741E+04   -0.52763E-04   -0.85684E-06   915   0.210E-02    0.982E-04
DAV:  24    -0.128688546783E+04   -0.20421E-04   -0.61253E-06   915   0.221E-02    0.812E-04
DAV:  25    -0.128688547963E+04   -0.11798E-04   -0.46713E-06   915   0.177E-02
   1 F= -.12868855E+04 E0= -.12868855E+04  d E =-.581365E-41  mag=    10.0000

 spin component 1
 k-point     1 :       0.0000    0.0000    0.0000
  band No.  band energies     occupation 
    248      -3.0439      1.00000
    249      -2.9570      1.00000
    250      -2.8711      1.00000
    251       0.4588      0.00000
    252       0.4740      0.00000
    253       0.4781      0.00000

 spin component 2
 k-point     1 :       0.0000    0.0000    0.0000
  band No.  band energies     occupation 
    238      -3.0405      1.00000
    239      -2.9570      1.00000
    240      -2.8783      1.00000
    241      -1.2695      0.00000
    242      -1.2378      0.00000
    243      -1.2112      0.00000

−12.96 3.192; −12.46 3.192; −11.96 3.192; −11.46 3.192; −10.96 3.192; −10.46 3.192; −9.96 3.192; −9.46 3.192; −8.96 3.191; −8.46 3.188; −7.96 3.172; −7.46 3.095; −6.96 2.737; −6.46 1.373; −5.96 −1.749; −5.46 −4.150; −4.96 −4.664; −4.46 −3.329; −3.96 −3.730; −3.46 −4.107; −2.96 −3.745; −2.46 −3.916; −1.96 −3.095; −1.46 −2.502; −0.96 −2.757; −0.46 −2.201; 0.04 −2.437; 0.54 −2.053; 1.04 −2.573; 1.54 −2.918; 2.04 −2.990; 2.54 −3.431; 3.04 −3.305; 3.54 −4.026; 4.04 −3.254; 4.54 −3.411; 5.04 −4.639; 5.54 −4.390; 6.04 −1.916; 6.54 1.024; 7.04 2.310; 7.54 2.672; 8.04 2.750; 8.54 2.767; 9.04 2.771; 9.54 2.772; 10.04 2.772; 10.54 2.772; 11.04 2.772; 11.54 2.771; 12.04 2.771; 12.54 2.771; 13.04 2.771
```

The crystal in r²SCAN+rVV10+U:

```
       N       E                     dE             d eps       ncg     rms          rms(c)
DAV:   1    -0.128836863073E+04   -0.12884E+04   -0.83263E+00  3315   0.176E+01    0.439E+00
DAV:   2    -0.128828094097E+04    0.87690E-01   -0.13301E+00  4575   0.117E+01    0.216E+00
DAV:   3    -0.128825199500E+04    0.28946E-01   -0.15628E-01  4080   0.241E+00    0.160E+00
DAV:   4    -0.128823857622E+04    0.13419E-01   -0.80220E-02  4095   0.276E+00    0.879E-01
DAV:   5    -0.128824046284E+04   -0.18866E-02   -0.35645E-02  4455   0.940E-01    0.384E-01
DAV:   6    -0.128824086146E+04   -0.39861E-03   -0.69397E-03  4035   0.519E-01    0.233E-01
DAV:   7    -0.128824111892E+04   -0.25747E-03   -0.14415E-03  4350   0.326E-01    0.108E-01
DAV:   8    -0.128824096465E+04    0.15427E-03   -0.54626E-04  4230   0.160E-01    0.581E-02
DAV:   9    -0.128824087425E+04    0.90397E-04   -0.26548E-04  3795   0.109E-01    0.254E-02
DAV:  10    -0.128824086599E+04    0.82633E-05   -0.48673E-05  2280   0.573E-02
   1 F= -.12882409E+04 E0= -.12882409E+04  d E =-.188142E-15  mag=    10.0000

 spin component 2
 k-point     1 :       0.0000    0.0000    0.0000
  band No.  band energies     occupation 
    238       0.0603      1.00000
    239       0.1705      1.00000
    240       0.2962      1.00000
    241       1.8773      0.00000
    242       1.8850      0.00000
    243       1.9101      0.00000
```

The thin slab in HSE06, with its cycles, its levels at the two edges and its planar average:

```
       N       E                     dE             d eps       ncg     rms          rms(c)
DAV:   1    -0.204895920498E+03   -0.20490E+03   -0.98000E+00  1920   0.331E+01    0.711E+00
DAV:   2    -0.204657816421E+03    0.23810E+00   -0.33053E+00  2220   0.167E+01    0.406E+00
DAV:   3    -0.204599326816E+03    0.58490E-01   -0.12565E+00  1920   0.106E+01    0.306E+00
DAV:   4    -0.204578668020E+03    0.20659E-01   -0.48356E-01  2070   0.850E+00    0.209E+00
DAV:   5    -0.204574435651E+03    0.42324E-02   -0.10894E-01  2010   0.229E+00    0.881E-01
DAV:   6    -0.204575601968E+03   -0.11663E-02   -0.10316E-01  2040   0.437E+00    0.125E+00
DAV:   7    -0.204564353970E+03    0.11248E-01   -0.42684E-02  1860   0.234E+00    0.277E-01
DAV:   8    -0.204566234997E+03   -0.18810E-02   -0.75718E-03  2010   0.462E-01    0.131E-01
DAV:   9    -0.204566448996E+03   -0.21400E-03   -0.80628E-04  2250   0.235E-01    0.759E-02
DAV:  10    -0.204566495805E+03   -0.46809E-04   -0.35352E-04  1860   0.104E-01    0.708E-02
DAV:  11    -0.204566457155E+03    0.38650E-04   -0.18075E-04  1830   0.142E-01    0.243E-02
DAV:  12    -0.204566480163E+03   -0.23008E-04   -0.42603E-05  1620   0.489E-02    0.109E-02
DAV:  13    -0.204566501796E+03   -0.21633E-04   -0.13570E-05  1260   0.290E-02    0.184E-02
DAV:  14    -0.204566505700E+03   -0.39039E-05   -0.11563E-05  1170   0.403E-02
   1 F= -.20456651E+03 E0= -.20456651E+03  d E =-.155644E-39  mag=    10.0000

 spin component 1
 k-point     1 :       0.0000    0.0000    0.0000
  band No.  band energies     occupation 
    248      -3.3655      1.00000
    249      -3.2619      1.00000
    250      -3.1575      1.00000
    251       1.0161      0.00000
    252       1.0488      0.00000
    253       1.0603      0.00000

 spin component 2
 k-point     1 :       0.0000    0.0000    0.0000
  band No.  band energies     occupation 
    238      -3.3592      1.00000
    239      -3.2493      1.00000
    240      -3.1580      1.00000
    241      -1.0484      0.00000
    242      -1.0179      0.00000
    243      -0.9864      0.00000

−12.96 3.195; −12.46 3.195; −11.96 3.195; −11.46 3.195; −10.96 3.194; −10.46 3.194; −9.96 3.194; −9.46 3.194; −8.96 3.193; −8.46 3.189; −7.96 3.172; −7.46 3.094; −6.96 2.733; −6.46 1.382; −5.96 −1.723; −5.46 −4.111; −4.96 −4.625; −4.46 −3.301; −3.96 −3.720; −3.46 −4.105; −2.96 −3.745; −2.46 −3.906; −1.96 −3.084; −1.46 −2.492; −0.96 −2.748; −0.46 −2.199; 0.04 −2.439; 0.54 −2.046; 1.04 −2.564; 1.54 −2.909; 2.04 −2.983; 2.54 −3.414; 3.04 −3.288; 3.54 −4.001; 4.04 −3.231; 4.54 −3.389; 5.04 −4.620; 5.54 −4.374; 6.04 −1.915; 6.54 0.998; 7.04 2.275; 7.54 2.641; 8.04 2.722; 8.54 2.741; 9.04 2.746; 9.54 2.748; 10.04 2.748; 10.54 2.749; 11.04 2.749; 11.54 2.750; 12.04 2.750; 12.54 2.750; 13.04 2.750
```

The crystal in HSE06:

```
       N       E                     dE             d eps       ncg     rms          rms(c)
DAV:   1    -0.202836509965E+03   -0.20284E+03   -0.10012E+01  3750   0.346E+01    0.732E+00
DAV:   2    -0.202567737334E+03    0.26877E+00   -0.31399E+00  4260   0.187E+01    0.408E+00
DAV:   3    -0.202538095368E+03    0.29642E-01   -0.13558E+00  3900   0.110E+01    0.314E+00
DAV:   4    -0.202501785685E+03    0.36310E-01   -0.42741E-01  3960   0.852E+00    0.212E+00
DAV:   5    -0.202494860708E+03    0.69250E-02   -0.11984E-01  4020   0.246E+00    0.769E-01
DAV:   6    -0.202502707307E+03   -0.78466E-02   -0.59260E-02  4050   0.336E+00    0.124E+00
DAV:   7    -0.202489905229E+03    0.12802E-01   -0.44147E-02  3810   0.258E+00    0.200E-01
DAV:   8    -0.202492306058E+03   -0.24008E-02   -0.56802E-03  4020   0.338E-01    0.108E-01
DAV:   9    -0.202492296334E+03    0.97244E-05   -0.62059E-04  4020   0.172E-01    0.871E-02
DAV:  10    -0.202492190904E+03    0.10543E-03   -0.41354E-04  3660   0.191E-01    0.555E-02
DAV:  11    -0.202492194816E+03   -0.39120E-05   -0.93887E-05  3660   0.730E-02    0.227E-02
DAV:  12    -0.202492205043E+03   -0.10227E-04   -0.46743E-05  3180   0.766E-02    0.209E-02
DAV:  13    -0.202492210221E+03   -0.51776E-05   -0.17997E-05  3030   0.253E-02    0.256E-02
DAV:  14    -0.202492199357E+03    0.10864E-04   -0.11894E-05  2310   0.450E-02    0.105E-02
DAV:  15    -0.202492199753E+03   -0.39572E-06   -0.20412E-05  2790   0.394E-02
   1 F= -.20249220E+03 E0= -.20249220E+03  d E =-.883264E-92  mag=    10.0000

 spin component 2
 k-point     1 :       0.0000    0.0000    0.0000
  band No.  band energies     occupation 
    238      -0.2085      1.00000
    239      -0.0936      1.00000
    240       0.0496      1.00000
    241       2.0986      0.00000
    242       2.1072      0.00000
    243       2.1379      0.00000
```

| eV | r²SCAN+rVV10+U | HSE06 |
| --- | --- | --- |
| Slab (1×1×1): vacuum level | 2.982 | 2.973 |
| Slab: highest filled level | −2.871 | −3.158 |
| Slab: their difference | 5.853 | 6.131 |
| Crystal (2×1×1): highest filled level | 0.296 | 0.050 |
| Crystal: lowest empty level | 1.877 | 2.099 |
| Crystal: gap on that mesh | 1.581 | 2.049 |

HSE06 changes the ionisation energy by 6.131 − 5.853 = +0.278 eV, and the gap by +0.468 eV, to 2.04. The electron affinity therefore changes by −0.190 eV. These changes are applied to every face, which assumes that the thin slab's levels respond as the crystal's do. As a test, the thin slab's own gap goes from 1.601 to 2.110 eV, a change that differs from the crystal's by 0.041 eV. That is taken as the error of the shift, though it tests the gap and not the valence top alone.

### The alignment

| Face | Ionisation energy, r²SCAN+rVV10+U (eV) | Electron affinity (eV) | Ionisation energy, shifted by HSE06 (eV) | Electron affinity (eV) |
| --- | --- | --- | --- | --- |
| (010) | 5.75 | 4.17 | 6.03 | 3.98 |
| (001) | 5.84 | 4.27 | 6.12 | 4.08 |

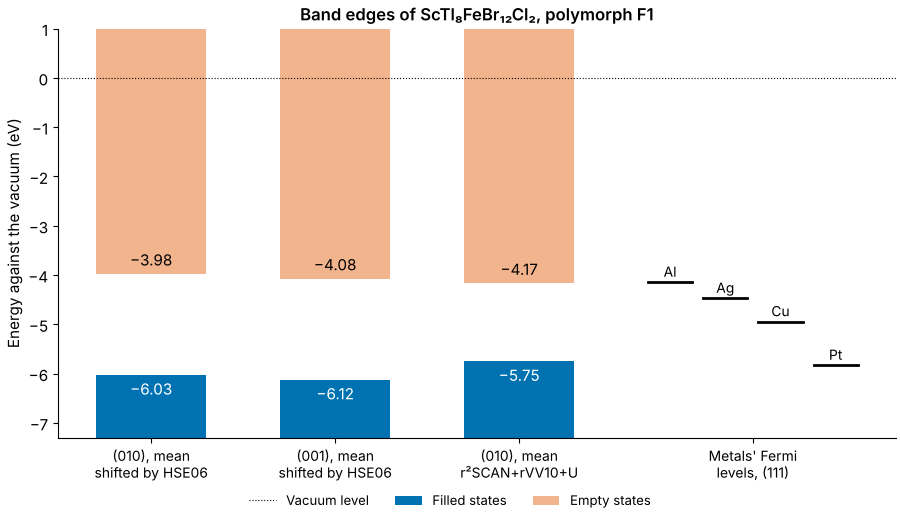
The band edges against the vacuum, face by face, beside the Fermi levels of metals as calculated in r²SCAN+rVV10. A mean is that of a slab's two unlike sides.

In r²SCAN+rVV10+U the (010) slab has no state as much as 0.15 eV inside the crystal's gap, on its k-mesh.

By the Schottky–Mott rule a metal of work function Φ has a barrier of Φ less the affinity for electrons, and of the ionisation energy less Φ for holes. A negative barrier means that carriers spill in. Real interfaces have states of their own, which draw the barriers toward a common value. The metals' work functions come from (111) slabs, calculated in r²SCAN+rVV10 by the same method. For each, the Fermi level and the planar average were:

```
Al, 9 layers, 20×20×1 mesh

 E-fermi :   4.0038     XC(G=0):  -7.6679     alpha+bet : -9.9940

−14.64 8.146; −13.14 8.146; −11.64 8.032; −10.14 3.371; −8.64 −3.695; −7.14 −11.490; −5.64 3.044; −4.14 −6.661; −2.64 −9.401; −1.14 3.188; 0.36 −9.142; 1.86 −6.858; 3.36 3.047; 4.86 −11.383; 6.36 −4.547; 7.86 2.814; 9.36 −13.411; 10.86 7.278; 12.36 8.130; 13.86 8.147; 15.36 8.145
```

So Al has 8.146 − (4.004) = 4.14 eV.

```
Ag, 9 layers, 20×20×1 mesh

 E-fermi :   3.0705     XC(G=0):  -8.9833     alpha+bet : -6.3007

−15.12 7.538; −13.62 7.537; −12.12 7.489; −10.62 5.384; −9.12 −10.134; −7.62 −4.396; −6.12 2.654; −4.62 −13.264; −3.12 0.235; −1.62 −0.237; −0.12 −13.071; 1.38 2.918; 2.88 −5.026; 4.38 −9.917; 5.88 3.656; 7.38 −9.875; 8.88 −4.741; 10.38 3.585; 11.88 7.450; 13.38 7.536; 14.88 7.538
```

So Ag has 7.538 − (3.070) = 4.47 eV.

```
Cu, 10 layers, 22×22×1 mesh

 E-fermi :   1.7365     XC(G=0):  -9.4817     alpha+bet : -7.3724

−14.81 6.679; −13.31 6.674; −11.81 6.627; −10.31 4.255; −8.81 −5.879; −7.31 −8.695; −5.81 −1.137; −4.31 0.255; −2.81 −7.567; −1.31 −7.301; 0.19 0.661; 1.69 −1.623; 3.19 −9.003; 4.69 −5.147; 6.19 1.355; 7.69 −3.765; 9.19 −9.046; 10.69 5.743; 12.19 6.656; 13.69 6.675; 15.19 6.680
```

So Cu has 6.679 − (1.736) = 4.94 eV.

```
Pt, 9 layers, 20×20×1 mesh

 E-fermi :   4.3449     XC(G=0): -10.1580     alpha+bet : -9.2344

−14.69 10.172; −13.19 10.170; −11.69 10.127; −10.19 6.765; −8.69 −10.223; −7.19 −10.721; −5.69 3.965; −4.19 −12.144; −2.69 −10.215; −1.19 3.995; 0.31 −12.902; 1.81 −9.117; 3.31 3.831; 4.81 −13.684; 6.31 −8.427; 7.81 4.113; 9.31 −14.334; 10.81 9.616; 12.31 10.164; 13.81 10.171; 15.31 10.172
```

So Pt has 10.172 − (4.345) = 5.83 eV.

The barriers are those on (010), as the mean of its two sides, in the HSE06-shifted levels, whose ionisation energy is 6.03 eV and affinity 3.98 eV. Another face's differ as its edges do.

| Metal | Φ on (111) (eV) | Barrier for electrons (eV) | Barrier for holes (eV) |
| --- | --- | --- | --- |
| Al | 4.14 | 0.16 | 1.88 |
| Ag | 4.47 | 0.49 | 1.56 |
| Cu | 4.94 | 0.96 | 1.08 |
| Pt | 5.83 | 1.85 | 0.20 |

### Other orderings of this polymorph

#### F1-833

It stands for 26% of the weight at 300 K. For its crystal VASP printed:

```
 average (electrostatic) potential at core
       1-152.0648       2-152.1249       3-152.2310       4-152.2108       5-107.4565
       6-107.4284       7 -97.9301       8 -97.9615       9 -68.7588      10 -68.6385
      11 -68.7633      12 -68.6397      13 -68.6739      14 -68.6230      15 -68.7076
      16 -68.6852      17 -68.7233      18 -68.6630      19 -68.6740      20 -68.6304
      21 -68.7601      22 -68.7340      23 -68.8933      24 -68.6542      25 -68.7576
      26 -68.8955      27 -68.6156      28 -68.7754      29 -68.2243      30 -68.1402
      31 -68.2123      32 -68.1300      33 -57.0129      34 -57.0991      35 -57.0154
      36 -56.9106      37 -56.9413      38 -57.1197      39 -57.0441      40 -56.9602
      41 -57.2163      42 -57.2776      43 -57.2498      44 -57.2573      45 -57.2000
      46 -57.1221      47 -57.2188      48 -57.1230

 spin component 2
 k-point     1 :       0.0000    0.0000    0.0000
  band No.  band energies     occupation 
    238       0.0332      1.00000
    239       0.1542      1.00000
    240       0.2878      1.00000
    241       1.8151      0.00000
    242       1.8580      0.00000
    243       1.8785      0.00000

 spin component 2
 k-point     5 :       0.0000    0.0000    0.5000
  band No.  band energies     occupation 
    238       0.0404      1.00000
    239       0.1495      1.00000
    240       0.2521      1.00000
    241       1.8140      0.00000
    242       1.8560      0.00000
    243       1.8794      0.00000
```

On this mesh its valence top is 0.288 eV, and its gap is 1.526 eV.

##### The (010) face of F1-833

The slab has 48 atoms in 1 repeat of the crystal, and as cut is 12.0 Å thick. No thicker one was run in DFT.

This is VASP's electrostatic energy of an electron, averaged over planes, on the slab's own zero. Each pair is a height above the slab's middle in Å and the energy in eV.

```
−12.95 3.001; −12.45 3.001; −11.95 3.001; −11.45 3.001; −10.95 3.001; −10.45 3.002; −9.95 3.002; −9.45 3.002; −8.95 3.001; −8.45 2.998; −7.95 2.985; −7.45 2.920; −6.95 2.619; −6.45 1.333; −5.95 −1.790; −5.45 −4.090; −4.95 −4.918; −4.45 −3.514; −3.95 −3.977; −3.45 −4.212; −2.95 −3.442; −2.45 −3.820; −1.95 −3.539; −1.45 −2.570; −0.95 −2.714; −0.45 −2.170; 0.05 −2.443; 0.55 −2.082; 1.05 −2.497; 1.55 −2.977; 2.05 −3.361; 2.55 −3.672; 3.05 −3.737; 3.55 −4.294; 4.05 −3.739; 4.55 −3.315; 5.05 −4.930; 5.55 −4.049; 6.05 −1.200; 6.55 1.793; 7.05 2.750; 7.55 2.964; 8.05 3.010; 8.55 3.019; 9.05 3.021; 9.55 3.022; 10.05 3.022; 10.55 3.022; 11.05 3.022; 11.55 3.021; 12.05 3.021; 12.55 3.021; 13.05 3.021
```

The vacuum level, read 1.5 Å from the cell's edge, is 3.001 eV below the slab and 3.021 above it. It changes by 0.000 eV over the next 0.7 Å inward.

VASP printed the potential at each atom's core, and the levels at the k-points of the slab's highest filled one and its lowest empty one:

```
 average (electrostatic) potential at core
       1-155.1817       2-155.2870       3-155.1118       4-155.3809       5-110.4775
       6-110.5157       7-101.0349       8-101.0726       9 -71.4423      10 -71.6638
      11 -71.8670      12 -71.1523      13 -71.8738      14 -71.8400      15 -71.7208
      16 -71.7782      17 -71.6348      18 -71.6279      19 -71.2002      20 -71.1800
      21 -71.6923      22 -71.6316      23 -71.6743      24 -71.7822      25 -71.7452
      26 -71.7911      27 -71.8376      28 -71.1348      29 -71.8928      30 -71.7201
      31 -71.6297      32 -71.5018      33 -60.6929      34 -60.3265      35 -60.3433
      36 -60.1641      37 -60.1629      38 -60.2294      39 -60.1757      40 -60.0855
      41 -60.1297      42 -60.1670      43 -60.1664      44 -60.1987      45 -60.1806
      46 -60.2907      47 -60.3569      48 -60.6876

 spin component 1
 k-point     1 :       0.0000    0.0000    0.0000
  band No.  band energies     occupation 
    248      -3.0175      1.00000
    249      -2.9215      1.00000
    250      -2.8516      1.00000
    251       0.3962      0.00000
    252       0.4312      0.00000
    253       0.4464      0.00000

 spin component 2
 k-point     1 :       0.0000    0.0000    0.0000
  band No.  band energies     occupation 
    238      -3.0127      1.00000
    239      -2.9117      1.00000
    240      -2.8644      1.00000
    241      -1.2286      0.00000
    242      -1.2013      0.00000
    243      -1.1960      0.00000
```

The potential at each atom's core, in eV, is compared with that at the same site of the crystal. The atoms marked as inner give the shift between the two zeros, and the others show how far the face's influence reaches.

| Atom | Height (Å) | In the slab | In the crystal | Shift | Inner |
| --- | --- | --- | --- | --- | --- |
| Tl 33 | −5.74 | −60.693 | −57.278 | −3.415 |  |
| Br 9 | −5.59 | −71.442 | −68.630 | −2.812 |  |
| Br 10 | −5.53 | −71.664 | −68.723 | −2.941 |  |
| Tl 35 | −5.47 | −60.343 | −56.941 | −3.402 |  |
| Tl 34 | −5.45 | −60.327 | −56.960 | −3.366 |  |
| Br 11 | −4.95 | −71.867 | −68.895 | −2.972 |  |
| Cl 1 | −4.85 | −155.182 | −152.211 | −2.971 |  |
| Br 12 | −4.67 | −71.152 | −68.140 | −3.012 |  |
| Cl 2 | −3.92 | −155.287 | −152.125 | −3.162 |  |
| Br 13 | −3.87 | −71.874 | −68.760 | −3.114 |  |
| Tl 36 | −3.66 | −60.164 | −57.123 | −3.041 |  |
| Fe 7 | −3.50 | −101.035 | −97.930 | −3.105 |  |
| Sc 5 | −3.46 | −110.478 | −107.428 | −3.049 |  |
| Tl 37 | −2.74 | −60.163 | −57.200 | −2.963 |  |
| Br 14 | −2.72 | −71.840 | −68.759 | −3.081 |  |
| Br 15 | −2.64 | −71.721 | −68.616 | −3.105 |  |
| Cl 3 | −2.14 | −155.112 | −152.065 | −3.047 | yes |
| Br 16 | −2.13 | −71.778 | −68.763 | −3.015 | yes |
| Tl 38 | −1.44 | −60.229 | −57.250 | −2.980 | yes |
| Br 17 | −1.33 | −71.635 | −68.708 | −2.927 | yes |
| Br 18 | −1.32 | −71.628 | −68.623 | −3.005 | yes |
| Tl 39 | −0.65 | −60.176 | −57.099 | −3.077 | yes |
| Tl 40 | −0.57 | −60.086 | −57.015 | −3.070 | yes |
| Br 19 | −0.37 | −71.200 | −68.224 | −2.976 | yes |
| Br 20 | 0.25 | −71.180 | −68.212 | −2.968 | yes |
| Tl 41 | 0.52 | −60.130 | −57.044 | −3.086 | yes |
| Tl 42 | 0.56 | −60.167 | −57.120 | −3.047 | yes |
| Br 21 | 1.24 | −71.692 | −68.674 | −3.018 | yes |
| Br 22 | 1.34 | −71.632 | −68.663 | −2.969 | yes |
| Tl 43 | 1.39 | −60.166 | −57.216 | −2.950 | yes |
| Br 23 | 2.06 | −71.674 | −68.638 | −3.036 | yes |
| Br 24 | 2.11 | −71.782 | −68.758 | −3.025 | yes |
| Br 25 | 2.63 | −71.745 | −68.640 | −3.105 |  |
| Tl 44 | 2.65 | −60.199 | −57.219 | −2.980 |  |
| Br 26 | 2.67 | −71.791 | −68.734 | −3.057 |  |
| Sc 6 | 3.43 | −110.516 | −107.457 | −3.059 |  |
| Fe 8 | 3.50 | −101.073 | −97.962 | −3.111 |  |
| Tl 45 | 3.64 | −60.181 | −57.122 | −3.058 |  |
| Br 27 | 3.79 | −71.838 | −68.654 | −3.183 |  |
| Cl 4 | 3.90 | −155.381 | −152.231 | −3.150 |  |
| Br 28 | 4.64 | −71.135 | −68.130 | −3.005 |  |
| Br 29 | 4.93 | −71.893 | −68.893 | −2.999 |  |
| Br 30 | 4.96 | −71.720 | −68.775 | −2.945 |  |
| Tl 46 | 5.41 | −60.291 | −56.911 | −3.380 |  |
| Tl 47 | 5.45 | −60.357 | −57.013 | −3.344 |  |
| Br 31 | 5.53 | −71.630 | −68.685 | −2.945 |  |
| Br 32 | 5.56 | −71.502 | −68.674 | −2.828 |  |
| Tl 48 | 5.71 | −60.688 | −57.257 | −3.430 |  |

The 16 inner atoms' mean shift is −3.012 eV, with a scatter of 0.046 about a slope that, if it went on, would drop 0.00 eV from the middle to a side.

So the crystal's valence top lies at 0.288 + (−3.012) = −2.724 eV on the slab's zero. The ionisation energy is 3.011 − (−2.724) = 5.735 eV, as the mean of 5.72 below and 5.75 above. The electron affinity is that less the gap, 5.735 − 1.526 = 4.209 eV.

At each point of the relaxation the driver returned the mean vacuum level and the held cores' mean potential, in eV.

| Point | Vacuum | Cores | Difference |
| --- | --- | --- | --- |
| 1 | 2.977 | −72.514 | 75.491 |
| 2 | 3.011 | −72.517 | 75.528 |
| 3 | 3.020 | −72.539 | 75.559 |
| 4 | 3.070 | −72.627 | 75.697 |
| 5 | 3.029 | −72.517 | 75.546 |
| 6 | 3.055 | −72.615 | 75.670 |
| 7 | 3.029 | −72.541 | 75.570 |
| 8 | 3.064 | −72.608 | 75.672 |

For both energies the error in eV is 0.046 for the inner cores' scatter, 0.003 for the field inside and 0.037 for the last step of the relaxation, which combine as √(0.046² + 0.003² + 0.037²) = 0.059. The slab's highest filled level lies 0.13 eV below the crystal's valence top. Within the atoms' spheres it is 69% Br p and 27% Tl s, with 19% on the 54% of the atoms that lie within 2.5 Å of the outermost. The slab's lowest empty level lies 0.03 eV below the crystal's conduction bottom. Within the atoms' spheres it is 94% Fe d and 4% Br p, with 97% on the 54% of the atoms that lie within 2.5 Å of the outermost.

These are the states per eV and atom near the edges, by slices of height in Å. Energies are in eV from the crystal's valence top.

| Energy | −5.7 to −3.4 | −3.4 to −1.1 | −1.1 to 1.1 | 1.1 to 3.4 | 3.4 to 5.7 |
| --- | --- | --- | --- | --- | --- |
| −2.33 | 0.545 | 0.559 | 0.429 | 0.742 | 0.700 |
| −2.13 | 0.501 | 0.555 | 0.389 | 0.607 | 0.609 |
| −1.93 | 0.442 | 0.473 | 0.357 | 0.467 | 0.502 |
| −1.73 | 0.517 | 0.547 | 0.410 | 0.466 | 0.500 |
| −1.53 | 0.639 | 0.714 | 0.700 | 0.782 | 0.765 |
| −1.33 | 0.824 | 0.857 | 0.949 | 0.925 | 0.924 |
| −1.13 | 1.055 | 0.917 | 0.866 | 0.962 | 0.957 |
| −0.93 | 0.934 | 0.894 | 0.801 | 0.992 | 0.999 |
| −0.73 | 0.848 | 0.860 | 0.844 | 0.920 | 0.919 |
| −0.53 | 0.636 | 0.521 | 0.677 | 0.624 | 0.711 |
| −0.33 | 0.311 | 0.415 | 0.982 | 0.470 | 0.346 |
| −0.13 | 0.126 | 0.244 | 0.671 | 0.263 | 0.145 |
| 0.07 | 0.006 | 0.017 | 0.047 | 0.015 | 0.006 |
| 0.27 | 0.000 | 0.000 | 0.000 | 0.000 | 0.000 |
| 0.47 | 0.000 | 0.000 | 0.000 | 0.000 | 0.000 |
| 0.67 | 0.000 | 0.000 | 0.000 | 0.000 | 0.000 |
| 0.87 | 0.000 | 0.000 | 0.000 | 0.000 | 0.000 |
| 1.07 | 0.000 | 0.000 | 0.000 | 0.000 | 0.000 |
| 1.27 | 0.007 | 0.009 | 0.000 | 0.011 | 0.009 |
| 1.47 | 0.312 | 0.364 | 0.018 | 0.382 | 0.330 |
| 1.67 | 0.533 | 0.626 | 0.050 | 0.560 | 0.480 |
| 1.87 | 0.105 | 0.126 | 0.015 | 0.170 | 0.136 |
| 2.07 | 0.003 | 0.003 | 0.000 | 0.010 | 0.008 |
| 2.27 | 0.000 | 0.000 | 0.000 | 0.000 | 0.000 |
| 2.47 | 0.000 | 0.000 | 0.000 | 0.000 | 0.000 |
| 2.67 | 0.000 | 0.000 | 0.000 | 0.000 | 0.000 |
| 2.87 | 0.001 | 0.001 | 0.001 | 0.016 | 0.013 |
| 3.07 | 0.118 | 0.148 | 0.031 | 0.598 | 0.464 |
| 3.27 | 0.664 | 0.826 | 0.053 | 0.513 | 0.394 |
| 3.47 | 0.113 | 0.145 | 0.027 | 0.030 | 0.019 |
| 3.67 | 0.065 | 0.091 | 0.144 | 0.112 | 0.077 |
| 3.87 | 0.226 | 0.157 | 0.198 | 0.198 | 0.265 |

#### F1-1

It stands for 21% of the weight at 300 K. For its crystal VASP printed:

```
 average (electrostatic) potential at core
       1-152.1010       2-152.1162       3-152.1162       4-152.1010       5-107.4418
       6-107.4418       7 -97.9209       8 -97.9209       9 -68.6345      10 -68.6987
      11 -68.6517      12 -68.7331      13 -68.6345      14 -68.6987      15 -68.6517
      16 -68.7331      17 -68.5931      18 -68.7675      19 -68.8720      20 -68.5931
      21 -68.7360      22 -68.7695      23 -68.7360      24 -68.7242      25 -68.7695
      26 -68.7675      27 -68.7242      28 -68.8720      29 -68.2108      30 -68.1599
      31 -68.2108      32 -68.1599      33 -56.9523      34 -57.0898      35 -57.0408
      36 -56.9286      37 -56.9523      38 -57.0898      39 -57.0408      40 -56.9286
      41 -57.2373      42 -57.2528      43 -57.2373      44 -57.2528      45 -57.1393
      46 -57.1060      47 -57.1393      48 -57.1060

 spin component 1
 k-point     4 :       0.3333    0.5000    0.0000
  band No.  band energies     occupation 
    243       0.1320      1.00000
    244       0.1495      1.00000
    245       0.2524      1.00000
    246       1.8971      0.00000
    247       1.9276      0.00000
    248       1.9538      0.00000

 spin component 1
 k-point     1 :       0.0000    0.0000    0.0000
  band No.  band energies     occupation 
    243       0.0482      1.00000
    244       0.2144      1.00000
    245       0.2432      1.00000
    246       1.8772      0.00000
    247       1.8886      0.00000
    248       1.9260      0.00000
```

On this mesh its valence top is 0.252 eV, and its gap is 1.625 eV.

##### The (001) face of F1-1

The slab has 48 atoms in 1 repeat of the crystal, and as cut is 12.1 Å thick. No thicker one was run in DFT.

This is VASP's electrostatic energy of an electron, averaged over planes, on the slab's own zero. Each pair is a height above the slab's middle in Å and the energy in eV.

```
−12.98 3.005; −12.48 3.005; −11.98 3.005; −11.48 3.006; −10.98 3.006; −10.48 3.006; −9.98 3.006; −9.48 3.006; −8.98 3.006; −8.48 3.003; −7.98 2.991; −7.48 2.934; −6.98 2.668; −6.48 1.546; −5.98 −1.530; −5.48 −4.290; −4.98 −4.736; −4.48 −3.483; −3.98 −3.492; −3.48 −4.298; −2.98 −3.916; −2.48 −4.028; −1.98 −3.365; −1.48 −2.621; −0.98 −2.714; −0.48 −2.133; 0.02 −2.392; 0.52 −2.173; 1.02 −2.689; 1.52 −2.675; 2.02 −3.405; 2.52 −4.018; 3.02 −3.933; 3.52 −4.247; 4.02 −3.454; 4.52 −3.518; 5.02 −4.825; 5.52 −4.126; 6.02 −1.304; 6.52 1.676; 7.02 2.702; 7.52 2.941; 8.02 2.993; 8.52 3.004; 9.02 3.006; 9.52 3.006; 10.02 3.006; 10.52 3.006; 11.02 3.006; 11.52 3.006; 12.02 3.005; 12.52 3.005; 13.02 3.005
```

The vacuum level, read 1.5 Å from the cell's edge, is 3.005 eV. It changes by 0.001 eV over the next 0.7 Å inward.

VASP printed the potential at each atom's core, and the levels at the k-points of the slab's highest filled one and its lowest empty one:

```
 average (electrostatic) potential at core
       1-155.2229       2-155.1617       3-155.1568       4-155.2217       5-110.4972
       6-110.5013       7-101.0036       8-101.0079       9 -71.6849      10 -71.4611
      11 -71.8504      12 -71.6803      13 -71.2019      14 -71.9054      15 -71.7797
      16 -71.8595      17 -71.7566      18 -71.6058      19 -71.6749      20 -71.1871
      21 -71.1872      22 -71.6729      23 -71.6190      24 -71.7618      25 -71.8530
      26 -71.7796      27 -71.9003      28 -71.2004      29 -71.6787      30 -71.8465
      31 -71.4603      32 -71.6755      33 -60.6552      34 -60.3628      35 -60.3265
      36 -60.1316      37 -60.1378      38 -60.1808      39 -60.1538      40 -60.1119
      41 -60.1108      42 -60.1569      43 -60.1748      44 -60.1369      45 -60.1310
      46 -60.3252      47 -60.3598      48 -60.6556

 spin component 2
 k-point     1 :       0.0000    0.0000    0.0000
  band No.  band energies     occupation 
    243      -3.0187      1.00000
    244      -2.8911      1.00000
    245      -2.8387      1.00000
    246      -1.1894      0.00000
    247      -1.1623      0.00000
    248      -1.1159      0.00000
```

The potential at each atom's core, in eV, is compared with that at the same site of the crystal. The atoms marked as inner give the shift between the two zeros, and the others show how far the face's influence reaches.

| Atom | Height (Å) | In the slab | In the crystal | Shift | Inner |
| --- | --- | --- | --- | --- | --- |
| Tl 33 | −5.76 | −60.655 | −57.253 | −3.402 |  |
| Br 9 | −5.55 | −71.685 | −68.733 | −2.952 |  |
| Br 10 | −5.49 | −71.461 | −68.635 | −2.827 |  |
| Tl 34 | −5.47 | −60.363 | −56.929 | −3.434 |  |
| Tl 35 | −5.37 | −60.327 | −56.952 | −3.374 |  |
| Br 11 | −4.97 | −71.850 | −68.872 | −2.978 |  |
| Br 12 | −4.94 | −71.680 | −68.724 | −2.956 |  |
| Br 13 | −4.57 | −71.202 | −68.160 | −3.042 |  |
| Br 14 | −3.92 | −71.905 | −68.769 | −3.136 |  |
| Br 15 | −3.76 | −71.780 | −68.593 | −3.187 |  |
| Tl 36 | −3.60 | −60.132 | −57.106 | −3.026 |  |
| Fe 7 | −3.53 | −101.004 | −97.921 | −3.083 |  |
| Sc 5 | −3.36 | −110.497 | −107.442 | −3.055 |  |
| Br 16 | −2.69 | −71.859 | −68.767 | −3.092 |  |
| Tl 37 | −2.68 | −60.138 | −57.139 | −2.998 |  |
| Cl 1 | −2.66 | −155.223 | −152.101 | −3.122 |  |
| Br 17 | −2.13 | −71.757 | −68.736 | −3.021 | yes |
| Cl 2 | −2.07 | −155.162 | −152.116 | −3.046 | yes |
| Tl 38 | −1.41 | −60.181 | −57.237 | −2.944 | yes |
| Br 18 | −1.33 | −71.606 | −68.699 | −2.907 | yes |
| Br 19 | −1.21 | −71.675 | −68.652 | −3.023 | yes |
| Tl 39 | −0.62 | −60.154 | −57.090 | −3.064 | yes |
| Tl 40 | −0.57 | −60.112 | −57.041 | −3.071 | yes |
| Br 20 | −0.33 | −71.187 | −68.211 | −2.976 | yes |
| Br 21 | 0.33 | −71.187 | −68.211 | −2.976 | yes |
| Tl 41 | 0.57 | −60.111 | −57.041 | −3.070 | yes |
| Tl 42 | 0.62 | −60.157 | −57.090 | −3.067 | yes |
| Br 22 | 1.21 | −71.673 | −68.652 | −3.021 | yes |
| Br 23 | 1.33 | −71.619 | −68.699 | −2.920 | yes |
| Tl 43 | 1.41 | −60.175 | −57.237 | −2.938 | yes |
| Cl 3 | 2.07 | −155.157 | −152.116 | −3.041 | yes |
| Br 24 | 2.13 | −71.762 | −68.736 | −3.026 | yes |
| Cl 4 | 2.66 | −155.222 | −152.101 | −3.121 |  |
| Tl 44 | 2.68 | −60.137 | −57.139 | −2.998 |  |
| Br 25 | 2.69 | −71.853 | −68.767 | −3.085 |  |
| Sc 6 | 3.36 | −110.501 | −107.442 | −3.059 |  |
| Fe 8 | 3.53 | −101.008 | −97.921 | −3.087 |  |
| Tl 45 | 3.60 | −60.131 | −57.106 | −3.025 |  |
| Br 26 | 3.77 | −71.780 | −68.593 | −3.186 |  |
| Br 27 | 3.93 | −71.900 | −68.769 | −3.131 |  |
| Br 28 | 4.56 | −71.200 | −68.160 | −3.041 |  |
| Br 29 | 4.95 | −71.679 | −68.724 | −2.955 |  |
| Br 30 | 4.96 | −71.847 | −68.872 | −2.975 |  |
| Tl 46 | 5.37 | −60.325 | −56.952 | −3.373 |  |
| Tl 47 | 5.47 | −60.360 | −56.929 | −3.431 |  |
| Br 31 | 5.49 | −71.460 | −68.635 | −2.826 |  |
| Br 32 | 5.54 | −71.675 | −68.733 | −2.942 |  |
| Tl 48 | 5.76 | −60.656 | −57.253 | −3.403 |  |

The 16 inner atoms' mean shift is −3.007 eV, with a scatter of 0.054.

So the crystal's valence top lies at 0.252 + (−3.007) = −2.755 eV on the slab's zero. The ionisation energy is 3.005 − (−2.755) = 5.760 eV. The electron affinity is that less the gap, 5.760 − 1.625 = 4.135 eV.

At each point of the relaxation the driver returned the mean vacuum level and the held cores' mean potential, in eV.

| Point | Vacuum | Cores | Difference |
| --- | --- | --- | --- |
| 1 | 2.975 | −77.729 | 80.704 |
| 2 | 3.005 | −77.730 | 80.735 |

For both energies the error in eV is 0.054 for the inner cores' scatter and 0.031 for the last step of the relaxation, which combine as √(0.054² + 0.031²) = 0.062. The slab's highest filled level lies 0.08 eV below the crystal's valence top. Within the atoms' spheres it is 70% Br p and 27% Tl s, with 50% on the 54% of the atoms that lie within 2.5 Å of the outermost. The slab's lowest empty level lies 0.06 eV below the crystal's conduction bottom. Within the atoms' spheres it is 92% Fe d and 6% Br p, with 96% on the 54% of the atoms that lie within 2.5 Å of the outermost.

These are the states per eV and atom near the edges, by slices of height in Å, for the upper half of the slab. Energies are in eV from the crystal's valence top.

| Energy | −1.2 to 1.2 | 1.2 to 3.5 | 3.5 to 5.8 |
| --- | --- | --- | --- |
| −2.48 | 0.446 | 0.724 | 0.718 |
| −2.28 | 0.393 | 0.585 | 0.612 |
| −2.08 | 0.366 | 0.455 | 0.528 |
| −1.88 | 0.371 | 0.444 | 0.466 |
| −1.68 | 0.460 | 0.555 | 0.585 |
| −1.48 | 0.746 | 0.721 | 0.815 |
| −1.28 | 0.961 | 0.821 | 0.928 |
| −1.08 | 0.914 | 0.849 | 1.101 |
| −0.88 | 0.768 | 0.781 | 1.099 |
| −0.68 | 0.772 | 0.716 | 0.942 |
| −0.48 | 0.625 | 0.463 | 0.647 |
| −0.28 | 0.988 | 0.422 | 0.312 |
| −0.08 | 0.626 | 0.249 | 0.174 |
| 0.12 | 0.034 | 0.015 | 0.014 |
| 0.32 | 0.000 | 0.000 | 0.000 |
| 0.52 | 0.000 | 0.000 | 0.000 |
| 0.72 | 0.000 | 0.000 | 0.000 |
| 0.92 | 0.000 | 0.000 | 0.000 |
| 1.12 | 0.000 | 0.000 | 0.000 |
| 1.32 | 0.000 | 0.007 | 0.006 |
| 1.52 | 0.015 | 0.335 | 0.299 |
| 1.72 | 0.052 | 0.628 | 0.558 |
| 1.92 | 0.013 | 0.135 | 0.116 |
| 2.12 | 0.000 | 0.008 | 0.006 |
| 2.32 | 0.000 | 0.000 | 0.000 |
| 2.52 | 0.000 | 0.000 | 0.000 |
| 2.72 | 0.000 | 0.000 | 0.000 |
| 2.92 | 0.000 | 0.003 | 0.002 |
| 3.12 | 0.026 | 0.343 | 0.237 |
| 3.32 | 0.060 | 0.807 | 0.557 |
| 3.52 | 0.019 | 0.052 | 0.035 |
| 3.72 | 0.134 | 0.091 | 0.072 |
| 3.92 | 0.201 | 0.190 | 0.274 |
| 4.12 | 0.274 | 0.286 | 0.282 |

Over the lowest such faces of the orderings F1-131, F1-833 and F1-1, which stand for 98% of the weight at 300 K, the ionisation energy averages 6.02 eV with a spread of 0.01, and the affinity 3.98 eV with a spread of 0.03, with the same correction from HSE06 for each. The weighted means are (0.505 × 6.025 + 0.264 × 6.013 + 0.212 × 6.038)/0.981 = 6.025 and (0.505 × 3.981 + 0.264 × 4.019 + 0.212 × 3.945)/0.981 = 3.983 eV.

### Wall times

VASP, r²SCAN+rVV10+U: the crystal of 48 atoms on a 3×2×2 mesh took 67 minutes on a machine with 60 CPU cores. VASP, HSE06 and r²SCAN+rVV10+U together: the crystal of 48 atoms on a 2×1×1 mesh took 40 minutes on a machine with 60 CPU cores. VASP, HSE06 and r²SCAN+rVV10+U together: the thin slab of 48 atoms on a 1×1×1 mesh took 70 minutes on half of a machine with 60 CPU cores.

### Result

On (010), the lowest of the faces that give band edges in DFT, the ionisation energy is 6.03 ± 0.08 eV and the electron affinity 3.98 ± 0.08 eV in the HSE06-shifted levels, with a gap of 2.04 eV. These are the means of its two unlike sides. The error in eV is 0.047 for the inner cores' scatter, 0.015 for the field inside, 0.050 for the last step of the relaxation, 0.001 for the mesh and 0.041 for the hybrid's shift, which combine as √(0.047² + 0.015² + 0.050² + 0.001² + 0.041²) = 0.081, and leaves out the functional's own. In r²SCAN+rVV10+U they are 5.75 and 4.17 eV. In the HSE06-shifted levels they are 6.12 and 4.08 eV on (001).

By the Schottky–Mott rule, which ignores the interface's own states, the barrier for electrons from Al is 0.16 eV, and that for holes from Pt is 0.20 eV. Water's redox levels weren't simulated, so nothing is claimed about splitting it.

### Limits

The faces are clean and in vacuum. Water, adsorbates or another termination add dipoles, which would move these levels. Spin–orbit coupling is left out, and would move an edge that lies on a heavy element. An edge that lies in a shell with a U moves with that U, whose own error isn't in the bar, and multiplets are left out.

The orderings also differ in spin order: the spins start parallel in F1-131 and F1-833, and opposed in F1-1. Their differences, and any mean or spread, include that effect.

## Adsorption of small molecules on ScTl₈FeBr₁₂Cl₂, polymorph F1

### Set-up

The slabs are cut from F1-131, the ordering of polymorph F1 that stands for the most weight at 300 K, 50%. Its indices are those of the surface energies.

The adsorption energy is E = E_both − E_slab − E_molecule, which is negative where the molecule binds. It bears on how the crystal takes to air, and on its use as a sensor or a catalyst.

The face is (010), on its best cut. It is the upper side of the (010) slab, whose other side differs and isn't searched. It is in a slab of 48 atoms whose surface cell is 7.12 by 15.81 Å at 89.8°, with one molecule in it. The sites are searched in PET-MAD, an open machine-learned potential trained on r²SCAN, with the D3 dispersion correction added. In each try the molecule is turned at random, lowered at a random place until it touches, and relaxed together with 6 of the slab's atoms. Those over 4 Å under the top are held. So are the magnetic atoms and their nearest neighbours, out to 1.15 times each one's shortest distance, where PET-OMat had relaxed them, since PET-MAD has no spin. Any binding to them is therefore unsure, in either direction. Water is also started split, as OH and H. A molecule counts as split if its own bonds have changed. After each try the molecule is taken away and the face relaxed again. If that lies over 0.05 eV under the clean face, the molecule has also set off a change of the face, and E_slab is the changed face's energy. A try doesn't count if it gains over 6 eV, if it only swaps an H with the slab, or if the molecule or a piece of it ends over 4.5 Å from the slab.

### The search

PET-MAD returned −174.2878 eV for the clean slab, and the following for the molecules alone.

| Molecule | Energy (eV) | Bonds (Å) |
| --- | --- | --- |
| H₂O | −15.3019 | O–H 0.96, O–H 0.96 |
| CO₂ | −24.7570 | C–O 1.16, C–O 1.16 |
| CO | −16.0395 | O–C 1.13 |
| NH₃ | −20.7768 | N–H 1.01, N–H 1.01, N–H 1.01 |

#### H₂O

The contacts are the shortest distance from each of the molecule's elements to the slab, and name the molecule's atom first. The height is its mean above the face's outermost atom.

| Started | Ended | Energy (eV) | E_slab (eV) | Adsorption energy (eV) | Its bonds (Å) | Closest contacts (Å) | Height (Å) | Face's largest move (Å) | Counts |
| --- | --- | --- | --- | --- | --- | --- | --- | --- | --- |
| whole | whole | −189.9642 | −174.2878 | −0.374 | O–H 0.96, O–H 0.97 | H–Br 2.37, O–Tl 2.91 | 1.40 | 0.18 | yes |
| whole | whole | −189.9526 | −174.2878 | −0.363 | O–H 0.96, O–H 0.97 | H–Br 2.45, O–Tl 2.84 | 1.32 | 0.20 | yes |
| whole | whole | −189.9460 | −174.2878 | −0.356 | O–H 0.97, O–H 0.97 | H–Br 2.44, O–Tl 2.78 | 0.59 | 0.18 | yes |
| split | whole | −189.9458 | −174.2878 | −0.356 | O–H 0.96, O–H 0.97 | H–Br 2.43, O–Tl 2.83 | 1.40 | 0.19 | yes |
| split | whole | −189.9377 | −174.2878 | −0.348 | O–H 0.97, O–H 0.97 | H–Br 2.45, O–Tl 2.92 | 0.93 | 0.19 | yes |
| whole | whole | −189.9101 | −174.2878 | −0.320 | O–H 0.96, O–H 0.97 | H–Br 2.37, O–Tl 2.86 | 1.01 | 0.17 | yes |
| whole | whole | −189.8987 | −174.2878 | −0.309 | O–H 0.96, O–H 0.97 | H–Br 2.45, O–Tl 2.98 | 1.53 | 0.14 | yes |
| whole | whole | −189.8642 | −174.2878 | −0.274 | O–H 0.96, O–H 0.97 | H–Br 2.45, O–Br 3.41 | 1.40 | 0.07 | yes |
| split | whole | −189.8323 | −174.2878 | −0.243 | O–H 0.96, O–H 0.97 | H–Br 2.47, O–Tl 3.07 | 2.13 | 0.12 | yes |
| whole | whole | −189.8295 | −174.2878 | −0.240 | O–H 0.96, O–H 0.97 | H–Br 2.54, O–Tl 3.10 | 2.06 | 0.12 | yes |
| whole | whole | −189.8270 | −174.2878 | −0.237 | O–H 0.96, O–H 0.97 | H–Br 2.47, O–Tl 3.14 | 2.22 | 0.11 | yes |
| whole | whole | −189.8082 | −174.2878 | −0.218 | O–H 0.96, O–H 0.97 | H–Br 2.40, O–Tl 3.12 | 1.91 | 0.17 | yes |
| whole | whole | −189.7875 | −174.2878 | −0.198 | O–H 0.96, O–H 0.97 | H–Br 2.53, O–Tl 3.12 | 2.20 | 0.14 | yes |
| whole | whole | −189.7692 | −174.2878 | −0.179 | O–H 0.96, O–H 0.97 | H–Br 2.48, O–Tl 3.05 | 2.14 | 0.14 | yes |
| whole | whole | −189.7611 | −174.2878 | −0.171 | O–H 0.96, O–H 0.97 | H–Br 2.45, O–Tl 3.09 | 2.02 | 0.15 | yes |
| whole | whole | −189.6708 | −174.2878 | −0.081 | O–H 0.96, O–H 0.96 | O–Tl 3.54, H–Tl 3.70 | 3.48 | 0.06 | yes |
| whole | whole | −189.6091 | −174.2878 | −0.019 | O–H 0.96, O–H 0.96 | O–Tl 3.14, H–Tl 3.42 | 2.81 | 0.03 | yes |
| split | split | −187.4976 | −174.2878 | 2.092 | O–H 0.96 | H–Br 1.64, O–Tl 2.11 | 0.78 | 0.39 | yes |
| split | split | −187.4637 | −174.2878 | 2.126 | O–H 0.96 | H–Tl 1.74, O–Tl 2.06 | 0.64 | 0.36 | yes |
| split | split | −187.3911 | −174.2878 | 2.199 | O–H 0.96 | H–Br 1.71, O–Tl 2.09 | 0.89 | 0.51 | yes |
| split | split | −187.2956 | −174.2878 | 2.294 | O–H 0.96 | H–Br 1.40, O–Tl 2.17 | 0.94 | 0.55 | yes, though still falling |
| split | split | −187.2300 | −174.2878 | 2.360 | O–H 0.96 | H–Br 1.58, O–Tl 2.31 | −0.76 | 0.72 | yes |
| split | split | −187.1609 | −174.2878 | 2.429 | O–H 0.96 | H–Tl 1.76, O–Tl 2.08 | 1.18 | 0.64 | yes |
| split | split | −187.1556 | −174.2878 | 2.434 | O–H 0.97 | H–Tl 1.71, O–Tl 2.05 | 0.38 | 1.05 | yes, though still falling |
| split | split | −187.0726 | −174.2878 | 2.517 | O–H 0.97 | H–Br 1.47, O–Tl 2.28 | 0.10 | 0.51 | yes |
| split | split | −187.0079 | −174.2878 | 2.582 | O–H 0.98 | H–Br 1.52, O–Tl 2.27 | 0.29 | 1.77 | yes, though still falling |
| split | split | −186.9561 | −174.2878 | 2.634 | O–H 0.97 | H–Br 1.60, O–Tl 2.12 | 0.25 | 0.46 | yes |
| split | split | −186.4236 | −174.2878 | 3.166 | O–H 0.97 | H–Br 1.49, O–Br 2.13 | −0.34 | 0.51 | yes |

#### CO₂

| Started | Ended | Energy (eV) | E_slab (eV) | Adsorption energy (eV) | Its bonds (Å) | Closest contacts (Å) | Height (Å) | Face's largest move (Å) | Counts |
| --- | --- | --- | --- | --- | --- | --- | --- | --- | --- |
| whole | whole | −199.2406 | −174.2878 | −0.196 | C–O 1.16, C–O 1.16 | O–Br 3.67, C–Br 3.74 | 2.84 | 0.05 | yes |
| whole | whole | −199.2245 | −174.2878 | −0.180 | C–O 1.16, C–O 1.16 | O–Br 3.78, C–Br 4.07 | 3.56 | 0.04 | yes |
| whole | whole | −199.2225 | −174.2878 | −0.178 | C–O 1.16, C–O 1.16 | O–Tl 3.79, C–Tl 4.55 | 4.43 | 0.04 | yes |
| whole | whole | −199.2151 | −174.2878 | −0.170 | C–O 1.16, C–O 1.16 | O–Tl 3.44, C–Br 3.79 | 3.20 | 0.13 | yes |
| whole | whole | −199.2145 | −174.2878 | −0.170 | C–O 1.16, C–O 1.16 | O–Tl 3.60, C–Tl 3.68 | 3.24 | 0.06 | yes |
| whole | whole | −199.2038 | −174.2878 | −0.159 | C–O 1.16, C–O 1.16 | O–Tl 3.96, C–Tl 4.61 | 4.57 | 0.09 | yes |
| whole | whole | −199.1901 | −174.2878 | −0.145 | C–O 1.16, C–O 1.16 | O–Tl 3.59, C–Tl 3.67 | 2.78 | 0.07 | yes |
| whole | whole | −199.1884 | −174.2878 | −0.144 | C–O 1.16, C–O 1.16 | O–Tl 3.92, C–Tl 4.94 | 4.32 | 0.15 | yes |
| whole | whole | −199.1767 | −174.2878 | −0.132 | C–O 1.16, C–O 1.16 | C–Br 3.64, O–Tl 3.77 | 2.96 | 0.09 | yes |
| whole | whole | −199.1762 | −174.2878 | −0.131 | C–O 1.16, C–O 1.16 | O–Tl 3.75, C–Tl 3.92 | 3.49 | 0.07 | yes |
| whole | whole | −199.1743 | −174.2878 | −0.129 | C–O 1.16, C–O 1.16 | O–Tl 3.51, C–Br 3.53 | 2.61 | 0.05 | yes |
| whole | whole | −199.1654 | −174.2878 | −0.121 | C–O 1.16, C–O 1.16 | O–Tl 3.60, C–Tl 3.85 | 3.22 | 0.05 | yes |
| whole | whole | −199.1452 | −174.2878 | −0.100 | C–O 1.16, C–O 1.16 | O–Tl 3.56, C–Tl 3.84 | 3.09 | 0.06 | yes |
| whole | whole | −199.1259 | −174.2878 | −0.081 | C–O 1.16, C–O 1.16 | O–Tl 3.63, C–Tl 3.90 | 2.62 | 0.07 | yes |

#### CO

| Started | Ended | Energy (eV) | E_slab (eV) | Adsorption energy (eV) | Its bonds (Å) | Closest contacts (Å) | Height (Å) | Face's largest move (Å) | Counts |
| --- | --- | --- | --- | --- | --- | --- | --- | --- | --- |
| whole | whole | −190.4626 | −174.2878 | −0.135 | O–C 1.13 | C–Br 3.17, O–Br 3.64 | 1.99 | 0.15 | yes |
| whole | whole | −190.4060 | −174.2878 | −0.079 | O–C 1.12 | C–Tl 3.50, O–Tl 3.63 | 2.37 | 0.14 | yes |
| whole | whole | −190.4047 | −174.2878 | −0.077 | O–C 1.13 | C–Br 3.37, O–Tl 3.48 | 2.32 | 0.08 | yes |
| whole | whole | −190.3938 | −174.2878 | −0.067 | O–C 1.12 | O–Tl 3.89, C–Tl 4.00 | 3.53 | 0.07 | yes |
| whole | whole | −190.3833 | −174.2878 | −0.056 | O–C 1.12 | C–Tl 3.65, O–Br 3.98 | 3.09 | 0.17 | yes |
| whole | whole | −190.3760 | −174.2878 | −0.049 | O–C 1.13 | C–Tl 4.57, O–Tl 4.69 | 4.44 | 0.06 | no: it left the face |
| whole | whole | −190.3719 | −174.2878 | −0.045 | O–C 1.12 | O–Tl 3.54, C–Tl 3.75 | 2.43 | 0.09 | yes |
| whole | whole | −190.3713 | −174.2878 | −0.044 | O–C 1.13 | C–Br 3.46, O–Br 3.78 | 2.42 | 0.08 | yes |
| whole | whole | −190.3654 | −174.2878 | −0.038 | O–C 1.12 | O–Tl 4.01, C–Tl 4.49 | 4.17 | 0.04 | yes |
| whole | whole | −190.3619 | −174.2878 | −0.035 | O–C 1.12 | C–Br 3.35, O–Br 3.73 | 2.56 | 0.03 | yes |
| whole | whole | −190.3532 | −174.2878 | −0.026 | O–C 1.12 | O–Tl 3.99, C–Tl 4.02 | 3.46 | 0.05 | yes |
| whole | whole | −190.3503 | −174.2878 | −0.023 | O–C 1.13 | O–Tl 3.60, C–Br 3.69 | 2.92 | 0.05 | yes |
| whole | whole | −190.3495 | −174.2878 | −0.022 | O–C 1.12 | C–Br 3.41, O–Br 3.73 | 2.89 | 0.06 | yes |
| whole | whole | −190.3488 | −174.2878 | −0.022 | O–C 1.12 | C–Tl 3.98, O–Tl 4.00 | 2.94 | 0.09 | yes |

#### NH₃

| Started | Ended | Energy (eV) | E_slab (eV) | Adsorption energy (eV) | Its bonds (Å) | Closest contacts (Å) | Height (Å) | Face's largest move (Å) | Counts |
| --- | --- | --- | --- | --- | --- | --- | --- | --- | --- |
| whole | whole | −195.5411 | −174.2878 | −0.477 | N–H 1.01, N–H 1.01, N–H 1.02 | H–Br 2.59, N–Tl 2.87 | 1.52 | 0.19 | yes |
| whole | whole | −195.5191 | −174.2878 | −0.454 | N–H 1.01, N–H 1.01, N–H 1.01 | H–Br 2.70, N–Tl 2.88 | 1.64 | 0.18 | yes |
| whole | whole | −195.5081 | −174.2878 | −0.444 | N–H 1.01, N–H 1.01, N–H 1.01 | H–Br 2.57, N–Tl 2.89 | 1.19 | 0.18 | yes |
| whole | whole | −195.4982 | −174.2878 | −0.434 | N–H 1.01, N–H 1.01, N–H 1.01 | H–Br 2.56, N–Tl 2.92 | 1.34 | 0.17 | yes |
| whole | whole | −195.4825 | −174.2878 | −0.418 | N–H 1.01, N–H 1.01, N–H 1.02 | H–Br 2.45, N–Tl 2.89 | 1.39 | 0.15 | yes |
| whole | whole | −195.4325 | −174.2878 | −0.368 | N–H 1.01, N–H 1.01, N–H 1.01 | H–Br 2.78, N–Br 3.79 | 1.96 | 0.12 | yes |
| whole | whole | −195.4233 | −174.2878 | −0.359 | N–H 1.01, N–H 1.01, N–H 1.01 | H–Br 2.84, N–Tl 3.03 | 1.83 | 0.16 | yes |
| whole | whole | −195.3803 | −174.2878 | −0.316 | N–H 1.01, N–H 1.01, N–H 1.01 | H–Br 2.80, N–Tl 2.99 | 2.44 | 0.09 | yes |
| whole | whole | −195.3702 | −174.2878 | −0.306 | N–H 1.01, N–H 1.01, N–H 1.01 | H–Br 2.80, N–Br 3.76 | 2.06 | 0.12 | yes |
| whole | whole | −195.3583 | −174.2878 | −0.294 | N–H 1.01, N–H 1.01, N–H 1.01 | H–Br 2.90, N–Tl 3.60 | 2.24 | 0.08 | yes |
| whole | whole | −195.3151 | −174.2878 | −0.251 | N–H 1.01, N–H 1.01, N–H 1.01 | H–Br 2.65, N–Br 3.64 | 2.82 | 0.10 | yes |
| whole | whole | −195.2886 | −174.2878 | −0.224 | N–H 1.01, N–H 1.01, N–H 1.01 | H–Br 2.92, N–Br 3.46 | 2.37 | 0.10 | yes |
| whole | whole | −195.2723 | −174.2878 | −0.208 | N–H 1.01, N–H 1.01, N–H 1.01 | H–Tl 3.34, N–Tl 3.69 | 3.01 | 0.07 | yes |
| whole | whole | −195.1746 | −174.2878 | −0.110 | N–H 1.01, N–H 1.01, N–H 1.01 | N–Tl 3.28, H–Tl 3.65 | 3.45 | 0.06 | yes |

For the most strongly bound try, NH₃, E = −195.5411 − (−174.2878) − (−20.7768) = −0.477 eV. The whole search took 3 minutes on a machine with 60 CPU cores.

### The check in DFT

These lowest tries are run as they are in r²SCAN+rVV10+U, with a dipole correction, a 600 eV cutoff and a 2×1×1 mesh. Forces remain, since DFT relaxes nothing here and the held atoms never moved. All the spins start parallel. No other order or filling of the orbitals was tried in the slabs. U is 2.5 eV on Fe, as calculated for this crystal. The crystal's cell and atoms were relaxed without U, and are kept. For the clean slab VASP printed:

```
       N       E                     dE             d eps       ncg     rms          rms(c)
DAV:   1    -0.128575420907E+04   -0.12858E+04   -0.89278E+00  3435   0.189E+01    0.419E+00
DAV:   2    -0.128570236042E+04    0.51849E-01   -0.15374E+00  4410   0.110E+01    0.232E+00
DAV:   3    -0.128566661212E+04    0.35748E-01   -0.21020E-01  4440   0.236E+00    0.203E+00
DAV:   4    -0.128565087518E+04    0.15737E-01   -0.38036E-02  4380   0.109E+00    0.166E+00
DAV:   5    -0.128561648795E+04    0.34387E-01   -0.67389E-02  4095   0.164E+00    0.710E-01
DAV:   6    -0.128561053448E+04    0.59535E-02   -0.45234E-02  4290   0.858E-01    0.263E-01
DAV:   7    -0.128561129013E+04   -0.75565E-03   -0.10283E-02  4050   0.446E-01    0.187E-01
DAV:   8    -0.128561048064E+04    0.80949E-03   -0.13380E-03  3960   0.206E-01    0.130E-01
DAV:   9    -0.128561033830E+04    0.14234E-03   -0.24844E-03  4200   0.354E-01    0.616E-02
DAV:  10    -0.128561052004E+04   -0.18174E-03   -0.15831E-03  3705   0.129E-01    0.545E-02
DAV:  11    -0.128561105320E+04   -0.53317E-03   -0.19675E-04  2550   0.954E-02    0.459E-02
DAV:  12    -0.128561411986E+04   -0.30667E-02   -0.23452E-03  2925   0.252E-01    0.287E-02
DAV:  13    -0.128561490743E+04   -0.78757E-03   -0.14018E-03  3345   0.109E-01    0.273E-02
DAV:  14    -0.128561536689E+04   -0.45946E-03   -0.10000E-04  2250   0.583E-02    0.219E-02
DAV:  15    -0.128561645328E+04   -0.10864E-02   -0.32006E-04  2700   0.680E-02    0.145E-02
DAV:  16    -0.128561715723E+04   -0.70395E-03   -0.15659E-04  2610   0.510E-02    0.111E-02
DAV:  17    -0.128561786085E+04   -0.70362E-03   -0.14101E-04  2520   0.514E-02    0.829E-03
DAV:  18    -0.128561833509E+04   -0.47424E-03   -0.76335E-05  2235   0.519E-02    0.793E-03
DAV:  19    -0.128561871246E+04   -0.37738E-03   -0.16712E-04  2745   0.561E-02    0.509E-03
DAV:  20    -0.128561880660E+04   -0.94131E-04   -0.20205E-05  1905   0.396E-02    0.380E-03
DAV:  21    -0.128561885825E+04   -0.51651E-04   -0.22122E-05  1860   0.387E-02    0.403E-03
DAV:  22    -0.128561886609E+04   -0.78441E-05   -0.15805E-05  1845   0.407E-02
   1 F= -.12856189E+04 E0= -.12856189E+04  d E =-.667228E-33  mag=    10.0000

  FREE ENERGIE OF THE ION-ELECTRON SYSTEM (eV)
  ---------------------------------------------------
  free  energy   TOTEN  =     -1285.61886609 eV

  energy  without entropy=    -1285.61886609  energy(sigma->0) =    -1285.61886609

 dipolmoment           0.000000      0.000000     -0.241299 electrons x Angstroem
```

With NH₃:

```
       N       E                     dE             d eps       ncg     rms          rms(c)
DAV:   1    -0.130640532696E+04   -0.13064E+04   -0.93449E+00  3525   0.192E+01    0.432E+00
DAV:   2    -0.130634759173E+04    0.57735E-01   -0.15916E+00  4575   0.112E+01    0.243E+00
DAV:   3    -0.130630239844E+04    0.45193E-01   -0.17020E-01  4440   0.238E+00    0.197E+00
DAV:   4    -0.130626001376E+04    0.42385E-01   -0.10495E-01  4260   0.253E+00    0.120E+00
DAV:   5    -0.130624400716E+04    0.16007E-01   -0.89444E-02  4110   0.128E+00    0.493E-01
DAV:   6    -0.130624446432E+04   -0.45716E-03   -0.28226E-02  4215   0.837E-01    0.329E-01
DAV:   7    -0.130624152732E+04    0.29370E-02   -0.38212E-03  4230   0.340E-01    0.206E-01
DAV:   8    -0.130624084355E+04    0.68377E-03   -0.22290E-03  4425   0.270E-01    0.104E-01
DAV:   9    -0.130624122302E+04   -0.37947E-03   -0.18186E-03  4065   0.254E-01    0.503E-02
DAV:  10    -0.130624264492E+04   -0.14219E-02   -0.11467E-03  3525   0.175E-01    0.432E-02
DAV:  11    -0.130624420269E+04   -0.15578E-02   -0.10494E-03  3375   0.179E-01    0.400E-02
DAV:  12    -0.130624619559E+04   -0.19929E-02   -0.97585E-04  3360   0.121E-01    0.237E-02
DAV:  13    -0.130624735016E+04   -0.11546E-02   -0.39327E-04  3270   0.871E-02    0.178E-02
DAV:  14    -0.130624838180E+04   -0.10316E-02   -0.19371E-04  2535   0.564E-02    0.120E-02
DAV:  15    -0.130624938100E+04   -0.99921E-03   -0.23597E-04  2865   0.560E-02    0.953E-03
DAV:  16    -0.130624978891E+04   -0.40791E-03   -0.37288E-05  1920   0.445E-02    0.689E-03
DAV:  17    -0.130625037318E+04   -0.58428E-03   -0.20670E-04  2850   0.530E-02    0.578E-03
DAV:  18    -0.130625055023E+04   -0.17705E-03   -0.28917E-05  1920   0.417E-02    0.435E-03
DAV:  19    -0.130625060062E+04   -0.50385E-04   -0.24587E-05  1950   0.412E-02
   1 F= -.13062506E+04 E0= -.13062506E+04  d E =-.105517E-18  mag=    10.0000

  FREE ENERGIE OF THE ION-ELECTRON SYSTEM (eV)
  ---------------------------------------------------
  free  energy   TOTEN  =     -1306.25060062 eV

  energy  without entropy=    -1306.25060062  energy(sigma->0) =    -1306.25060062

 dipolmoment           0.000000      0.000000     -0.456058 electrons x Angstroem

 POSITION                                       TOTAL-FORCE (eV/Angst)
 -----------------------------------------------------------------------------------
      1.12511      6.45436     20.95730         0.127137      0.007953     -0.011489
      6.73680      7.01754     20.70690         0.009145      0.041987      0.042120
      0.05157      6.46834     22.19131        -0.007733      0.066299      0.150395
      0.15401      6.30927     21.19967        -0.105102     -0.189837     -0.145120
      2.50506      9.70436      8.88118         0.028099     -0.016334      0.103465
      6.23564      9.52276      9.79209        -0.003251     -0.033658      0.096738
      3.13954      6.84581     11.03863         0.058271     -0.008505      0.046225
      6.87174      6.55211     11.61593         0.028963      0.132778     -0.032944
      1.22866     15.34345     10.26710         0.017938      0.012338     -0.205984
      1.14628      8.15533     10.30391        -0.011898     -0.019587     -0.210718
      5.51729      0.28287     17.26943         0.054357      0.079963     -0.281144
      5.57000      7.55026     17.32650         0.042681     -0.149013     -0.478415
      0.91603      1.10142      8.13913        -0.021891     -0.030437      0.166245
      0.88161      6.63709      8.14860         0.002968      0.033105      0.165122
      2.59974     13.69235      8.67115         0.054492      0.038540      0.118058
      4.75232      3.94833      8.96026        -0.031852     -0.045611      0.177815
      6.19822     13.87671      9.77878        -0.033195      0.047869      0.084128
      3.25743      0.95937     11.04487         0.043357      0.008888      0.003350
      6.83747      1.27942     11.64513         0.040488     -0.134841     -0.028155
      1.75537     13.82059     12.45976        -0.113872      0.074888     -0.144021
      1.60539      9.72018     12.47348        -0.041151     -0.063849     -0.041189
      1.86242      3.91511     13.39221         0.054427      0.011091      0.004428
      4.89211     11.74018     14.03110         0.010152     -0.014526      0.182944
      5.06173      1.78609     15.04444         0.080342     -0.127950      0.284300
      5.13590      5.97906     15.05888         0.080634      0.182329      0.316883
      6.96467      9.15989     15.84260        -0.206118     -0.160106      0.289861
      7.02427     14.42519     15.85176        -0.185579      0.133485      0.167407
      3.54285     14.73225     16.46347         0.111773      0.055434      0.126277
      3.49173      8.81300     16.50964         0.174388     -0.057283      0.033774
      0.51962      1.68905     17.62842        -0.100520     -0.185286     -0.036470
      0.55814      6.12812     17.68530        -0.121273      0.160111      0.025075
      1.85543     11.84417     18.37599         0.020911     -0.037745      0.148027
      4.15505      1.90228     18.70157         0.040486     -0.202000     -0.036647
      4.20703      5.89398     18.74005         0.062192      0.188508      0.024836
      5.86318     14.60279     19.30232        -0.005834      0.093019     -0.092443
      5.85572      9.02926     19.34310        -0.046438      0.009109     -0.087908
      0.42085     11.61984      7.85776        -0.063160     -0.007660      0.100121
      4.66437      0.92892      8.23837         0.040074      0.008536      0.043546
      4.64216      6.98729      8.38619         0.023137     -0.012164      0.001014
      1.46845      3.90344     10.07939         0.000710      0.003583     -0.043117
      3.83232     11.68268     11.00319        -0.012934     -0.001492     -0.095753
      4.99676      3.98835     12.34792        -0.057724     -0.006039     -0.047652
      5.04910      8.69513     13.13057         0.001292     -0.016911     -0.033647
      5.10055     14.76797     13.17263         0.000492      0.032679     -0.012007
      1.61011      6.89854     14.30949         0.005722     -0.086616     -0.066520
      1.64133      0.89661     14.33493         0.006013      0.053944     -0.052666
      1.81863     11.77368     15.15839         0.048811      0.022796     -0.076315
      3.03037      3.89775     16.50948        -0.057672      0.001855     -0.228084
      5.39926     11.86513     17.46696        -0.005923      0.029039     -0.189812
      2.08674     14.96550     19.22048        -0.020369     -0.065046     -0.127089
      2.14002      8.88614     19.22451        -0.048785      0.084960     -0.070395
      6.51870      3.95521     19.74225         0.032825      0.057408     -0.026453
 -----------------------------------------------------------------------------------
    total drift:                                0.008364     -0.000046      0.006022
```

For NH₃ alone:

```
  FREE ENERGIE OF THE ION-ELECTRON SYSTEM (eV)
  ---------------------------------------------------
  free  energy   TOTEN  =       -20.19720939 eV

  energy  without entropy=      -20.19720939  energy(sigma->0) =      -20.19720939
```

So E = −1306.2506 − (−1285.6189) − (−20.1972) = −0.435 eV, against PET-MAD's −0.477. The largest force on the molecule's atoms is 0.26 eV/Å.

With H₂O:

```
       N       E                     dE             d eps       ncg     rms          rms(c)
DAV:   1    -0.130128775207E+04   -0.13013E+04   -0.92051E+00  3495   0.190E+01    0.447E+00
DAV:   2    -0.130120481142E+04    0.82941E-01   -0.16723E+00  4455   0.121E+01    0.232E+00
DAV:   3    -0.130116397593E+04    0.40835E-01   -0.23983E-01  4515   0.264E+00    0.203E+00
DAV:   4    -0.130114952148E+04    0.14454E-01   -0.39173E-02  4455   0.119E+00    0.171E+00
DAV:   5    -0.130111386529E+04    0.35656E-01   -0.65863E-02  4020   0.156E+00    0.784E-01
DAV:   6    -0.130110651697E+04    0.73483E-02   -0.49509E-02  4185   0.979E-01    0.282E-01
DAV:   7    -0.130110690964E+04   -0.39267E-03   -0.12035E-02  4185   0.484E-01    0.184E-01
DAV:   8    -0.130110635110E+04    0.55853E-03   -0.15489E-03  3975   0.216E-01    0.138E-01
DAV:   9    -0.130110605706E+04    0.29404E-03   -0.22355E-03  4050   0.319E-01    0.603E-02
DAV:  10    -0.130110629281E+04   -0.23575E-03   -0.14634E-03  3690   0.147E-01    0.556E-02
DAV:  11    -0.130110695425E+04   -0.66144E-03   -0.22681E-04  2760   0.110E-01    0.472E-02
DAV:  12    -0.130111010934E+04   -0.31551E-02   -0.20742E-03  3090   0.248E-01    0.291E-02
DAV:  13    -0.130111108873E+04   -0.97939E-03   -0.14111E-03  3525   0.105E-01    0.291E-02
DAV:  14    -0.130111173990E+04   -0.65117E-03   -0.12471E-04  2355   0.611E-02    0.224E-02
DAV:  15    -0.130111285951E+04   -0.11196E-02   -0.32207E-04  3060   0.679E-02    0.144E-02
DAV:  16    -0.130111351840E+04   -0.65889E-03   -0.10731E-04  2295   0.490E-02    0.114E-02
DAV:  17    -0.130111427032E+04   -0.75192E-03   -0.19088E-04  2760   0.566E-02    0.799E-03
DAV:  18    -0.130111469673E+04   -0.42641E-03   -0.64320E-05  2115   0.451E-02    0.775E-03
DAV:  19    -0.130111506246E+04   -0.36573E-03   -0.12204E-04  2370   0.525E-02    0.476E-03
DAV:  20    -0.130111519220E+04   -0.12974E-03   -0.29522E-05  1920   0.453E-02    0.356E-03
DAV:  21    -0.130111523125E+04   -0.39053E-04   -0.23714E-05  1920   0.427E-02
   1 F= -.13011152E+04 E0= -.13011152E+04  d E =-.975457E-19  mag=    10.0000

  FREE ENERGIE OF THE ION-ELECTRON SYSTEM (eV)
  ---------------------------------------------------
  free  energy   TOTEN  =     -1301.11523125 eV

  energy  without entropy=    -1301.11523125  energy(sigma->0) =    -1301.11523125

 dipolmoment           0.000000      0.000000     -0.415891 electrons x Angstroem

 POSITION                                       TOTAL-FORCE (eV/Angst)
 -----------------------------------------------------------------------------------
      6.75712      7.11869     20.41985        -0.003593     -0.044890      0.097094
      6.90684      6.74263     21.88943        -0.056789      0.036471      0.108785
      0.07910      6.48630     21.01293         0.058352     -0.040950     -0.097518
      2.50506      9.70436      8.88118         0.028277     -0.016657      0.104048
      6.23564      9.52276      9.79209        -0.003433     -0.034055      0.097054
      3.13954      6.84581     11.03863         0.058591     -0.010993      0.047584
      6.87174      6.55211     11.61593         0.028857      0.129313     -0.031492
      1.22866     15.34345     10.26710         0.018959      0.008834     -0.203876
      1.14628      8.15533     10.30391        -0.011686     -0.016979     -0.206583
      5.51729      0.28287     17.26943         0.027422      0.074798     -0.276699
      5.57000      7.55026     17.32650        -0.039166     -0.138863     -0.614924
      0.91603      1.10142      8.13913        -0.022005     -0.029087      0.166902
      0.88161      6.63709      8.14860         0.002897      0.031246      0.165310
      2.59974     13.69235      8.67115         0.054522      0.038851      0.119227
      4.75232      3.94833      8.96026        -0.031852     -0.046204      0.179354
      6.19822     13.87671      9.77878        -0.033314      0.048445      0.085703
      3.25743      0.95937     11.04487         0.043965      0.010158      0.005132
      6.83747      1.27942     11.64513         0.040358     -0.132942     -0.025856
      1.75537     13.82059     12.45976        -0.114459      0.080221     -0.147174
      1.60539      9.72018     12.47348        -0.041714     -0.068252     -0.043046
      1.86242      3.91511     13.39221         0.053483      0.008293      0.002290
      4.89211     11.74018     14.03110         0.013196     -0.012391      0.180165
      5.06173      1.78609     15.04444         0.079685     -0.125640      0.276744
      5.13590      5.97906     15.05888         0.086133      0.170058      0.317615
      6.96467      9.15989     15.84260        -0.213051     -0.178977      0.292395
      7.02427     14.42519     15.85176        -0.179339      0.141778      0.173553
      3.54285     14.73225     16.46347         0.118093      0.055801      0.117932
      3.49173      8.81300     16.50964         0.196920     -0.087110      0.081952
      0.51962      1.68905     17.62842        -0.105021     -0.148633     -0.005207
      0.55814      6.12812     17.68530        -0.109308      0.161159     -0.037302
      1.86799     11.79943     18.37969         0.018194     -0.022068      0.137339
      4.15505      1.90228     18.70157         0.099703     -0.155322     -0.022649
      4.20703      5.89398     18.74005         0.088909      0.181096     -0.017861
      5.86318     14.60279     19.30232        -0.012294      0.088377     -0.096033
      5.85572      9.02926     19.34310        -0.030710      0.017650     -0.051941
      0.42085     11.61984      7.85776        -0.062402     -0.008462      0.102396
      4.66437      0.92892      8.23837         0.040068      0.008435      0.045901
      4.64216      6.98729      8.38619         0.022884     -0.011383      0.000298
      1.46845      3.90344     10.07939         0.000821      0.004183     -0.044615
      3.83232     11.68268     11.00319        -0.012686     -0.002192     -0.095052
      4.99676      3.98835     12.34792        -0.055945     -0.004575     -0.049296
      5.04910      8.69513     13.13057         0.000136     -0.013684     -0.026089
      5.10055     14.76797     13.17263        -0.001183      0.028084     -0.012505
      1.61011      6.89854     14.30949         0.008254     -0.073881     -0.067535
      1.64133      0.89661     14.33493         0.006088      0.047284     -0.056583
      1.81863     11.77368     15.15839         0.049613      0.014506     -0.040461
      3.02999      3.89043     16.50042        -0.046903      0.003728     -0.212856
      5.40116     11.86577     17.46310        -0.016764      0.028301     -0.188638
      2.06711     14.87968     19.21659        -0.011233     -0.070067     -0.122653
      2.15003      8.72319     19.27848        -0.033763      0.077749     -0.071726
      6.55066      3.97413     19.70668         0.004232     -0.000559     -0.038599
 -----------------------------------------------------------------------------------
    total drift:                                0.007801      0.007111      0.005019
```

For H₂O alone:

```
  FREE ENERGIE OF THE ION-ELECTRON SYSTEM (eV)
  ---------------------------------------------------
  free  energy   TOTEN  =       -15.06444121 eV

  energy  without entropy=      -15.06444121  energy(sigma->0) =      -15.06444121
```

So E = −1301.1152 − (−1285.6189) − (−15.0644) = −0.432 eV, against PET-MAD's −0.374. The largest force on the molecule's atoms is 0.13 eV/Å.

With CO₂:

```
       N       E                     dE             d eps       ncg     rms          rms(c)
DAV:   1    -0.131109783477E+04   -0.13111E+04   -0.91758E+00  3600   0.186E+01    0.438E+00
DAV:   2    -0.131102765090E+04    0.70184E-01   -0.16491E+00  4725   0.114E+01    0.242E+00
DAV:   3    -0.131098795260E+04    0.39698E-01   -0.16630E-01  4755   0.225E+00    0.201E+00
DAV:   4    -0.131095367875E+04    0.34274E-01   -0.78443E-02  4320   0.203E+00    0.130E+00
DAV:   5    -0.131093576692E+04    0.17912E-01   -0.79817E-02  4215   0.134E+00    0.479E-01
DAV:   6    -0.131093665769E+04   -0.89077E-03   -0.29609E-02  4335   0.775E-01    0.310E-01
DAV:   7    -0.131093575276E+04    0.90493E-03   -0.29099E-03  4530   0.232E-01    0.258E-01
DAV:   8    -0.131093407584E+04    0.16769E-02   -0.10544E-03  4275   0.246E-01    0.133E-01
DAV:   9    -0.131093365344E+04    0.42240E-03   -0.22361E-03  4320   0.283E-01    0.647E-02
DAV:  10    -0.131093434534E+04   -0.69190E-03   -0.12604E-03  3930   0.181E-01    0.494E-02
DAV:  11    -0.131093524438E+04   -0.89904E-03   -0.43964E-04  2955   0.150E-01    0.415E-02
DAV:  12    -0.131093742067E+04   -0.21763E-02   -0.17285E-03  3240   0.211E-01    0.336E-02
DAV:  13    -0.131093813918E+04   -0.71851E-03   -0.11479E-03  3720   0.984E-02    0.348E-02
DAV:  14    -0.131093834870E+04   -0.20952E-03   -0.63012E-05  2190   0.506E-02    0.305E-02
DAV:  15    -0.131093922990E+04   -0.88120E-03   -0.25899E-04  2790   0.606E-02    0.172E-02
DAV:  16    -0.131093995963E+04   -0.72974E-03   -0.17557E-04  2805   0.514E-02    0.117E-02
DAV:  17    -0.131094034449E+04   -0.38485E-03   -0.67623E-05  2235   0.427E-02    0.112E-02
DAV:  18    -0.131094073375E+04   -0.38926E-03   -0.15580E-04  2805   0.596E-02    0.127E-02
DAV:  19    -0.131094090117E+04   -0.16742E-03   -0.33080E-05  2025   0.420E-02    0.894E-03
DAV:  20    -0.131094098056E+04   -0.79391E-04   -0.27838E-05  1965   0.455E-02    0.403E-03
DAV:  21    -0.131094101801E+04   -0.37448E-04   -0.23715E-05  1965   0.418E-02
   1 F= -.13109410E+04 E0= -.13109410E+04  d E =-.481126-115  mag=    10.0000

  FREE ENERGIE OF THE ION-ELECTRON SYSTEM (eV)
  ---------------------------------------------------
  free  energy   TOTEN  =     -1310.94101801 eV

  energy  without entropy=    -1310.94101801  energy(sigma->0) =    -1310.94101801

 dipolmoment           0.000000      0.000000     -0.190932 electrons x Angstroem

 POSITION                                       TOTAL-FORCE (eV/Angst)
 -----------------------------------------------------------------------------------
      5.81952     12.53849     22.42497        -0.050460      0.018891      0.032481
      5.05354     13.09454     23.09656        -0.099302      0.090573      0.036742
      6.58727     11.97447     21.76460         0.151754     -0.097607     -0.145854
      2.50506      9.70436      8.88118         0.027395     -0.017178      0.100828
      6.23564      9.52276      9.79209        -0.002337     -0.034654      0.093611
      3.13954      6.84581     11.03863         0.058204     -0.012928      0.044787
      6.87174      6.55211     11.61593         0.028792      0.125607     -0.034508
      1.22866     15.34345     10.26710         0.019415      0.002764     -0.205779
      1.14628      8.15533     10.30391        -0.011593     -0.013349     -0.201229
      5.51729      0.28287     17.26943         0.006524     -0.068928     -0.341818
      5.57000      7.55026     17.32650        -0.038893      0.005298     -0.330961
      0.91603      1.10142      8.13913        -0.022084     -0.029649      0.165555
      0.88161      6.63709      8.14860         0.002953      0.029829      0.162584
      2.59974     13.69235      8.67115         0.053462      0.041284      0.117459
      4.75232      3.94833      8.96026        -0.031984     -0.047821      0.177924
      6.19822     13.87671      9.77878        -0.032445      0.050403      0.085465
      3.25743      0.95937     11.04487         0.043910      0.010422      0.007270
      6.83747      1.27942     11.64513         0.041524     -0.132568     -0.022049
      1.75537     13.82059     12.45976        -0.115374      0.087866     -0.148801
      1.60539      9.72018     12.47348        -0.041204     -0.071412     -0.049111
      1.86242      3.91511     13.39221         0.052584      0.001329      0.001776
      4.89211     11.74018     14.03110         0.014389     -0.007769      0.166235
      5.06173      1.78609     15.04444         0.090402     -0.128337      0.298725
      5.13590      5.97906     15.05888         0.088679      0.146576      0.282630
      6.96467      9.15989     15.84260        -0.183679     -0.173015      0.246212
      7.02427     14.42519     15.85176        -0.189176      0.182480      0.197394
      3.54285     14.73225     16.46347         0.150152      0.083799      0.088649
      3.49173      8.81300     16.50964         0.161262     -0.085637      0.083405
      0.51962      1.68905     17.62842        -0.089833     -0.101727     -0.004419
      0.55814      6.12812     17.68530        -0.088954      0.114633      0.002392
      1.85833     11.79817     18.36761         0.026172     -0.020037      0.133260
      4.15505      1.90228     18.70157         0.088775     -0.106888     -0.009525
      4.20703      5.89398     18.74005         0.069976      0.145759     -0.034216
      5.86318     14.60279     19.30232        -0.018231      0.090378     -0.102616
      5.85572      9.02926     19.34310        -0.025906     -0.110824     -0.153125
      0.42085     11.61984      7.85776        -0.063057     -0.009985      0.101364
      4.66437      0.92892      8.23837         0.040140      0.008772      0.045167
      4.64216      6.98729      8.38619         0.022970     -0.011028      0.004788
      1.46845      3.90344     10.07939         0.000749      0.006752     -0.047139
      3.83232     11.68268     11.00319        -0.012070     -0.006836     -0.087751
      4.99676      3.98835     12.34792        -0.053925      0.000996     -0.055564
      5.04910      8.69513     13.13057        -0.002440     -0.008194     -0.017279
      5.10055     14.76797     13.17263        -0.000728      0.017165     -0.013808
      1.61011      6.89854     14.30949         0.006641     -0.052581     -0.060593
      1.64133      0.89661     14.33493         0.008123      0.043921     -0.074765
      1.81863     11.77368     15.15839         0.054271      0.002636     -0.045717
      3.04390      3.92030     16.48483        -0.062339      0.008794     -0.216614
      5.41632     11.78463     17.45965        -0.012000      0.029993     -0.131828
      2.08004     14.85552     19.18552        -0.035575     -0.111982     -0.033034
      2.06338      8.75079     19.27658        -0.017622      0.116002     -0.088850
      6.49273      3.88421     19.58680        -0.008006     -0.001987     -0.019750
 -----------------------------------------------------------------------------------
    total drift:                                0.007127      0.017993     -0.012288
```

For CO₂ alone:

```
  FREE ENERGIE OF THE ION-ELECTRON SYSTEM (eV)
  ---------------------------------------------------
  free  energy   TOTEN  =       -25.19075556 eV

  energy  without entropy=      -25.19075556  energy(sigma->0) =      -25.19075556
```

So E = −1310.9410 − (−1285.6189) − (−25.1908) = −0.131 eV, against PET-MAD's −0.196. The largest force on the molecule's atoms is 0.23 eV/Å.

### Result

| Molecule | PET-MAD (eV) | DFT at that geometry, where checked (eV) | Closest contacts (Å) |
| --- | --- | --- | --- |
| NH₃ | −0.48 | −0.43 | H–Br 2.59, N–Tl 2.87 |
| H₂O | −0.37 | −0.43 | H–Br 2.37, O–Tl 2.91 |
| CO₂ | −0.20 | −0.13 | O–Br 3.67, C–Br 3.74 |
| CO | −0.14 |  | C–Br 3.17, O–Br 3.64 |
| H₂O, split | 2.09 |  | H–Br 1.64, O–Tl 2.11 |

DFT differs from PET-MAD by +0.04, −0.06 and +0.06 eV. The largest in size, 0.06 eV, is taken as PET-MAD's error bar for the molecules that were checked.

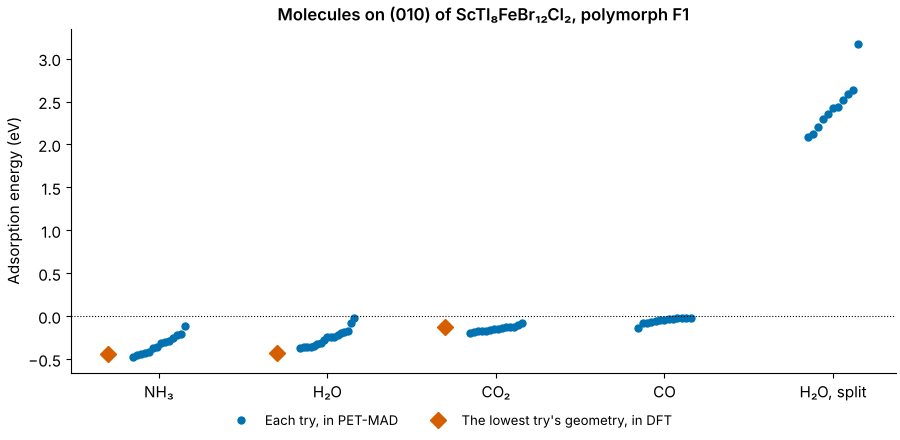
The adsorption energy at the end of each try that counts. Below zero the molecule is bound.

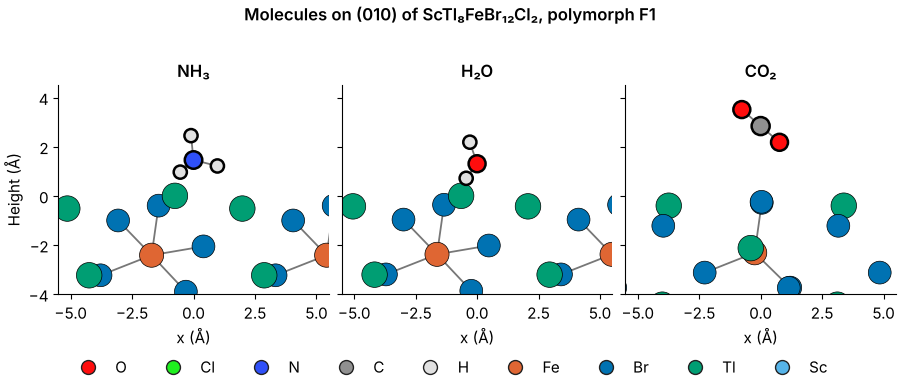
The geometries of the most strongly bound molecules in PET-MAD, seen along y, with a slice of the slab 7.2 Å deep. The molecule's atoms have heavy outlines and are drawn in front, and heights are from the face's outermost atom, which can lie outside the slice.

### Limits

These are static energies at 0 K for one molecule in each cell, with no zero-point energy or entropy. No barrier to splitting was calculated, and a search from random starts can miss the lowest site. Molecules with a spin, such as O₂, were left out, as PET-MAD has none. CO₂ was only started straight, and its lowest try stayed nearly so. Bent and bonded to the face, it might bind far more strongly. Spin–orbit coupling is left out, though it is strong in Tl.

## Native point defects in polymorph F1 of ScTl₈FeBr₁₂Cl₂

### The set-up

The host is state F1-1, which belongs to polymorph F1. Its space group is P2_1, with 48 atoms in its smallest cell. Only one of the polymorph's orderings was used, and it stands for orderings with 21% of the weight at 300 K.

Each defect is put in a supercell of 96 atoms, whose edges are 14.21, 15.07 and 15.82 Å and whose angles are 90.0°, 90.0° and 62.3°. A defect lies 14.21 Å from its nearest image. The supercell's vectors are the rows (2, 0, 0), (1, 1, 0) and (0, 0, 1) in the small cell's. The cell is held at the perfect crystal's size and shape, as suits a dilute defect, and all the atoms move, with no symmetry imposed.

The energies are from VASP in r²SCAN+rVV10, with plane waves to 330 eV and lighter PAW datasets than the crystal's own relaxation had, as is usual for supercells. The supercell has one k-point, (0.230, −0.105, −0.250), chosen so that the waves of the shortest lattice vectors are small there, which is meant to average a defect level's dispersion. A second point, (0.188, 0.353, −0.417), is used to measure the error of that choice. VASP's output for the small cell, with these settings, ended as follows.

```
       N       E                     dE             d eps       ncg     rms          rms(c)
...
DAV:  13    -0.128476986863E+04   -0.29392E-01   -0.98214E-02 11930   0.132E+00    0.149E+00
DAV:  14    -0.128476680247E+04    0.30662E-02   -0.46349E-02 10900   0.120E+00    0.567E-01
DAV:  15    -0.128476893428E+04   -0.21318E-02   -0.87790E-03 10440   0.207E-01    0.410E-01
DAV:  16    -0.128476938421E+04   -0.44992E-03   -0.28863E-03 11680   0.192E-01    0.191E-01
DAV:  17    -0.128476959737E+04   -0.21316E-03   -0.12096E-03 10020   0.126E-01    0.110E-01
DAV:  18    -0.128476987676E+04   -0.27939E-03   -0.43067E-04  8970   0.512E-02    0.487E-02
DAV:  19    -0.128476994613E+04   -0.69377E-04   -0.78115E-05  7115   0.324E-02    0.342E-02
DAV:  20    -0.128476996339E+04   -0.17252E-04   -0.51990E-05  7310   0.263E-02
   1 F= -.12847700E+04 E0= -.12847700E+04  d E =-.341769E-14  mag=     0.0000

  free  energy   TOTEN  =     -1284.76996339 eV
  energy  without entropy=    -1284.76996339  energy(sigma->0) =    -1284.76996339
```

The perfect supercell's runs took 27 min of wall time on 16 CPU cores. VASP's last iterations for it, and its energy in eV, were these.

```
       N       E                     dE             d eps       ncg     rms          rms(c)
...
DAV:   5    -0.256959924428E+04   -0.22687E-01   -0.27675E-01  2448   0.784E-01    0.108E+00
DAV:   6    -0.256959836127E+04    0.88302E-03   -0.26206E-02  2320   0.291E-01    0.676E-01
DAV:   7    -0.256959233925E+04    0.60220E-02   -0.19674E-02  1936   0.290E-01    0.407E-01
DAV:   8    -0.256959198363E+04    0.35562E-03   -0.13001E-02  1944   0.210E-01    0.136E-01
DAV:   9    -0.256959172852E+04    0.25511E-03   -0.26474E-03  1872   0.908E-02    0.122E-01
DAV:  10    -0.256959169608E+04    0.32441E-04   -0.36484E-04  1032   0.444E-02
   1 F= -.25695917E+04 E0= -.25695917E+04  d E =-.189376E-19  mag=    -0.0000

  free  energy   TOTEN  =     -2569.59169608 eV
  energy  without entropy=    -2569.59169608  energy(sigma->0) =    -2569.59169608
```

With the second sampling of k, which measures the error of the first, it gave this.

```
   1 F= -.25695137E+04 E0= -.25695137E+04  d E =-.727738E-15  mag=    -0.0000
```

Its levels round the gap, in eV, were these.

```
 spin component 1
 k-point     1 :       0.2300   -0.1050   -0.2500
  band No.  band energies     occupation
    437       0.9421      1.00000
    438       1.0148      1.00000
    439       1.0175      1.00000
    440       1.0471      1.00000
    441       1.0691      1.00000
    442       1.1114      1.00000
    443       2.6997      0.00000
    444       2.7040      0.00000
    445       2.7167      0.00000
    446       2.7294      0.00000
    447       2.7308      0.00000
    448       2.7470      0.00000
 spin component 2
 k-point     1 :       0.2300   -0.1050   -0.2500
  band No.  band energies     occupation
    437       0.9448      1.00000
    438       0.9963      1.00000
    439       1.0016      1.00000
    440       1.0631      1.00000
    441       1.0760      1.00000
    442       1.1091      1.00000
    443       2.7021      0.00000
    444       2.7119      0.00000
    445       2.7209      0.00000
    446       2.7341      0.00000
    447       2.7359      0.00000
    448       2.7531      0.00000
```

It printed this electrostatic potential at each atom, as an electron's energy in eV. Its atoms are Cl 1 to 8, Sc 9 to 12, Fe 13 to 16, Br 17 to 64 and Tl 65 to 96.

```
       1 -96.3332       2 -96.3506       3 -96.3458       4 -96.3392       5 -96.3335
       6 -96.3508       7 -96.3460       8 -96.3389       9 -53.9122      10 -53.9187
      11 -53.9122      12 -53.9186      13 -55.3807      14 -55.3848      15 -55.3809
      16 -55.3847      17 -67.7893      18 -67.8629      19 -67.8071      20 -67.8451
      21 -67.7847      22 -67.8602      23 -67.8133      24 -67.8504      25 -67.7465
      26 -67.8946      27 -67.9875      28 -67.7529      29 -67.8756      30 -67.8949
      31 -67.8715      32 -67.8745      33 -67.8900      34 -67.8999      35 -67.8809
      36 -67.9913      37 -67.3776      38 -67.3225      39 -67.3765      40 -67.3237
      41 -67.7893      42 -67.8635      43 -67.8074      44 -67.8449      45 -67.7847
      46 -67.8601      47 -67.8130      48 -67.8501      49 -67.7467      50 -67.8945
      51 -67.9875      52 -67.7527      53 -67.8752      54 -67.8947      55 -67.8714
      56 -67.8744      57 -67.8902      58 -67.8999      59 -67.8813      60 -67.9913
      61 -67.3775      62 -67.3224      63 -67.3765      64 -67.3236      65 -92.3302
      66 -92.4698      67 -92.4233      68 -92.2930      69 -92.3230      70 -92.4616
      71 -92.4339      72 -92.2997      73 -92.6014      74 -92.6160      75 -92.6021
      76 -92.6172      77 -92.5189      78 -92.4834      79 -92.5199      80 -92.4837
      81 -92.3303      82 -92.4699      83 -92.4235      84 -92.2931      85 -92.3231
      86 -92.4614      87 -92.4337      88 -92.2997      89 -92.6013      90 -92.6162
      91 -92.6022      92 -92.6170      93 -92.5191      94 -92.4832      95 -92.5198
      96 -92.4837
```

With these settings the largest force in the small cell was 0.049 eV/Å, so its atoms were relaxed again, which left 0.021 eV/Å on a 3×2×2 mesh. All the work on the small cell took 22 min of wall time on 60 CPU cores. The perfect supercell's energy is −2569.5917 eV, or −26.7666 eV per atom, against −1284.7700/48 = −26.7660 from the small cell on that mesh. Defects are compared with the perfect supercell, and the second sampling shows how much of that difference cancels. The ions' moments start with 1 Fe up and 1 Fe down in the cell of 48 atoms, an order taken from the study of its magnetism. A Hubbard term is added, with U − J = 2.5 eV on the d shell of Fe (fitted so that the shell has HSE06's moment), in the crystal and in every phase that holds that element.

A defect's formation energy is

E_f = E_defect − E_perfect + E_corr − Σ n_i μ_i + q (E_v + E_F),

where n_i atoms of element i are added from a reservoir at the chemical potential μ_i, q is the defect's charge, E_v is the top of the valence band, E_F is the Fermi level above it, and E_corr removes what the charge owes to the cell's finite size. The sections that follow find each term.

### The band edges and the screening

These are the small cell's levels, in eV, at the k-points that hold the valence band's top and the conduction band's bottom.

```
 spin component 1
 k-point     4 :       0.3333    0.5000    0.0000
  band No.  band energies     occupation
    218       0.9343      1.00000
    219       0.9883      1.00000
    220       1.0084      1.00000
    221       1.1071      1.00000
    222       2.7270      0.00000
    223       2.7339      0.00000
    224       2.7646      0.00000

 spin component 1
 k-point     7 :       0.0000    0.5000    0.5000
  band No.  band energies     occupation
    219       0.9427      1.00000
    220       0.9817      1.00000
    221       1.0052      1.00000
    222       2.6979      0.00000
    223       2.7151      0.00000
    224       2.7329      0.00000
    225       2.7678      0.00000
```

In the small cell the valence band's top is at 1.107 eV and the conduction band's bottom at 2.698 eV, from the cell's mean electrostatic potential. That is a gap of 1.59 eV with the Hubbard term, against 1.09 eV with the fuller PAW datasets and cutoff of the crystal's own relaxation and no such term, where the spins were also parallel.

The edges aren't shifted to a hybrid functional's here, so E_v = 1.107 eV and the gap of 1.59 eV are those of r²SCAN+rVV10+U. The calculation of the optical properties, which has its error bar, gave this polymorph an HSE06 gap of 2.03 eV, 0.44 eV wider than the one used here. So a level's distance from an edge may be off by about that much, and the free carriers are probably overcounted.

A charged defect is screened by both the electrons and the relaxed ions, so its correction needs the static permittivity.

The tensor is the one that DFT gave for this polymorph's dielectric response, and its principal values are 15.1, 15.6 and 16.6.

| Static permittivity | x | y | z |
|---|---|---|---|
| x | 15.97 | 0.00 | −0.73 |
| y | 0.00 | 15.58 | 0.00 |
| z | −0.73 | 0.00 | 15.66 |

### The chemical potentials

The potentials must add up to the crystal's energy, and mustn't be so high that another phase would grow instead. From the competing phases that the structure search had relaxed in its learned potential, those that bound this region were picked, with the pure elements, and calculated with the supercells' settings. Each takes the form that that potential puts lowest at 0 K, or a nearly equal one, so molecular elements are solids or lone molecules with no thermal energy. A U suits ions and not metals, so the pure metals that have one, and their alloys, may be far too high, the more so if they ran without moments. That shifts their Δμ and every value against the pure elements, but cancels under any condition that those phases don't bound. A phase whose cell had already been relaxed in DFT, for the crystal's stability, keeps that cell, and only its atoms move.

VASP's last line for each phase is this, with the cell that it's for.

```
Fe4Br16Tl4      1 F= -.49177762E+03 E0= -.49177762E+03  d E =-.263552E-13  mag=    20.0000
Cl4             1 F= -.23795499E+02 E0= -.23795499E+02  d E =-.137388E-20
Tl4Fe4Br12      1 F= -.43860953E+03 E0= -.43860953E+03  d E =-.106140E-13  mag=    16.0000
Fe4Tl4Cl12      1 F= -.35836445E+03 E0= -.35836445E+03  d E =-.118710E-12  mag=    16.0001
Tl8Br16         1 F= -.64871400E+03 E0= -.64871400E+03  d E =-.156913E-26
Br1Tl1          1 F= -.67796577E+02 E0= -.67796577E+02  d E =-.219402E-20
Cl6Sc2          1 F= -.76599341E+02 E0= -.76599341E+02  d E =-.304624E-22
Fe1             1 F= -.12376255E+02 E0= -.12374557E+02  d E =-.339686E-02  mag=     2.8474
Sc2             1 F= -.22179520E+02 E0= -.22170399E+02  d E =-.182421E-01
Sc2Br12Tl6      1 F= -.52348349E+03 E0= -.52348349E+03  d E =-.630465E-18
Cl12Sc2Tl6      1 F= -.44336209E+03 E0= -.44336209E+03  d E =-.198213E-27
Br4             1 F= -.52246917E+02 E0= -.52246917E+02  d E =-.217037E-35
Tl2             1 F= -.10563659E+03 E0= -.10563469E+03  d E =-.380432E-02
```

A phase's energy is its E0 over its atoms, and its formation energy is that less the pure elements' in the same proportions. For the crystal that is −26.7660 − (0.0417 × (−11.0852) + 0.3333 × (−52.8173) + 0.0417 × (−12.3746) + 0.5000 × (−13.0617) + 0.0833 × (−5.9489)) = −1.156 eV per atom.

| Phase | Space group | Energy (eV/atom) | Formation energy (eV/atom) | In the learned potential | Source | Wall time |
|---|---|---|---|---|---|---|
| TlFeBr₄ | Pnna | −20.4907 | −0.918 | −0.778 | DFT | 72 min on 60 CPU cores, with the cell held |
| Cl | Cmce | −5.9489 | 0.000 | 0.000 | DFT | 3 min on 16 CPU cores, with the cell's relaxation |
| TlFeBr₃ | Pnma | −21.9305 | −1.055 | −0.866 | DFT | 22 min on 60 CPU cores, with the cell's relaxation |
| TlFeCl₃ | Pnma | −17.9182 | −1.311 | −1.096 | DFT | 39 min on 60 CPU cores, with the cell's relaxation |
| TlBr₂ | Pnna | −27.0298 | −0.716 | −0.684 | DFT | 8 min on 60 CPU cores, with the cell's relaxation |
| TlBr | Pm-3m | −33.8983 | −0.959 | −0.860 | DFT | 29 s on 16 CPU cores, with the cell held |
| ScCl₃ | R-3 | −9.5749 | −2.342 | −2.336 | DFT | 2 min on 16 CPU cores, with the cell held |
| Fe | Im-3m | −12.3746 | 0.000 | 0.000 | DFT | 3 min on 16 CPU cores, with the cell's relaxation |
| Sc | P6_3/mmc | −11.0852 | 0.000 | 0.000 | DFT | 4 min on 16 CPU cores, with the cell's relaxation |
| ScTl₃Br₆ | P4_2/m | −26.1742 | −1.383 | −1.328 | DFT | 1 min on 60 CPU cores, with the cell held |
| ScTl₃Cl₆ | P4_2/m | −22.1681 | −1.645 | −1.574 | DFT | 1 min on 60 CPU cores, with the cell held |
| Br | Cmce | −13.0617 | 0.000 | 0.000 | DFT | 4 min on 16 CPU cores, with the cell's relaxation |
| Tl | P6_3/mmc | −52.8173 | 0.000 | 0.000 | DFT | 3 min on 16 CPU cores, with the cell's relaxation |
| ScTl₈FeBr₁₂Cl₂ | P2_1 | −26.7660 | −1.156 |  | DFT |  |

With these settings the crystal lies 6 meV per atom above a mixture of TlFeBr₃, TlBr₂, TlBr, ScTl₃Br₆ and ScTl₃Cl₆, so no chemical potentials make it stable. A choice has to be made, and the one made here is to raise every other phase by those 6 meV per atom. The crystal then just touches that mixture, and the potentials can move only as far as the mixture's own can. This describes a metastable crystal that is kept from splitting, and a potential can exceed its pure element's by that much.

Writing Δμ for a potential less the pure element's, the crystal requires 0.0417 Δμ(Sc) + 0.3333 Δμ(Tl) + 0.0417 Δμ(Fe) + 0.5000 Δμ(Br) + 0.0833 Δμ(Cl) = −1.156 eV. The region's corners are these, in eV.

| Δμ(Sc) | Δμ(Tl) | Δμ(Fe) | Δμ(Br) | Δμ(Cl) | Phases that it touches |
|---|---|---|---|---|---|
| −7.38 | −1.68 | −2.89 | −0.23 | −0.66 | TlFeBr₄, TlFeBr₃, TlBr₂, TlBr, ScTl₃Br₆, ScTl₃Cl₆ |

So the neighbouring phases leave the potentials no room, and there is only one condition, fixed by those rival phases.

### Choosing each defect's site

The small cell has 24 distinct sites, and the widest corners of the atoms' Voronoi cells give 60 distinct voids. Its vectors are (−7.105, 0.000, −0.004), (0.103, 0.000, −13.346) and (0.000, −15.820, 0.000) Å.

| Site | Fractional coordinates | In the small cell | Nearest atom (Å) |
|---|---|---|---|
| Sc1 | 0.803 0.249 0.025 | 2 |  |
| Tl1 | 0.691 0.602 0.458 | 2 |  |
| Tl2 | 0.254 0.047 0.445 | 2 |  |
| Tl3 | 0.265 0.043 0.063 | 2 |  |
| Tl4 | 0.691 0.599 0.057 | 2 |  |
| Tl5 | 0.727 0.894 0.264 | 2 |  |
| Tl6 | 0.956 0.452 0.256 | 2 |  |
| Tl7 | 0.447 0.203 0.260 | 2 |  |
| Tl8 | 0.242 0.736 0.254 | 2 |  |
| Fe1 | 0.188 0.744 0.986 | 2 |  |
| Br1 | 0.158 0.590 0.426 | 2 |  |
| Br2 | 0.755 0.100 0.389 | 2 |  |
| Br3 | 0.731 0.091 0.124 | 2 |  |
| Br4 | 0.155 0.589 0.084 | 2 |  |
| Br5 | 0.109 0.280 0.118 | 2 |  |
| Br6 | 0.471 0.806 0.070 | 2 |  |
| Br7 | 0.376 0.632 0.887 | 2 |  |
| Br8 | 0.013 0.160 0.591 | 2 |  |
| Br9 | 0.106 0.289 0.398 | 2 |  |
| Br10 | 0.615 0.368 0.130 | 2 |  |
| Br11 | 0.712 0.025 0.756 | 2 |  |
| Br12 | 0.306 0.349 0.758 | 2 |  |
| Cl1 | 0.527 0.193 0.941 | 2 |  |
| Cl2 | 0.997 0.845 0.426 | 2 |  |
| void 1 | 0.615 0.512 0.760 | 2 | 3.08 |
| void 2 | 0.038 0.147 0.261 | 2 | 2.92 |
| void 3 | 0.151 0.758 0.756 | 2 | 2.9 |
| void 4 | 0.651 0.590 0.761 | 2 | 2.86 |
| void 5 | 0.702 0.557 0.828 | 2 | 2.69 |
| void 6 | 0.286 0.441 0.178 | 2 | 2.65 |
| void 7 | 0.453 0.538 0.174 | 2 | 2.64 |
| void 8 | 0.541 0.465 0.842 | 2 | 2.63 |
| void 9 | 0.051 0.948 0.754 | 2 | 2.63 |
| void 10 | 0.919 0.879 0.814 | 2 | 2.61 |
| void 11 | 0.065 0.106 0.189 | 2 | 2.59 |
| void 12 | 0.448 0.203 0.098 | 2 | 2.55 |
| void 13 | 0.070 0.561 0.580 | 2 | 2.55 |
| void 14 | 0.576 0.790 0.918 | 2 | 2.52 |
| void 15 | 0.070 0.555 0.933 | 2 | 2.51 |
| void 16 | 0.023 0.015 0.687 | 2 | 2.46 |
| void 17 | 0.388 0.528 0.759 | 2 | 2.46 |
| void 18 | 0.483 0.031 0.871 | 2 | 2.44 |
| void 19 | 0.442 0.648 0.154 | 2 | 2.44 |
| void 20 | 0.013 0.013 0.829 | 2 | 2.44 |
| void 21 | 0.211 0.333 0.258 | 2 | 2.42 |
| void 22 | 0.555 0.348 0.862 | 2 | 2.42 |
| void 23 | 0.031 0.302 0.839 | 2 | 2.41 |
| void 24 | 0.301 0.429 0.108 | 2 | 2.41 |
| void 25 | 0.688 0.568 0.907 | 2 | 2.4 |
| void 26 | 0.033 0.309 0.675 | 2 | 2.4 |
| void 27 | 0.471 0.048 0.653 | 2 | 2.38 |
| void 28 | 0.043 0.429 0.044 | 2 | 2.36 |
| void 29 | 0.006 0.620 0.215 | 2 | 2.36 |
| void 30 | 0.991 0.380 0.795 | 2 | 2.35 |
| void 31 | 0.293 0.073 0.910 | 2 | 2.35 |
| void 32 | 0.569 0.506 0.943 | 2 | 2.35 |
| void 33 | 0.068 0.236 0.798 | 2 | 2.34 |
| void 34 | 0.429 0.493 0.070 | 2 | 2.34 |
| void 35 | 0.072 0.233 0.722 | 2 | 2.33 |
| void 36 | 0.700 0.917 0.119 | 2 | 2.33 |
| void 37 | 0.447 0.023 0.942 | 2 | 2.33 |
| void 38 | 0.253 0.254 0.879 | 2 | 2.33 |
| void 39 | 0.949 0.565 0.972 | 2 | 2.32 |
| void 40 | 0.375 0.942 0.759 | 2 | 2.31 |
| void 41 | 0.735 0.743 0.136 | 2 | 2.31 |
| void 42 | 0.961 0.133 0.733 | 2 | 2.3 |
| void 43 | 0.398 0.277 0.054 | 2 | 2.3 |
| void 44 | 0.048 0.997 0.549 | 2 | 2.29 |
| void 45 | 0.603 0.718 0.961 | 2 | 2.29 |
| void 46 | 0.554 0.970 0.060 | 2 | 2.28 |
| void 47 | 0.241 0.237 0.993 | 2 | 2.27 |
| void 48 | 0.106 0.421 0.665 | 2 | 2.26 |
| void 49 | 0.110 0.426 0.850 | 2 | 2.26 |
| void 50 | 0.755 0.759 0.020 | 2 | 2.26 |
| void 51 | 0.817 0.246 0.167 | 2 | 2.26 |
| void 52 | 0.047 0.955 0.990 | 2 | 2.25 |
| void 53 | 0.592 0.450 0.006 | 2 | 2.25 |
| void 54 | 0.410 0.546 0.009 | 2 | 2.25 |
| void 55 | 0.471 0.219 0.708 | 2 | 2.25 |
| void 56 | 0.268 0.485 0.839 | 2 | 2.24 |
| void 57 | 0.546 0.153 0.706 | 2 | 2.23 |
| void 58 | 0.277 0.485 0.678 | 2 | 2.23 |
| void 59 | 0.535 0.932 0.842 | 2 | 2.23 |
| void 60 | 0.450 0.941 0.989 | 2 | 2.22 |

Every vacancy, interstitial and antisite was first relaxed, shaken and neutral, in the potential PET-MAD, with the far atoms held, and the lowest site of each kind went on to DFT. Cations and anions were put on one another's sites only where their electronegativities are close. Such a potential knows no charge states, so a charged defect may prefer another site. The table gives the energy that it returned for each, in eV, with a star where the relaxation hadn't ended. The perfect supercell's was −343.970.

| Defect | Sites | Chosen |
|---|---|---|
| Sc vacancy | Sc1 −329.736 | Sc1 |
| Sc interstitial | void 1 −351.997; void 2 −353.065*; void 3 −353.041; void 4 −351.309; void 5 −351.765; void 6 −351.759*; void 7 −352.023*; void 8 −351.696; void 9 −353.120*; void 10 −352.927; void 11 −353.062; void 12 −351.877; void 13 −352.138; void 14 −352.046; void 15 −352.119*; void 16 −352.192; void 17 −351.663*; void 18 −351.863; void 19 −352.163*; void 20 −351.958*; void 21 −351.350; void 22 −351.262; void 23 −352.105; void 24 −350.637*; void 25 −351.848*; void 26 −352.748*; void 27 −352.082*; void 28 −352.069; void 29 −351.199; void 30 −351.364; void 31 −351.955; void 32 −351.497*; void 33 −352.163; void 34 −351.586; void 35 −352.449*; void 36 −352.525*; void 37 −351.992; void 38 −352.251; void 39 −352.076; void 40 −351.022*; void 41 −352.717; void 42 −352.216; void 43 −351.695; void 44 −351.728; void 45 −352.105*; void 46 −351.633; void 47 −352.388; void 48 −352.081; void 49 −352.503*; void 50 −352.945; void 51 −352.978; void 52 −351.715; void 53 −351.623; void 54 −351.620; void 55 −352.481*; void 56 −352.541*; void 57 −352.238; void 58 −352.130; void 59 −351.584*; void 60 −351.971* | void 9 |
| Sc-on-Tl antisite | Tl1 −349.428; Tl2 −349.663; Tl3 −349.561; Tl4 −350.005; Tl5 −349.510*; Tl6 −349.674; Tl7 −349.766; Tl8 −349.893 | Tl4 |
| Sc-on-Fe antisite | Fe1 −347.161 | Fe1 |
| Tl vacancy | Tl1 −339.171; Tl2 −339.292; Tl3 −339.172; Tl4 −339.086; Tl5 −339.338; Tl6 −339.284; Tl7 −339.386; Tl8 −339.184 | Tl7 |
| Tl interstitial | void 1 −347.649; void 2 −347.525; void 3 −347.288; void 4 −347.656; void 5 −347.653; void 6 −347.652; void 7 −347.640; void 8 −347.642; void 9 −347.533; void 10 −347.526; void 11 −347.531; void 12 −346.313; void 13 −346.265; void 14 −346.348; void 15 −346.377; void 16 −347.523; void 17 −347.648; void 18 −346.696; void 19 −347.630; void 20 −347.517; void 21 −347.657; void 22 −347.636; void 23 −346.974; void 24 −347.633; void 25 −347.632; void 26 −346.979; void 27 −346.910*; void 28 −346.346; void 29 −346.984; void 30 −346.978; void 31 −346.698; void 32 −346.530; void 33 −347.084; void 34 −346.450; void 35 −347.088; void 36 −346.556*; void 37 −346.726; void 38 −346.912*; void 39 −346.390*; void 40 −346.530*; void 41 −346.934*; void 42 −347.071*; void 43 −346.161; void 44 −346.594*; void 45 −346.291*; void 46 −346.585; void 47 −346.417*; void 48 −346.466*; void 49 −346.421*; void 50 −346.272*; void 51 −347.305; void 52 −346.601*; void 53 −346.439; void 54 −346.534*; void 55 −346.995; void 56 −347.587*; void 57 −346.986; void 58 −347.581*; void 59 −346.624*; void 60 −346.686 | void 21 |
| Tl-on-Sc antisite | Sc1 −335.510 | Sc1 |
| Tl-on-Fe antisite | Fe1 −338.989 | Fe1 |
| Fe vacancy | Fe1 −333.338 | Fe1 |
| Fe interstitial | void 1 −349.171; void 2 −350.897; void 3 −350.550; void 4 −349.356; void 5 −349.033; void 6 −349.030; void 7 −349.858*; void 8 −349.810*; void 9 −350.944; void 10 −349.752*; void 11 −349.427; void 12 −350.086; void 13 −350.217; void 14 −350.319; void 15 −350.305; void 16 −349.673*; void 17 −350.451*; void 18 −349.643*; void 19 −349.862; void 20 −349.723; void 21 −349.408; void 22 −349.726; void 23 −349.381; void 24 −349.318; void 25 −349.573; void 26 −349.573; void 27 −349.744; void 28 −349.620*; void 29 −349.567; void 30 −349.349*; void 31 −349.934*; void 32 −349.572; void 33 −349.425*; void 34 −349.358; void 35 −349.662*; void 36 −349.447; void 37 −349.599; void 38 −350.783; void 39 −350.041*; void 40 −349.370; void 41 −350.904; void 42 −350.387; void 43 −350.070; void 44 −350.316; void 45 −350.295; void 46 −349.788; void 47 −350.103; void 48 −349.546; void 49 −349.343; void 50 −350.277; void 51 −350.268; void 52 −350.292; void 53 −350.204; void 54 −350.178; void 55 −350.225; void 56 −348.700; void 57 −350.218; void 58 −348.693; void 59 −348.855; void 60 −350.201 | void 9 |
| Fe-on-Sc antisite | Sc1 −340.497 | Sc1 |
| Fe-on-Tl antisite | Tl1 −346.591*; Tl2 −347.010; Tl3 −346.502*; Tl4 −347.199*; Tl5 −345.601*; Tl6 −343.675*; Tl7 −347.118; Tl8 −346.453* | Tl4 |
| Br vacancy | Br1 −340.745; Br2 −340.971; Br3 −340.808; Br4 −340.982; Br5 −340.912; Br6 −341.086; Br7 −340.936; Br8 −341.044; Br9 −341.049; Br10 −340.739; Br11 −341.372; Br12 −341.242 | Br11 |
| Br interstitial | void 1 −345.349; void 2 −344.875; void 3 −344.711*; void 4 −345.346; void 5 −345.348; void 6 −345.347; void 7 −345.367; void 8 −345.358; void 9 −344.902; void 10 −344.926; void 11 −344.904; void 12 −344.155*; void 13 −344.563*; void 14 −343.677*; void 15 −344.125*; void 16 −344.924; void 17 −345.344; void 18 −344.530*; void 19 −345.360*; void 20 −344.809; void 21 −345.349*; void 22 −344.530*; void 23 −344.565*; void 24 −345.327*; void 25 −345.343; void 26 −344.552; void 27 −344.241; void 28 −344.255*; void 29 −344.572; void 30 −345.012*; void 31 −344.482*; void 32 −345.307*; void 33 −344.361; void 34 −345.267*; void 35 −344.685; void 36 −344.249; void 37 −344.476*; void 38 −345.197*; void 39 −344.096*; void 40 −344.505*; void 41 −344.663; void 42 −344.376*; void 43 −343.960; void 44 −344.219; void 45 −343.891; void 46 −344.264; void 47 −343.522; void 48 −344.597; void 49 −344.549*; void 50 −343.902; void 51 −344.409; void 52 −343.660*; void 53 −344.033*; void 54 −343.892*; void 55 −344.623; void 56 −344.581; void 57 −344.380*; void 58 −344.286; void 59 −344.537; void 60 −344.406 | void 7 |
| Br-on-Cl antisite | Cl1 −343.264; Cl2 −343.229 | Cl1 |
| Cl vacancy | Cl1 −340.201; Cl2 −340.167 | Cl1 |
| Cl interstitial | void 1 −345.918; void 2 −345.555; void 3 −345.166; void 4 −345.915; void 5 −345.915; void 6 −345.912; void 7 −345.927; void 8 −345.936; void 9 −345.586; void 10 −345.599; void 11 −345.580; void 12 −344.955*; void 13 −345.678*; void 14 −344.293; void 15 −344.222; void 16 −345.602; void 17 −345.920; void 18 −345.405*; void 19 −345.927; void 20 −345.613; void 21 −345.914; void 22 −345.947; void 23 −345.834; void 24 −345.898; void 25 −345.925; void 26 −344.838; void 27 −344.687; void 28 −344.623; void 29 −345.741*; void 30 −345.871*; void 31 −345.021; void 32 −345.913; void 33 −345.836; void 34 −345.853; void 35 −345.863*; void 36 −344.759; void 37 −345.023; void 38 −345.884*; void 39 −344.927*; void 40 −345.432*; void 41 −345.860*; void 42 −344.977*; void 43 −344.850*; void 44 −344.678; void 45 −344.559*; void 46 −344.872*; void 47 −344.773*; void 48 −344.867; void 49 −345.882*; void 50 −344.607*; void 51 −345.145; void 52 −344.669*; void 53 −344.760*; void 54 −344.704; void 55 −344.907; void 56 −345.917*; void 57 −345.486; void 58 −345.923; void 59 −345.014*; void 60 −345.001* | void 22 |
| Cl-on-Br antisite | Br1 −344.624; Br2 −344.526; Br3 −344.632; Br4 −344.552; Br5 −344.647; Br6 −344.601; Br7 −344.581; Br8 −344.617; Br9 −344.581; Br10 −344.651; Br11 −344.551; Br12 −344.467 | Br10 |

Together these 358 relaxations took 10 min of wall time on 60 CPU cores.

### How a charged supercell is read

A charged supercell has a neutralising background, and its charge meets its own images. The correction is that of Kumagai and Oba: the energy of a point charge's lattice in the permittivity above is taken away, and so is q times the constant by which the potential at the far atoms differs from that point charge's. The scatter about that constant, to which strain, shifted layers and any carrier held far from the defect also add, goes into the error bar. One thing is added to their method. A host atom whose potential misses the far atoms' median by over 1.5 V, and five times their median miss, has usually changed its charge or its bonds. So it and its nearest neighbours aren't counted among the far atoms.

Each defect's orbitals are measured from the perfect supercell's highest filled level, 1.111 eV, after aligning the two cells' mean potentials. Those well inside its gap, which ends at 1.59 eV on this scale, are listed, with the last filled and first empty ones. That highest level isn't E_v, since the supercell's one k-point misses the true band edges. In the same functional those lie at 0.00 and 1.59 eV on this scale. Atoms are numbered as in each supercell.

An orbital spans 1/Σw² atoms, where w are its shares in the atoms' spheres. The perfect supercell's highest filled and lowest empty orbitals span 48.2 and 2.9. A carrier counts as gone to a band if its orbital spans over 40% as many atoms as that band's, and lies no more than 0.35 eV into the gap from it. If the orbital closely resembles the band's own, twice that depth is allowed. An orbital that spans at most 12 atoms, and is centred within 3.2 Å of the defect, always counts as the defect's own. So does one that is mostly on a single ion, or whose band's edge is itself a level of single ions.

### The defects, one by one

Each energy's error bar adds these in quadrature, in this order: its change with the second sampling of k, the charge times the scatter of the far atoms' potentials, and the energy that the optimiser still expected to gain, or that of the last three steps where a large force was left. The sum goes up to the next 0.01 eV, unless it's within 0.003 eV of the one below, and is never under 0.01 eV. In VASP's lines F is the free energy and E0 the energy without smearing, which is the one used, and the count of steps starts again whenever the program did. Each defect's first charges were guessed from its ions' nominal charges or valence electrons, and go up to three steps towards neutral or just past it. The cheaper defects at least got a further charge where the last was stable and wouldn't repel another carrier, or lost a carrier to a band, and some a second start where two charges had relaxed to different structures. Where a cation can lose or gain a lone pair, a charge two away from the nominal one was also started that way, though its carriers may have ended elsewhere, as its orbitals show. A transition level's error bar is found in the same way, from the difference of its two states' changes with k and from their other parts, over the change of charge.

The nominal charges, +3 for Sc, +1 for Tl, +3 for Fe, −1 for Br and −1 for Cl, balance the formula and choose the charges and dopants that are tried. They needn't be the ions' real ones.

#### The Sc vacancy, on site Sc1

##### Charge +1, started with one Tl oxidised by two

VASP printed this energy after each step of the relaxation, in eV, and then these last iterations.

```
   1 F= -.25468327E+04 E0= -.25468300E+04  d E =-.528757E-02  mag=     0.0302
   1 F= -.25491173E+04 E0= -.25491157E+04  d E =-.254912E+04  mag=     0.0020
   2 F= -.25498791E+04 E0= -.25498789E+04  d E =-.254988E+04  mag=     0.0030
   3 F= -.25500513E+04 E0= -.25500513E+04  d E =-.255005E+04  mag=     0.0007
   4 F= -.25501310E+04 E0= -.25501309E+04  d E =-.255013E+04  mag=    -0.0004
   5 F= -.25502029E+04 E0= -.25502018E+04  d E =-.255020E+04  mag=    -0.0001
   6 F= -.25502630E+04 E0= -.25502614E+04  d E =-.255026E+04  mag=     0.0009
   7 F= -.25503480E+04 E0= -.25503465E+04  d E =-.255035E+04  mag=     0.0003
   8 F= -.25504477E+04 E0= -.25504477E+04  d E =-.255045E+04  mag=     0.0002
   9 F= -.25505916E+04 E0= -.25505916E+04  d E =-.255059E+04  mag=     0.0000
  10 F= -.25507665E+04 E0= -.25507665E+04  d E =-.255077E+04  mag=     0.0002
  11 F= -.25507406E+04 E0= -.25507406E+04  d E =-.255074E+04  mag=     0.0002
  12 F= -.25508892E+04 E0= -.25508892E+04  d E =-.255089E+04  mag=     0.0002
  13 F= -.25509136E+04 E0= -.25509136E+04  d E =-.255091E+04  mag=    -0.0002
  14 F= -.25509671E+04 E0= -.25509671E+04  d E =-.255097E+04  mag=    -0.0001
  15 F= -.25509848E+04 E0= -.25509848E+04  d E =-.255098E+04  mag=     0.0001
  16 F= -.25510089E+04 E0= -.25510089E+04  d E =-.255101E+04  mag=    -0.0000
  17 F= -.25510291E+04 E0= -.25510291E+04  d E =-.255103E+04  mag=    -0.0001
  18 F= -.25510376E+04 E0= -.25510376E+04  d E =-.255104E+04  mag=     0.0000
  19 F= -.25510653E+04 E0= -.25510653E+04  d E =-.255107E+04  mag=     0.0005
  20 F= -.25510803E+04 E0= -.25510803E+04  d E =-.255108E+04  mag=    -0.0005
  21 F= -.25511082E+04 E0= -.25511082E+04  d E =-.255111E+04  mag=    -0.0007
  22 F= -.25511291E+04 E0= -.25511291E+04  d E =-.255113E+04  mag=     0.0004
  23 F= -.25511614E+04 E0= -.25511614E+04  d E =-.255116E+04  mag=    -0.0001
  24 F= -.25511973E+04 E0= -.25511973E+04  d E =-.255120E+04  mag=     0.0002
  25 F= -.25512437E+04 E0= -.25512437E+04  d E =-.255124E+04  mag=    -0.0001
  26 F= -.25512747E+04 E0= -.25512747E+04  d E =-.255127E+04  mag=    -0.0002
  27 F= -.25513041E+04 E0= -.25513041E+04  d E =-.255130E+04  mag=    -0.0001
  28 F= -.25513311E+04 E0= -.25513311E+04  d E =-.255133E+04  mag=     0.0000
  29 F= -.25513472E+04 E0= -.25513472E+04  d E =-.255135E+04  mag=     0.0000
  30 F= -.25513583E+04 E0= -.25513583E+04  d E =-.255136E+04  mag=    -0.0001
  31 F= -.25513657E+04 E0= -.25513657E+04  d E =-.255137E+04  mag=    -0.0002
  32 F= -.25513606E+04 E0= -.25513606E+04  d E =-.255136E+04  mag=    -0.0000
  33 F= -.25513739E+04 E0= -.25513739E+04  d E =-.255137E+04  mag=     0.0001
  34 F= -.25513709E+04 E0= -.25513709E+04  d E =-.255137E+04  mag=     0.0001
  35 F= -.25513766E+04 E0= -.25513766E+04  d E =-.255138E+04  mag=    -0.0000
  36 F= -.25513766E+04 E0= -.25513766E+04  d E =-.255138E+04  mag=     0.0000
   1 F= -.25513812E+04 E0= -.25513812E+04  d E =-.126519E-56  mag=    -0.0000
   1 F= -.25513808E+04 E0= -.25513808E+04  d E =-.109652E-11  mag=    -0.0000
   1 F= -.25513833E+04 E0= -.25513833E+04  d E =-.255138E+04  mag=    -0.0000
   2 F= -.25513707E+04 E0= -.25513707E+04  d E =-.255137E+04  mag=    -0.0000
   3 F= -.25513837E+04 E0= -.25513837E+04  d E =-.255138E+04  mag=    -0.0000
   4 F= -.25513837E+04 E0= -.25513837E+04  d E =-.255138E+04  mag=    -0.0000
   5 F= -.25513835E+04 E0= -.25513835E+04  d E =-.255138E+04  mag=     0.0000
   6 F= -.25513854E+04 E0= -.25513854E+04  d E =-.255139E+04  mag=     0.0000
   7 F= -.25513816E+04 E0= -.25513816E+04  d E =-.255138E+04  mag=     0.0000
   8 F= -.25513858E+04 E0= -.25513858E+04  d E =-.255139E+04  mag=     0.0000
   1 F= -.25513863E+04 E0= -.25513863E+04  d E =-.443894E-11  mag=     0.0000
   1 F= -.25513371E+04 E0= -.25513371E+04  d E =-.143017E-15  mag=    -0.0047
   1 F= -.25513849E+04 E0= -.25513849E+04  d E =-.386621E-11  mag=    -0.0001

       N       E                     dE             d eps       ncg     rms          rms(c)
...
DAV:  12    -0.255139034755E+04    0.30736E-02   -0.72536E-02  2424   0.532E-01    0.612E-01
DAV:  13    -0.255138866286E+04    0.16847E-02   -0.11336E-02  2608   0.242E-01    0.493E-01
DAV:  14    -0.255138481740E+04    0.38455E-02   -0.10603E-02  2208   0.390E-01    0.276E-01
DAV:  15    -0.255138426035E+04    0.55705E-03   -0.14063E-02  2200   0.260E-01    0.283E-01
DAV:  16    -0.255138491239E+04   -0.65204E-03   -0.49103E-03  1808   0.119E-01    0.170E-01
DAV:  17    -0.255138494331E+04   -0.30920E-04   -0.28153E-04   968   0.544E-02
   1 F= -.25513849E+04 E0= -.25513849E+04  d E =-.386621E-11  mag=    -0.0001

  free  energy   TOTEN  =     -2551.38494331 eV
  energy  without entropy=    -2551.38494331  energy(sigma->0) =    -2551.38494331
```

It has 4 holes more than the nominal charges would give. It started from the atoms of charge −1, with that cation's neighbours drawn in. In 50 steps F fell by 4.55 eV, E0 ended at −2551.3849 eV, and the largest force ended at 0.033 eV/Å. The cell's moment is 0.00 μB, against 0.00 without the defect. The last 12 of those steps, a run of their own, and the second sampling of k took 74 min of wall time on 16 CPU cores.

Its atoms are Cl 1 to 8, Sc 9 to 11, Fe 12 to 15, Br 16 to 63 and Tl 64 to 95. These are the relaxed atoms nearest to the defect, and any others that moved far, with the moments that VASP found in their spheres.

| Atom | From the defect (Å) | Offset x, y, z (Å) | Moved (Å) | Moment (μB) |
|---|---|---|---|---|
| Br18 | 2.77 | −0.09 −1.81 2.10 | 0.60 | 0.00 |
| Br48 | 2.81 | −2.45 −1.10 −0.81 | 0.61 | 0.00 |
| Cl1 | 2.85 | 2.08 1.67 1.02 | 0.43 | 0.00 |
| Br31 | 2.86 | 1.41 −1.99 −1.49 | 0.33 | 0.00 |
| Cl7 | 2.90 | −1.58 2.03 1.35 | 0.48 | 0.00 |
| Br20 | 3.02 | −0.24 1.86 −2.37 | 0.37 | 0.00 |
| Tl84 | 3.07 | −2.52 1.47 −0.95 | 1.54 | 0.00 |
| Tl76 | 3.85 | 1.33 −3.55 0.66 | 1.22 | 0.00 |
| Tl68 | 3.87 | 3.29 1.09 −1.73 | 0.32 | 0.00 |
| Tl85 | 3.90 | 0.47 1.24 3.66 | 0.29 | 0.00 |
| Tl79 | 4.20 | 0.55 4.16 0.01 | 0.34 | 0.00 |
| Tl82 | 4.31 | −3.27 −0.59 2.75 | 0.04 | 0.00 |
| Tl66 | 4.54 | 3.75 −0.38 2.53 | 0.33 | 0.00 |
| Tl67 | 4.66 | 0.98 −0.56 −4.52 | 0.20 | 0.00 |
| Br61 | 5.45 | −3.56 3.82 −1.57 | 0.49 | 0.00 |
| Br62 | 5.46 | 3.39 −3.60 2.32 | 1.39 | 0.00 |
| Br35 | 5.95 | 1.43 −5.64 −1.24 | 0.36 | −0.07 |
| Tl90 | 6.01 | −3.70 4.26 2.07 | 0.40 | 0.00 |
| Tl91 | 6.23 | −1.62 4.16 −4.34 | 0.40 | 0.00 |
| Br32 | 6.52 | −0.49 1.74 −6.26 | 0.33 | 0.10 |
| Br30 | 7.78 | 5.67 −1.19 5.19 | 0.35 | 0.10 |
| Br60 | 8.55 | −6.74 4.24 3.11 | 0.30 | 0.00 |

VASP's levels round the last filled one were these, in eV.

```
 spin component 1
 k-point     1 :       0.2300   -0.1050   -0.2500
  band No.  band energies     occupation
    431       0.8822      1.00000
    432       0.9240      1.00000
    433       0.9457      1.00000
    434       0.9635      1.00000
    435       1.0127      1.00000
    436       1.0583      1.00000
    437       2.1630      0.00000
    438       2.4240      0.00000
    439       2.5213      0.00000
    440       2.5330      0.00000
    441       2.5752      0.00000
    442       2.6133      0.00000
 spin component 2
 k-point     1 :       0.2300   -0.1050   -0.2500
  band No.  band energies     occupation
    431       0.8784      1.00000
    432       0.9108      1.00000
    433       0.9443      1.00000
    434       0.9576      1.00000
    435       1.0057      1.00000
    436       1.0675      1.00000
    437       2.2535      0.00000
    438       2.4217      0.00000
    439       2.6726      0.00000
    440       2.6846      0.00000
    441       2.7113      0.00000
    442       2.7188      0.00000
```

The mean potential at the atoms differs from the perfect cell's so that +0.122 eV is added to each, and the perfect cell's highest filled level, 1.111 eV, is taken away. The shares are from VASP's projections on the atoms.

| Spin | Band | Level (eV) | Filling | Atoms spanned | Largest shares |
|---|---|---|---|---|---|
| up | 436 | 0.07 | 1.00 | 21.5 | Br63 12%, Tl83 12%, Tl80 6% |
| up | 437 | 1.17 | 0.00 | 5.6 | Fe13 29%, Tl76 26%, Br31 10% |
| up | 438 | 1.43 | 0.00 | 5.1 | Tl84 36%, Br48 16%, Br61 15% |
| down | 436 | 0.08 | 1.00 | 22.2 | Tl83 12%, Br63 11%, Br56 6% |
| down | 437 | 1.26 | 0.00 | 5.4 | Tl76 36%, Br31 13%, Br62 11% |
| down | 438 | 1.43 | 0.00 | 4.9 | Tl84 37%, Br48 16%, Br61 16% |

VASP's potentials at the atoms were these, in eV.

```
       1 -95.7151       2 -96.3906       3 -96.4086       4 -96.3979       5 -96.5410
       6 -96.4058       7 -96.6437       8 -96.4269       9 -53.9862      10 -53.8964
      11 -53.9958      12 -55.4112      13 -55.5730      14 -55.4011      15 -55.3958
      16 -67.8495      17 -68.4574      18 -68.1260      19 -67.8236      20 -68.1285
      21 -67.8681      22 -67.9048      23 -68.1499      24 -67.6644      25 -67.9486
      26 -67.9907      27 -67.8598      28 -67.9263      29 -67.8278      30 -67.8819
      31 -68.2446      32 -67.9887      33 -68.0727      34 -67.8955      35 -68.5709
      36 -67.4066      37 -67.4081      38 -67.4327      39 -67.4707      40 -67.9151
      41 -67.8912      42 -67.8074      43 -67.8805      44 -67.6911      45 -67.9155
      46 -67.8255      47 -67.8646      48 -68.3684      49 -67.9154      50 -67.9106
      51 -67.7939      52 -68.1038      53 -68.0702      54 -67.8993      55 -67.8175
      56 -67.8629      57 -67.9209      58 -67.9060      59 -67.9988      60 -67.4162
      61 -68.5190      62 -68.3425      63 -67.3317      64 -92.4791      65 -92.4765
      66 -92.3444      67 -92.5119      68 -92.3390      69 -92.4144      70 -92.4598
      71 -92.3681      72 -92.6156      73 -92.8224      74 -92.4655      75 -92.5426
      76 -93.9387      77 -92.5650      78 -92.5486      79 -92.4222      80 -92.3179
      81 -92.5200      82 -92.5579      83 -92.1721      84 -93.8904      85 -92.4585
      86 -92.4726      87 -92.5735      88 -92.7323      89 -92.5258      90 -92.6948
      91 -92.7000      92 -92.6106      93 -92.6456      94 -92.4908      95 -92.5670
```

The point-charge model gives +0.090 eV for the images. Beyond 7.11 Å the 50 far atoms' potentials differ from the model's by +0.078 V, with a scatter of 0.084 V. So E_corr = 0.090 − (+1)(0.078) = +0.012 eV.

E_defect − E_perfect = −2551.3849 − (−2569.5917) = 18.207 eV.

With the second sampling of k the same atoms gave this.

```
   1 F= -.25513508E+04 E0= -.25513508E+04  d E =-.216012E-13  mag=     0.0000
```

There the difference is −2551.3508 − (−2569.5137) = 18.163 eV. The error bar is √(0.044² + 0.084² + 0.002²), which is rounded to 0.10 eV.

Against the pure elements, with E_F = 0, E_f = 18.207 + (0.012) + (−11.085) + (+1)(1.107) = 8.24 ± 0.10 eV. It becomes 8.24 + (−7.38) = 0.86 eV when fixed by the rival phases.

##### Charge +1, another start

VASP printed this energy after each step of the relaxation, in eV, and then these last iterations.

```
   1 F= -.25468447E+04 E0= -.25468446E+04  d E =-.355834E-03  mag=     4.0012
   1 F= -.25483635E+04 E0= -.25483630E+04  d E =-.254836E+04  mag=    -3.9642
   2 F= -.25491899E+04 E0= -.25491892E+04  d E =-.254919E+04  mag=    -3.9600
   3 F= -.25494081E+04 E0= -.25494075E+04  d E =-.254941E+04  mag=    -3.9919
   4 F= -.25495026E+04 E0= -.25495021E+04  d E =-.254950E+04  mag=    -3.9878
   5 F= -.25495686E+04 E0= -.25495684E+04  d E =-.254957E+04  mag=    -3.9998
   6 F= -.25496202E+04 E0= -.25496202E+04  d E =-.254962E+04  mag=    -4.0004
   7 F= -.25496643E+04 E0= -.25496633E+04  d E =-.254966E+04  mag=    -3.9411
   8 F= -.25497738E+04 E0= -.25497738E+04  d E =-.254977E+04  mag=    -1.9968
   9 F= -.25496659E+04 E0= -.25496659E+04  d E =-.254967E+04  mag=    -2.0057
  10 F= -.25498868E+04 E0= -.25498868E+04  d E =-.254989E+04  mag=    -2.0088
  11 F= -.25500213E+04 E0= -.25500213E+04  d E =-.255002E+04  mag=    -2.0007
  12 F= -.25501142E+04 E0= -.25501142E+04  d E =-.255011E+04  mag=    -2.0089
  13 F= -.25502533E+04 E0= -.25502533E+04  d E =-.255025E+04  mag=    -1.9975
  14 F= -.25503093E+04 E0= -.25503093E+04  d E =-.255031E+04  mag=    -2.0062
  15 F= -.25503613E+04 E0= -.25503613E+04  d E =-.255036E+04  mag=    -2.0061
  16 F= -.25503894E+04 E0= -.25503894E+04  d E =-.255039E+04  mag=    -1.9995
  17 F= -.25504189E+04 E0= -.25504189E+04  d E =-.255042E+04  mag=    -1.9970
  18 F= -.25504218E+04 E0= -.25504218E+04  d E =-.255042E+04  mag=    -2.0007
  19 F= -.25504430E+04 E0= -.25504430E+04  d E =-.255044E+04  mag=    -2.0049
  20 F= -.25504498E+04 E0= -.25504498E+04  d E =-.255045E+04  mag=    -1.9967
  21 F= -.25504571E+04 E0= -.25504571E+04  d E =-.255046E+04  mag=    -2.0008
  22 F= -.25504608E+04 E0= -.25504608E+04  d E =-.255046E+04  mag=    -1.9985
  23 F= -.25504659E+04 E0= -.25504659E+04  d E =-.255047E+04  mag=    -2.0012
  24 F= -.25504668E+04 E0= -.25504668E+04  d E =-.255047E+04  mag=    -2.0004
  25 F= -.25504573E+04 E0= -.25504573E+04  d E =-.255046E+04  mag=    -1.9999
  26 F= -.25504699E+04 E0= -.25504699E+04  d E =-.255047E+04  mag=    -1.9993
  27 F= -.25504695E+04 E0= -.25504695E+04  d E =-.255047E+04  mag=    -1.9953
  28 F= -.25504780E+04 E0= -.25504780E+04  d E =-.255048E+04  mag=    -2.0003
  29 F= -.25504809E+04 E0= -.25504809E+04  d E =-.255048E+04  mag=    -2.0001
  30 F= -.25504837E+04 E0= -.25504837E+04  d E =-.255048E+04  mag=    -1.9993
  31 F= -.25504888E+04 E0= -.25504888E+04  d E =-.255049E+04  mag=    -2.0010
  32 F= -.25504881E+04 E0= -.25504881E+04  d E =-.255049E+04  mag=    -1.9999
  33 F= -.25504917E+04 E0= -.25504917E+04  d E =-.255049E+04  mag=    -2.0005
  34 F= -.25504933E+04 E0= -.25504933E+04  d E =-.255049E+04  mag=    -1.9992
   1 F= -.25504956E+04 E0= -.25504956E+04  d E =-.825921E-18  mag=    -2.0000
   1 F= -.25502904E+04 E0= -.25502904E+04  d E =-.917782E-29  mag=    -1.9969
   1 F= -.25504890E+04 E0= -.25504890E+04  d E =-.631815E-14  mag=    -0.0385

       N       E                     dE             d eps       ncg     rms          rms(c)
...
DAV:  23    -0.255049289694E+04    0.49378E-02   -0.15379E-02  2320   0.310E-01    0.856E-01
DAV:  24    -0.255049143095E+04    0.14660E-02   -0.72780E-03  2120   0.180E-01    0.710E-01
DAV:  25    -0.255049082226E+04    0.60869E-03   -0.11215E-03  1408   0.109E-01    0.666E-01
DAV:  26    -0.255048907635E+04    0.17459E-02   -0.31303E-03  1928   0.230E-01    0.575E-01
DAV:  27    -0.255048888134E+04    0.19501E-03   -0.32572E-03  2056   0.142E-01    0.516E-01
DAV:  28    -0.255048895685E+04   -0.75507E-04   -0.64951E-04  1296   0.111E-01
   1 F= -.25504890E+04 E0= -.25504890E+04  d E =-.631815E-14  mag=    -0.0385

  free  energy   TOTEN  =     -2550.48895685 eV
  energy  without entropy=    -2550.48895685  energy(sigma->0) =    -2550.48895685
```

It has 4 holes more than the nominal charges would give. It started from the perfect crystal's positions, with the bonds round one or two ions bent to hold the extra charge, slightly shaken. In 38 steps F fell by 3.64 eV, E0 ended at −2550.4890 eV, and the largest force ended at 0.071 eV/Å. The cell's moment is 0.00 μB, against 0.00 without the defect. The relaxation and the second sampling of k took 248 min of wall time on 16 CPU cores.

Its atoms are Cl 1 to 8, Sc 9 to 11, Fe 12 to 15, Br 16 to 63 and Tl 64 to 95. These are the relaxed atoms nearest to the defect, and any others that moved far, with the moments that VASP found in their spheres.

| Atom | From the defect (Å) | Offset x, y, z (Å) | Moved (Å) | Moment (μB) |
|---|---|---|---|---|
| Cl7 | 2.52 | −1.60 1.67 0.99 | 0.33 | 0.04 |
| Br18 | 2.65 | 0.37 −1.46 2.18 | 0.14 | 0.15 |
| Cl1 | 2.95 | 2.10 1.78 1.06 | 0.53 | 0.04 |
| Br20 | 3.01 | 0.06 1.47 −2.63 | 0.60 | 0.00 |
| Br48 | 3.19 | −2.38 −2.12 −0.17 | 0.73 | −0.16 |
| Tl85 | 3.28 | 0.22 1.27 3.02 | 0.95 | 0.23 |
| Br31 | 3.60 | 1.65 −1.89 −2.58 | 1.10 | 0.00 |
| Tl84 | 3.62 | −3.10 0.90 −1.65 | 0.61 | 0.00 |
| Tl68 | 3.95 | 3.36 1.09 −1.78 | 0.23 | 0.01 |
| Tl79 | 4.06 | 0.29 4.04 −0.21 | 0.26 | 0.00 |
| Tl76 | 4.13 | 2.23 −3.44 0.50 | 0.43 | 0.01 |
| Tl82 | 4.13 | −3.20 −0.54 2.57 | 0.25 | 0.00 |
| Tl66 | 4.61 | 3.71 −0.51 2.67 | 0.17 | 0.00 |
| Tl67 | 4.65 | 0.47 −0.58 −4.59 | 0.39 | 0.00 |
| Br36 | 5.24 | 0.12 4.10 3.26 | 0.60 | 0.17 |
| Tl92 | 5.95 | −4.67 −3.64 0.65 | 0.12 | −0.23 |
| Br62 | 6.10 | 3.53 −3.62 3.41 | 0.31 | 0.00 |
| Br21 | 6.25 | −3.41 2.05 4.81 | 0.33 | 0.09 |
| Br32 | 6.45 | −0.40 1.75 −6.20 | 0.35 | 0.08 |
| Br39 | 6.63 | 0.29 −3.60 −5.56 | 0.55 | 0.00 |
| Br25 | 7.13 | 2.23 −0.75 −6.73 | 0.71 | 0.06 |

VASP's levels round the last filled one were these, in eV.

```
 spin component 1
 k-point     1 :       0.2300   -0.1050   -0.2500
  band No.  band energies     occupation
    431       0.8807      1.00000
    432       0.8870      1.00000
    433       0.9271      1.00000
    434       0.9671      1.00000
    435       1.0410      1.00000
    436       1.1593      1.00000
    437       1.4565      0.00000
    438       1.9420      0.00000
    439       2.6592      0.00000
    440       2.6725      0.00000
    441       2.6860      0.00000
    442       2.6915      0.00000
 spin component 2
 k-point     1 :       0.2300   -0.1050   -0.2500
  band No.  band energies     occupation
    431       0.8792      1.00000
    432       0.8848      1.00000
    433       0.9266      1.00000
    434       0.9566      1.00000
    435       1.0210      1.00000
    436       1.1432      1.00000
    437       1.6161      0.00000
    438       1.8990      0.00000
    439       2.5125      0.00000
    440       2.5286      0.00000
    441       2.5767      0.00000
    442       2.6275      0.00000
```

The mean potential at the atoms differs from the perfect cell's so that +0.120 eV is added to each, and the perfect cell's highest filled level, 1.111 eV, is taken away. The shares are from VASP's projections on the atoms.

| Spin | Band | Level (eV) | Filling | Atoms spanned | Largest shares |
|---|---|---|---|---|---|
| up | 436 | 0.17 | 1.00 | 7.4 | Tl85 27%, Br36 17%, Br18 16% |
| up | 437 | 0.47 | 0.00 | 6.3 | Tl92 31%, Br48 19%, Br59 10% |
| up | 438 | 0.95 | 0.00 | 5.1 | Tl67 37%, Br31 14%, Br25 13% |
| down | 436 | 0.15 | 1.00 | 8.7 | Tl92 26%, Br48 14%, Br59 10% |
| down | 437 | 0.63 | 0.00 | 5.3 | Tl85 32%, Br36 20%, Br18 19% |
| down | 438 | 0.91 | 0.00 | 6.5 | Tl67 33%, Br31 12%, Br25 11% |

VASP's potentials at the atoms were these, in eV.

```
       1 -96.1382       2 -96.3870       3 -96.4539       4 -96.3620       5 -96.4563
       6 -96.4222       7 -96.1910       8 -96.4254       9 -53.9791      10 -54.0058
      11 -53.9752      12 -55.4210      13 -55.4227      14 -55.4730      15 -55.4193
      16 -67.8423      17 -67.9279      18 -67.9676      19 -67.8789      20 -67.8440
      21 -67.9501      22 -67.8380      23 -67.8875      24 -67.8493      25 -68.5672
      26 -68.0118      27 -67.8213      28 -67.9839      29 -67.8521      30 -68.0213
      31 -68.2107      32 -68.3708      33 -67.9237      34 -67.8804      35 -68.0442
      36 -68.0519      37 -67.3362      38 -67.7459      39 -67.4928      40 -67.8566
      41 -68.0420      42 -68.0771      43 -68.5298      44 -67.8058      45 -68.1388
      46 -67.8309      47 -67.9888      48 -67.8665      49 -68.0632      50 -68.1085
      51 -67.7633      52 -67.9172      53 -67.9383      54 -67.9783      55 -68.0220
      56 -68.0055      57 -67.9246      58 -67.8674      59 -68.2167      60 -67.3962
      61 -67.3523      62 -67.4801      63 -67.3420      64 -92.4582      65 -92.3966
      66 -92.4207      67 -93.9182      68 -92.2707      69 -92.5348      70 -92.4579
      71 -92.2947      72 -92.6469      73 -92.6381      74 -92.5546      75 -92.5816
      76 -92.7928      77 -92.7475      78 -92.5593      79 -92.6237      80 -92.4006
      81 -92.4632      82 -92.4859      83 -92.3464      84 -92.4327      85 -92.9764
      86 -92.5932      87 -92.3075      88 -92.6098      89 -92.6232      90 -92.5737
      91 -92.6572      92 -93.0413      93 -92.5891      94 -92.5803      95 -92.6080
```

Tl67, 4.7 Å away, lies 1.5 V from the far atoms' median. So the alignment leaves out Br25.

The point-charge model gives +0.090 eV for the images. Beyond 7.11 Å the 49 remaining far atoms' potentials differ from the model's by +0.091 V, with a scatter of 0.064 V. So E_corr = 0.090 − (+1)(0.091) = −0.001 eV.

E_defect − E_perfect = −2550.4890 − (−2569.5917) = 19.103 eV.

With the second sampling of k the same atoms gave this.

```
   1 F= -.25503009E+04 E0= -.25502916E+04  d E =-.187445E-01  mag=     0.0000
```

There the difference is −2550.2916 − (−2569.5137) = 19.222 eV. The error bar is √(0.119² + 0.064² + 0.010²), which is rounded to 0.14 eV.

Against the pure elements, with E_F = 0, E_f = 19.103 + (−0.001) + (−11.085) + (+1)(1.107) = 9.12 ± 0.14 eV. It becomes 9.12 + (−7.38) = 1.74 eV when fixed by the rival phases. The first start shown for this charge has a formation energy lower by 0.883 eV, and that one counts.

##### Charge 0

VASP printed this energy after each step of the relaxation, in eV, and then these last iterations.

```
   1 F= -.25472722E+04 E0= -.25472721E+04  d E =-.201880E-03  mag=     1.0037
   1 F= -.25484012E+04 E0= -.25484012E+04  d E =-.254840E+04  mag=    -0.9983
   2 F= -.25487906E+04 E0= -.25487906E+04  d E =-.254879E+04  mag=    -1.0012
   3 F= -.25489581E+04 E0= -.25489581E+04  d E =-.254896E+04  mag=    -1.0009
   4 F= -.25490618E+04 E0= -.25490618E+04  d E =-.254906E+04  mag=    -0.9989
   5 F= -.25491541E+04 E0= -.25491541E+04  d E =-.254915E+04  mag=    -1.0007
   6 F= -.25492139E+04 E0= -.25492139E+04  d E =-.254921E+04  mag=    -1.0001
   7 F= -.25492366E+04 E0= -.25492366E+04  d E =-.254924E+04  mag=    -0.9994
   8 F= -.25492533E+04 E0= -.25492533E+04  d E =-.254925E+04  mag=    -1.0005
   9 F= -.25492608E+04 E0= -.25492608E+04  d E =-.254926E+04  mag=    -0.9990
  10 F= -.25492705E+04 E0= -.25492705E+04  d E =-.254927E+04  mag=    -0.9998
  11 F= -.25492730E+04 E0= -.25492730E+04  d E =-.254927E+04  mag=    -0.9999
  12 F= -.25492778E+04 E0= -.25492778E+04  d E =-.254928E+04  mag=    -0.9999
  13 F= -.25492786E+04 E0= -.25492786E+04  d E =-.254928E+04  mag=    -0.9992
  14 F= -.25492912E+04 E0= -.25492912E+04  d E =-.254929E+04  mag=    -1.0007
  15 F= -.25492843E+04 E0= -.25492843E+04  d E =-.254928E+04  mag=    -1.0004
  16 F= -.25493019E+04 E0= -.25493019E+04  d E =-.254930E+04  mag=    -0.9996
  17 F= -.25492828E+04 E0= -.25492828E+04  d E =-.254928E+04  mag=    -0.9997
  18 F= -.25493220E+04 E0= -.25493220E+04  d E =-.254932E+04  mag=    -1.0002
  19 F= -.25493286E+04 E0= -.25493286E+04  d E =-.254933E+04  mag=    -0.9999
  20 F= -.25493312E+04 E0= -.25493312E+04  d E =-.254933E+04  mag=    -1.0001
  21 F= -.25492875E+04 E0= -.25492875E+04  d E =-.254929E+04  mag=    -0.9998
  22 F= -.25493369E+04 E0= -.25493369E+04  d E =-.254934E+04  mag=    -1.0002
  23 F= -.25493419E+04 E0= -.25493419E+04  d E =-.254934E+04  mag=    -1.0000
  24 F= -.25493397E+04 E0= -.25493397E+04  d E =-.254934E+04  mag=    -0.9997
  25 F= -.25493438E+04 E0= -.25493438E+04  d E =-.254934E+04  mag=    -1.0000
  26 F= -.25493462E+04 E0= -.25493462E+04  d E =-.254935E+04  mag=    -1.0003
  27 F= -.25493472E+04 E0= -.25493472E+04  d E =-.254935E+04  mag=    -0.9999
  28 F= -.25493480E+04 E0= -.25493480E+04  d E =-.254935E+04  mag=    -0.9998
  29 F= -.25493464E+04 E0= -.25493464E+04  d E =-.254935E+04  mag=    -0.9999
  30 F= -.25493494E+04 E0= -.25493494E+04  d E =-.254935E+04  mag=    -1.0000
  31 F= -.25493505E+04 E0= -.25493505E+04  d E =-.254935E+04  mag=    -1.0000
  32 F= -.25493509E+04 E0= -.25493509E+04  d E =-.254935E+04  mag=    -0.9999
  33 F= -.25493509E+04 E0= -.25493509E+04  d E =-.254935E+04  mag=    -0.9999
   1 F= -.25493509E+04 E0= -.25493509E+04  d E =-.505393E-16  mag=    -1.0000

       N       E                     dE             d eps       ncg     rms          rms(c)
...
DAV:   6    -0.254935937363E+04   -0.17678E-03   -0.14809E-02  2400   0.274E-01    0.762E-01
DAV:   7    -0.254935043686E+04    0.89368E-02   -0.35239E-02  2032   0.418E-01    0.270E-01
DAV:   8    -0.254935144561E+04   -0.10088E-02   -0.13212E-02  1912   0.187E-01    0.198E-01
DAV:   9    -0.254935120184E+04    0.24377E-03   -0.10655E-03  1600   0.770E-02    0.161E-01
DAV:  10    -0.254935092974E+04    0.27210E-03   -0.54181E-04  1232   0.542E-02    0.106E-01
DAV:  11    -0.254935087297E+04    0.56771E-04   -0.16264E-03  1824   0.731E-02
   1 F= -.25493509E+04 E0= -.25493509E+04  d E =-.505393E-16  mag=    -1.0000

  free  energy   TOTEN  =     -2549.35087297 eV
  energy  without entropy=    -2549.35087297  energy(sigma->0) =    -2549.35087297
```

It has 3 holes more than the nominal charges would give. It started from PET-MAD's structure, with the bonds round one or two ions bent to hold the extra charge, slightly shaken. In 35 steps F fell by 2.08 eV, E0 ended at −2549.3509 eV, and the largest force ended at 0.063 eV/Å. The cell's moment is −1.00 μB, against 0.00 without the defect. The relaxation and the second sampling of k took 135 min of wall time on 16 CPU cores.

Its atoms are Cl 1 to 8, Sc 9 to 11, Fe 12 to 15, Br 16 to 63 and Tl 64 to 95. These are the relaxed atoms nearest to the defect, and any others that moved far, with the moments that VASP found in their spheres.

| Atom | From the defect (Å) | Offset x, y, z (Å) | Moved (Å) | Moment (μB) |
|---|---|---|---|---|
| Br48 | 2.57 | −1.68 −1.92 −0.23 | 0.69 | −0.33 |
| Cl7 | 2.59 | −1.58 1.71 1.12 | 0.23 | −0.01 |
| Br18 | 2.67 | 0.06 −1.69 2.06 | 0.41 | −0.31 |
| Cl1 | 2.85 | 2.07 1.67 1.04 | 0.46 | 0.00 |
| Br20 | 3.13 | 0.15 1.82 −2.54 | 0.63 | 0.00 |
| Tl84 | 3.47 | −2.97 0.97 −1.51 | 0.80 | −0.01 |
| Br31 | 3.64 | 1.61 −1.73 −2.77 | 1.21 | 0.00 |
| Tl85 | 3.70 | 0.26 1.25 3.48 | 0.46 | −0.01 |
| Tl68 | 4.00 | 3.47 1.12 −1.65 | 0.34 | 0.00 |
| Tl79 | 4.01 | 0.27 4.00 −0.03 | 0.33 | 0.00 |
| Tl82 | 4.12 | −3.15 −0.60 2.59 | 0.23 | 0.00 |
| Tl76 | 4.15 | 2.23 −3.47 0.45 | 0.43 | 0.00 |
| Tl66 | 4.54 | 3.69 −0.47 2.61 | 0.23 | 0.00 |
| Tl67 | 4.58 | 0.68 0.04 −4.53 | 0.59 | 0.00 |
| Br43 | 5.11 | −1.97 −0.93 −4.62 | 0.52 | 0.06 |
| Br62 | 6.03 | 3.41 −3.60 3.44 | 0.31 | 0.00 |
| Br19 | 6.62 | 4.89 −0.84 −4.39 | 0.33 | 0.12 |
| Br39 | 6.88 | 0.47 −3.92 −5.64 | 0.46 | −0.01 |
| Br25 | 7.10 | 2.14 −0.72 −6.73 | 0.76 | 0.06 |
| Tl77 | 8.21 | 3.75 −3.68 −6.31 | 0.33 | 0.00 |

These pairs are much closer than any of their kind in the perfect crystal: Br–Br at 2.89 Å.

VASP's levels round the last filled one were these, in eV.

```
 spin component 1
 k-point     1 :       0.2300   -0.1050   -0.2500
  band No.  band energies     occupation
    431       0.9065      1.00000
    432       0.9337      1.00000
    433       0.9568      1.00000
    434       0.9858      1.00000
    435       1.0138      1.00000
    436       1.0656      1.00000
    437       1.7036      0.00000
    438       2.1063      0.00000
    439       2.6813      0.00000
    440       2.6937      0.00000
    441       2.7038      0.00000
    442       2.7156      0.00000
 spin component 2
 k-point     1 :       0.2300   -0.1050   -0.2500
  band No.  band energies     occupation
    432       0.9147      1.00000
    433       0.9358      1.00000
    434       0.9574      1.00000
    435       0.9827      1.00000
    436       1.0094      1.00000
    437       1.0580      1.00000
    438       2.0304      0.00000
    439       2.4341      0.00000
    440       2.4968      0.00000
    441       2.5094      0.00000
    442       2.5530      0.00000
    443       2.5866      0.00000
```

The mean potential at the atoms differs from the perfect cell's so that +0.102 eV is added to each, and the perfect cell's highest filled level, 1.111 eV, is taken away. The shares are from VASP's projections on the atoms.

| Spin | Band | Level (eV) | Filling | Atoms spanned | Largest shares |
|---|---|---|---|---|---|
| up | 436 | 0.06 | 1.00 | 44.4 | Tl87 5%, Br63 4%, Tl71 4% |
| up | 437 | 0.69 | 0.00 | 2.9 | Br48 43%, Br18 40% |
| up | 438 | 1.10 | 0.00 | 4.9 | Tl67 38%, Br31 14%, Br25 13% |
| down | 437 | 0.05 | 1.00 | 49.8 | Br39 5%, Tl87 4%, Tl71 4% |
| down | 438 | 1.02 | 0.00 | 6.8 | Tl67 30%, Br31 11%, Fe14 11% |
| down | 439 | 1.42 | 0.00 | 1.8 | Fe14 73%, Br45 7%, Fe12 5% |
| down | 440 | 1.49 | 0.00 | 1.5 | Fe14 80%, Fe12 9% |

E_defect − E_perfect = −2549.3509 − (−2569.5917) = 20.241 eV.

With the second sampling of k the same atoms gave this.

```
   1 F= -.25492966E+04 E0= -.25492966E+04  d E =-.473326E-17  mag=    -0.9998
```

There the difference is −2549.2966 − (−2569.5137) = 20.217 eV. The error bar is √(0.024² + 0.003²), which is rounded to 0.03 eV.

Against the pure elements, with E_F = 0, E_f = 20.241 + (−11.085) = 9.16 ± 0.03 eV. It becomes 9.16 + (−7.38) = 1.77 eV when fixed by the rival phases.

##### Charge −1, started with one Tl oxidised by two

VASP printed this energy after each step of the relaxation, in eV, and then these last iterations.

```
   1 F= -.25454269E+04 E0= -.25454269E+04  d E =-.128230E-05  mag=    -0.0000
   1 F= -.25469049E+04 E0= -.25469049E+04  d E =-.377479E-06  mag=     0.0031
   1 F= -.25476643E+04 E0= -.25476643E+04  d E =-.718008E-11  mag=    -0.0000
   1 F= -.25479011E+04 E0= -.25479011E+04  d E =-.723324E-17  mag=    -0.0016
   1 F= -.25480587E+04 E0= -.25480587E+04  d E =-.253884E-21  mag=     0.0003
   1 F= -.25481262E+04 E0= -.25481262E+04  d E =-.104654E-18  mag=     0.0002
   1 F= -.25481835E+04 E0= -.25481835E+04  d E =-.629807E-30  mag=     0.0029
   1 F= -.25482177E+04 E0= -.25482177E+04  d E =-.293174E-32  mag=     0.0005
   1 F= -.25482431E+04 E0= -.25482431E+04  d E =-.153371E-30  mag=     0.0000
   1 F= -.25482642E+04 E0= -.25482642E+04  d E =-.215415E-22  mag=    -0.0000
   1 F= -.25482757E+04 E0= -.25482757E+04  d E =-.244077E-17  mag=    -0.0000
   1 F= -.25482893E+04 E0= -.25482893E+04  d E =-.246222E-12  mag=    -0.0000
   1 F= -.25482955E+04 E0= -.25482955E+04  d E =-.365381E-13  mag=    -0.0000

       N       E                     dE             d eps       ncg     rms          rms(c)
...
DAV:   9    -0.254830223671E+04   -0.29676E-02   -0.90129E-02  2552   0.479E-01    0.547E-01
DAV:  10    -0.254830012500E+04    0.21117E-02   -0.84246E-03  2008   0.143E-01    0.438E-01
DAV:  11    -0.254829706729E+04    0.30577E-02   -0.54954E-03  2440   0.169E-01    0.245E-01
DAV:  12    -0.254829497853E+04    0.20888E-02   -0.11091E-02  2288   0.282E-01    0.173E-01
DAV:  13    -0.254829557463E+04   -0.59610E-03   -0.10926E-02  1936   0.159E-01    0.200E-01
DAV:  14    -0.254829550177E+04    0.72860E-04   -0.11564E-03  1504   0.724E-02
   1 F= -.25482955E+04 E0= -.25482955E+04  d E =-.365381E-13  mag=    -0.0000

  free  energy   TOTEN  =     -2548.29550177 eV
  energy  without entropy=    -2548.29550177  energy(sigma->0) =    -2548.29550177
```

It has 2 holes more than the nominal charges would give. It started from the atoms of charge −2, with that cation's neighbours drawn in. In 13 steps F fell by 2.87 eV, E0 ended at −2548.2955 eV, and the largest force ended at 0.072 eV/Å. The cell's moment is 0.00 μB, against 0.00 without the defect. The relaxation and the second sampling of k took 238 min of wall time on 16 CPU cores.

Its atoms are Cl 1 to 8, Sc 9 to 11, Fe 12 to 15, Br 16 to 63 and Tl 64 to 95. These are the relaxed atoms nearest to the defect, and any others that moved far, with the moments that VASP found in their spheres.

| Atom | From the defect (Å) | Offset x, y, z (Å) | Moved (Å) | Moment (μB) |
|---|---|---|---|---|
| Br18 | 2.72 | 0.32 −1.65 2.14 | 0.14 | 0.00 |
| Br48 | 2.82 | −2.44 −1.21 −0.73 | 0.46 | 0.00 |
| Cl7 | 2.82 | −1.53 1.99 1.30 | 0.43 | 0.00 |
| Cl1 | 2.87 | 2.11 1.66 1.03 | 0.48 | 0.00 |
| Tl84 | 2.96 | −2.44 1.36 −0.98 | 1.60 | 0.00 |
| Br31 | 3.02 | 1.41 −1.89 −1.89 | 0.37 | 0.00 |
| Br20 | 3.05 | −0.24 1.83 −2.43 | 0.38 | 0.00 |
| Tl68 | 3.73 | 3.17 0.92 −1.72 | 0.43 | 0.00 |
| Tl85 | 3.90 | 0.50 1.19 3.68 | 0.29 | 0.00 |
| Tl82 | 4.10 | −2.96 −0.70 2.74 | 0.38 | 0.00 |
| Tl79 | 4.23 | 0.56 4.19 −0.07 | 0.34 | 0.00 |
| Tl76 | 4.25 | 2.29 −3.54 0.56 | 0.29 | −0.01 |
| Tl66 | 4.59 | 3.68 −0.56 2.68 | 0.11 | 0.00 |
| Tl73 | 4.64 | −0.96 −3.57 −2.81 | 0.18 | 0.00 |
| Br61 | 5.38 | −3.63 3.66 −1.52 | 0.59 | 0.00 |
| Tl95 | 8.19 | 7.03 4.21 −0.16 | 0.36 | 0.00 |

VASP's levels round the last filled one were these, in eV.

```
 spin component 1
 k-point     1 :       0.2300   -0.1050   -0.2500
  band No.  band energies     occupation
    432       0.9413      1.00000
    433       0.9519      1.00000
    434       0.9895      1.00000
    435       1.0346      1.00000
    436       1.0363      1.00000
    437       1.1957      1.00000
    438       2.3142      0.00000
    439       2.5997      0.00000
    440       2.6094      0.00000
    441       2.6236      0.00000
    442       2.6379      0.00000
    443       2.6444      0.00000
 spin component 2
 k-point     1 :       0.2300   -0.1050   -0.2500
  band No.  band energies     occupation
    432       0.9376      1.00000
    433       0.9684      1.00000
    434       0.9913      1.00000
    435       1.0190      1.00000
    436       1.0351      1.00000
    437       1.2047      1.00000
    438       2.3123      0.00000
    439       2.6548      0.00000
    440       2.6723      0.00000
    441       2.6909      0.00000
    442       2.6953      0.00000
    443       2.7194      0.00000
```

The mean potential at the atoms differs from the perfect cell's so that +0.091 eV is added to each, and the perfect cell's highest filled level, 1.111 eV, is taken away. The shares are from VASP's projections on the atoms.

| Spin | Band | Level (eV) | Filling | Atoms spanned | Largest shares |
|---|---|---|---|---|---|
| up | 437 | 0.18 | 1.00 | 11.5 | Br31 21%, Tl76 12%, Tl67 12% |
| up | 438 | 1.29 | 0.00 | 4.7 | Tl84 38%, Br48 17%, Br61 16% |
| down | 437 | 0.18 | 1.00 | 11.5 | Br31 20%, Tl76 13%, Tl67 11% |
| down | 438 | 1.29 | 0.00 | 4.6 | Tl84 38%, Br48 17%, Br61 16% |

VASP's potentials at the atoms were these, in eV.

```
       1 -95.6506       2 -96.4455       3 -96.4201       4 -96.4228       5 -96.4972
       6 -96.4500       7 -96.7078       8 -96.4639       9 -54.0224      10 -53.9646
      11 -53.9868      12 -55.4282      13 -55.4625      14 -55.3731      15 -55.4817
      16 -67.9341      17 -67.9734      18 -67.1804      19 -67.8727      20 -68.2700
      21 -67.8859      22 -68.0152      23 -67.9384      24 -67.8262      25 -67.9393
      26 -68.0172      27 -67.9069      28 -67.9842      29 -67.9689      30 -67.8797
      31 -67.1733      32 -67.9391      33 -68.0175      34 -67.9863      35 -68.0629
      36 -67.3855      37 -67.4193      38 -67.4902      39 -67.4308      40 -67.9102
      41 -68.0027      42 -67.8317      43 -67.8302      44 -67.7581      45 -67.8874
      46 -67.8512      47 -67.9814      48 -68.5223      49 -67.9426      50 -67.9332
      51 -67.8448      52 -67.9470      53 -68.0444      54 -67.9389      55 -67.9215
      56 -67.9486      57 -68.0078      58 -67.9856      59 -68.0825      60 -67.4919
      61 -68.5763      62 -67.3602      63 -67.2917      64 -92.4603      65 -92.5750
      66 -92.4036      67 -92.2714      68 -92.3068      69 -92.4966      70 -92.5520
      71 -92.4216      72 -92.6772      73 -92.5958      74 -92.5062      75 -92.6646
      76 -92.3824      77 -92.5892      78 -92.6293      79 -92.4609      80 -92.4357
      81 -92.6234      82 -92.5428      83 -92.2912      84 -94.0135      85 -92.3971
      86 -92.4977      87 -92.6573      88 -92.4901      89 -92.6693      90 -92.7981
      91 -92.6835      92 -92.7024      93 -92.5655      94 -92.5226      95 -92.6966
```

The point-charge model gives +0.090 eV for the images. Beyond 7.11 Å the 50 far atoms' potentials differ from the model's by +0.060 V, with a scatter of 0.059 V. So E_corr = 0.090 − (−1)(0.060) = +0.150 eV.

E_defect − E_perfect = −2548.2955 − (−2569.5917) = 21.296 eV.

With the second sampling of k the same atoms gave this.

```
   1 F= -.25482320E+04 E0= -.25482320E+04  d E =-.328660E-27  mag=    -0.0000
```

There the difference is −2548.2320 − (−2569.5137) = 21.282 eV. The error bar is √(0.015² + 0.059² + 0.004²), which is rounded to 0.06 eV.

Against the pure elements, with E_F = 0, E_f = 21.296 + (0.150) + (−11.085) + (−1)(1.107) = 9.25 ± 0.06 eV. It becomes 9.25 + (−7.38) = 1.87 eV when fixed by the rival phases.

##### Charge −1, another start

VASP printed this energy after each step of the relaxation, in eV, and then these last iterations.

```
   1 F= -.25459855E+04 E0= -.25459855E+04  d E =-.859509E-09  mag=     2.0003
   1 F= -.25470337E+04 E0= -.25470337E+04  d E =-.254703E+04  mag=     0.0109
   2 F= -.25472529E+04 E0= -.25472529E+04  d E =-.254725E+04  mag=    -0.0117
   3 F= -.25473206E+04 E0= -.25473206E+04  d E =-.254732E+04  mag=    -0.0038
   4 F= -.25473683E+04 E0= -.25473683E+04  d E =-.254737E+04  mag=     0.0010
   5 F= -.25473827E+04 E0= -.25473827E+04  d E =-.254738E+04  mag=     0.0007
   6 F= -.25473964E+04 E0= -.25473964E+04  d E =-.254740E+04  mag=     0.0002
   7 F= -.25474188E+04 E0= -.25474188E+04  d E =-.254742E+04  mag=     0.0008
   8 F= -.25474759E+04 E0= -.25474759E+04  d E =-.254748E+04  mag=     0.0005
   9 F= -.25475370E+04 E0= -.25475370E+04  d E =-.254754E+04  mag=     0.0030
  10 F= -.25476075E+04 E0= -.25476075E+04  d E =-.254761E+04  mag=    -0.0009
  11 F= -.25476166E+04 E0= -.25476166E+04  d E =-.254762E+04  mag=     0.0013
  12 F= -.25477080E+04 E0= -.25477080E+04  d E =-.254771E+04  mag=    -0.0006
  13 F= -.25477321E+04 E0= -.25477321E+04  d E =-.254773E+04  mag=     0.0012
  14 F= -.25477423E+04 E0= -.25477423E+04  d E =-.254774E+04  mag=    -0.0009
  15 F= -.25477506E+04 E0= -.25477506E+04  d E =-.254775E+04  mag=    -0.0003
  16 F= -.25477548E+04 E0= -.25477548E+04  d E =-.254775E+04  mag=    -0.0002
  17 F= -.25477560E+04 E0= -.25477560E+04  d E =-.254776E+04  mag=    -0.0006
  18 F= -.25477575E+04 E0= -.25477575E+04  d E =-.254776E+04  mag=     0.0009
  19 F= -.25477587E+04 E0= -.25477587E+04  d E =-.254776E+04  mag=     0.0000
  20 F= -.25477582E+04 E0= -.25477582E+04  d E =-.254776E+04  mag=     0.0005
  21 F= -.25477594E+04 E0= -.25477594E+04  d E =-.254776E+04  mag=     0.0006
  22 F= -.25477603E+04 E0= -.25477603E+04  d E =-.254776E+04  mag=     0.0005
  23 F= -.25477575E+04 E0= -.25477575E+04  d E =-.254776E+04  mag=    -0.0002
   1 F= -.25477610E+04 E0= -.25477610E+04  d E =-.628102E-12  mag=     0.0000

       N       E                     dE             d eps       ncg     rms          rms(c)
...
DAV:   4    -0.254775190309E+04    0.48499E-01   -0.52129E-01  1992   0.125E+00    0.911E-01
DAV:   5    -0.254776485120E+04   -0.12948E-01   -0.12530E-01  2432   0.544E-01    0.891E-01
DAV:   6    -0.254776418146E+04    0.66974E-03   -0.10169E-02  2400   0.209E-01    0.503E-01
DAV:   7    -0.254776054390E+04    0.36376E-02   -0.17220E-02  1888   0.268E-01    0.229E-01
DAV:   8    -0.254776108738E+04   -0.54348E-03   -0.73583E-03  1856   0.147E-01    0.123E-01
DAV:   9    -0.254776097101E+04    0.11637E-03   -0.36361E-04   984   0.556E-02
   1 F= -.25477610E+04 E0= -.25477610E+04  d E =-.628102E-12  mag=     0.0000

  free  energy   TOTEN  =     -2547.76097101 eV
  energy  without entropy=    -2547.76097101  energy(sigma->0) =    -2547.76097101
```

It has 2 holes more than the nominal charges would give. It started from the perfect crystal's positions, with the bonds round one or two ions bent to hold the extra charge, slightly shaken. In 25 steps F fell by 1.78 eV, E0 ended at −2547.7610 eV, and the largest force ended at 0.043 eV/Å. The cell's moment is 0.00 μB, against 0.00 without the defect. The relaxation and the second sampling of k took 128 min of wall time on 16 CPU cores.

Its atoms are Cl 1 to 8, Sc 9 to 11, Fe 12 to 15, Br 16 to 63 and Tl 64 to 95. These are the relaxed atoms nearest to the defect, and any others that moved far, with the moments that VASP found in their spheres.

| Atom | From the defect (Å) | Offset x, y, z (Å) | Moved (Å) | Moment (μB) |
|---|---|---|---|---|
| Br18 | 2.57 | 0.12 −1.67 1.94 | 0.38 | 0.31 |
| Cl7 | 2.61 | −1.59 1.73 1.15 | 0.21 | 0.00 |
| Br48 | 2.70 | −1.92 −1.90 −0.09 | 0.61 | 0.33 |
| Cl1 | 2.86 | 2.10 1.64 1.03 | 0.44 | 0.00 |
| Br20 | 3.09 | 0.08 1.78 −2.52 | 0.56 | −0.07 |
| Br31 | 3.21 | 1.55 −1.87 −2.09 | 0.60 | −0.14 |
| Tl84 | 3.43 | −2.90 0.95 −1.57 | 0.83 | 0.01 |
| Tl85 | 3.69 | 0.30 1.26 3.46 | 0.47 | 0.01 |
| Tl68 | 3.88 | 3.31 1.06 −1.72 | 0.31 | 0.00 |
| Tl79 | 3.91 | 0.30 3.90 −0.11 | 0.40 | −0.01 |
| Tl82 | 4.23 | −3.21 −0.50 2.71 | 0.16 | 0.00 |
| Tl76 | 4.25 | 2.31 −3.53 0.46 | 0.32 | −0.04 |
| Tl66 | 4.60 | 3.71 −0.47 2.68 | 0.16 | 0.01 |
| Tl67 | 4.62 | 0.78 −0.48 −4.52 | 0.15 | −0.20 |
| Tl88 | 5.87 | 0.21 −3.71 4.55 | 0.31 | 0.01 |
| Br62 | 6.03 | 3.33 −3.59 3.51 | 0.32 | −0.01 |

These pairs are much closer than any of their kind in the perfect crystal: Br–Br at 2.89 Å.

VASP's levels round the last filled one were these, in eV.

```
 spin component 1
 k-point     1 :       0.2300   -0.1050   -0.2500
  band No.  band energies     occupation
    432       0.8901      1.00000
    433       0.9245      1.00000
    434       0.9441      1.00000
    435       0.9703      1.00000
    436       1.0082      1.00000
    437       1.0435      1.00000
    438       1.4689      0.00000
    439       2.6262      0.00000
    440       2.6369      0.00000
    441       2.6514      0.00000
    442       2.6644      0.00000
    443       2.6759      0.00000
 spin component 2
 k-point     1 :       0.2300   -0.1050   -0.2500
  band No.  band energies     occupation
    432       0.9146      1.00000
    433       0.9216      1.00000
    434       0.9661      1.00000
    435       0.9922      1.00000
    436       1.0193      1.00000
    437       1.2007      1.00000
    438       1.6914      0.00000
    439       2.5889      0.00000
    440       2.6001      0.00000
    441       2.6231      0.00000
    442       2.6297      0.00000
    443       2.6518      0.00000
```

The mean potential at the atoms differs from the perfect cell's so that +0.085 eV is added to each, and the perfect cell's highest filled level, 1.111 eV, is taken away. The shares are from VASP's projections on the atoms.

| Spin | Band | Level (eV) | Filling | Atoms spanned | Largest shares |
|---|---|---|---|---|---|
| up | 437 | 0.02 | 1.00 | 41.8 | Br36 8%, Tl85 5%, Tl87 4% |
| up | 438 | 0.44 | 0.00 | 7.1 | Tl67 29%, Br31 17%, Br25 9% |
| down | 437 | 0.18 | 1.00 | 12 | Tl67 21%, Br31 12%, Br20 9% |
| down | 438 | 0.67 | 0.00 | 2.9 | Br48 42%, Br18 40% |

VASP's potentials at the atoms were these, in eV.

```
       1 -95.8045       2 -96.4339       3 -96.4656       4 -96.4460       5 -96.4374
       6 -96.4701       7 -95.8399       8 -96.4320       9 -54.0183      10 -53.9968
      11 -54.0022      12 -55.4443      13 -55.4267      14 -55.4906      15 -55.4629
      16 -67.8830      17 -67.9344      18 -68.2399      19 -67.8854      20 -67.5993
      21 -67.9538      22 -67.9009      23 -67.9083      24 -67.8545      25 -68.1702
      26 -68.0569      27 -67.8704      28 -67.9528      29 -67.9645      30 -67.9585
      31 -67.8134      32 -68.1760      33 -67.9434      34 -67.9760      35 -68.0959
      36 -67.4876      37 -67.3636      38 -67.4971      39 -67.5170      40 -67.8881
      41 -67.9553      42 -67.8858      43 -68.1269      44 -67.7776      45 -68.0002
      46 -67.8598      47 -67.9451      48 -68.2860      49 -67.9803      50 -68.0271
      51 -67.8115      52 -67.9346      53 -67.9493      54 -67.9263      55 -67.9745
      56 -67.9722      57 -67.9772      58 -67.9284      59 -68.0747      60 -67.4080
      61 -67.3844      62 -67.5289      63 -67.3849      64 -92.5137      65 -92.5558
      66 -92.5523      67 -92.9653      68 -92.2661      69 -92.5583      70 -92.5210
      71 -92.3842      72 -92.7234      73 -92.7017      74 -92.5166      75 -92.6628
      76 -92.7224      77 -92.6470      78 -92.6375      79 -92.4069      80 -92.4556
      81 -92.6401      82 -92.5381      83 -92.3883      84 -92.3967      85 -92.3879
      86 -92.4888      87 -92.4084      88 -92.6588      89 -92.7521      90 -92.5433
      91 -92.6313      92 -92.5932      93 -92.6111      94 -92.5990      95 -92.6348
```

The point-charge model gives +0.090 eV for the images. Beyond 7.11 Å the 51 far atoms' potentials differ from the model's by +0.060 V, with a scatter of 0.046 V. So E_corr = 0.090 − (−1)(0.060) = +0.150 eV.

E_defect − E_perfect = −2547.7610 − (−2569.5917) = 21.831 eV.

With the second sampling of k the same atoms gave this.

```
   1 F= -.25477071E+04 E0= -.25477071E+04  d E =-.149743E-13  mag=     0.0000
```

There the difference is −2547.7071 − (−2569.5137) = 21.807 eV. The error bar is √(0.024² + 0.046² + 0.006²), which is rounded to 0.05 eV.

Against the pure elements, with E_F = 0, E_f = 21.831 + (0.150) + (−11.085) + (−1)(1.107) = 9.79 ± 0.05 eV. It becomes 9.79 + (−7.38) = 2.40 eV when fixed by the rival phases. The first start shown for this charge has a formation energy lower by 0.535 eV, and that one counts.

##### Charge −2

VASP printed this energy after each step of the relaxation, in eV, and then these last iterations.

```
   1 F= -.25444836E+04 E0= -.25444836E+04  d E =-.192423E-11  mag=     1.0002
   1 F= -.25458645E+04 E0= -.25458645E+04  d E =-.254586E+04  mag=    -0.9968
   2 F= -.25463013E+04 E0= -.25463013E+04  d E =-.254630E+04  mag=    -0.9988
   3 F= -.25463854E+04 E0= -.25463854E+04  d E =-.254639E+04  mag=    -1.0033
   4 F= -.25464336E+04 E0= -.25464336E+04  d E =-.254643E+04  mag=    -1.0006
   5 F= -.25464482E+04 E0= -.25464482E+04  d E =-.254645E+04  mag=    -1.0019
   6 F= -.25464535E+04 E0= -.25464535E+04  d E =-.254645E+04  mag=    -1.0003
   7 F= -.25464494E+04 E0= -.25464494E+04  d E =-.254645E+04  mag=    -1.0000
   8 F= -.25464566E+04 E0= -.25464566E+04  d E =-.254646E+04  mag=    -1.0021
   9 F= -.25464350E+04 E0= -.25464350E+04  d E =-.254643E+04  mag=    -1.0029
  10 F= -.25464590E+04 E0= -.25464590E+04  d E =-.254646E+04  mag=    -0.9989
  11 F= -.25464608E+04 E0= -.25464608E+04  d E =-.254646E+04  mag=    -0.9993
  12 F= -.25464611E+04 E0= -.25464611E+04  d E =-.254646E+04  mag=    -1.0005
   1 F= -.25464614E+04 E0= -.25464614E+04  d E =-.479107E-16  mag=    -1.0000

       N       E                     dE             d eps       ncg     rms          rms(c)
...
DAV:   4    -0.254645720737E+04    0.28323E-01   -0.23929E-01  1880   0.900E-01    0.498E-01
DAV:   5    -0.254646305913E+04   -0.58518E-02   -0.69624E-02  2288   0.408E-01    0.615E-01
DAV:   6    -0.254646287034E+04    0.18880E-03   -0.75908E-03  2136   0.162E-01    0.341E-01
DAV:   7    -0.254646141631E+04    0.14540E-02   -0.54838E-03  1688   0.152E-01    0.226E-01
DAV:   8    -0.254646148758E+04   -0.71268E-04   -0.28960E-03  1760   0.100E-01    0.686E-02
DAV:   9    -0.254646144960E+04    0.37981E-04   -0.27064E-04   968   0.437E-02
   1 F= -.25464614E+04 E0= -.25464614E+04  d E =-.479107E-16  mag=    -1.0000

  free  energy   TOTEN  =     -2546.46144960 eV
  energy  without entropy=    -2546.46144960  energy(sigma->0) =    -2546.46144960
```

It has 1 hole more than the nominal charges would give. It started from the perfect crystal's positions, with the bonds round one or two ions bent to hold the extra charge, slightly shaken. In 14 steps F fell by 1.98 eV, E0 ended at −2546.4614 eV, and the largest force ended at 0.050 eV/Å. The cell's moment is −1.00 μB, against 0.00 without the defect. The relaxation and the second sampling of k took 92 min of wall time on 16 CPU cores.

Its atoms are Cl 1 to 8, Sc 9 to 11, Fe 12 to 15, Br 16 to 63 and Tl 64 to 95. These are the relaxed atoms nearest to the defect, and any others that moved far, with the moments that VASP found in their spheres.

| Atom | From the defect (Å) | Offset x, y, z (Å) | Moved (Å) | Moment (μB) |
|---|---|---|---|---|
| Cl7 | 2.62 | −1.60 1.74 1.14 | 0.23 | −0.01 |
| Br18 | 2.62 | 0.16 −1.73 1.96 | 0.37 | −0.31 |
| Br48 | 2.70 | −1.93 −1.88 −0.05 | 0.61 | −0.33 |
| Cl1 | 2.84 | 2.10 1.61 1.03 | 0.42 | 0.00 |
| Br31 | 3.11 | 1.50 −1.94 −1.91 | 0.46 | −0.01 |
| Br20 | 3.13 | 0.01 1.91 −2.48 | 0.55 | 0.00 |
| Tl84 | 3.40 | −2.87 0.96 −1.56 | 0.86 | −0.01 |
| Tl85 | 3.68 | 0.29 1.24 3.45 | 0.48 | −0.01 |
| Tl68 | 3.74 | 3.14 0.98 −1.77 | 0.42 | 0.00 |
| Tl79 | 3.95 | 0.30 3.94 −0.10 | 0.36 | 0.00 |
| Tl82 | 4.25 | −3.22 −0.52 2.73 | 0.13 | 0.00 |
| Tl76 | 4.37 | 2.43 −3.60 0.48 | 0.21 | −0.01 |
| Tl73 | 4.60 | −0.96 −3.57 −2.73 | 0.13 | 0.00 |
| Tl66 | 4.60 | 3.70 −0.50 2.69 | 0.15 | 0.00 |

These pairs are much closer than any of their kind in the perfect crystal: Br–Br at 2.90 Å.

VASP's levels round the last filled one were these, in eV.

```
 spin component 1
 k-point     1 :       0.2300   -0.1050   -0.2500
  band No.  band energies     occupation
    432       0.9181      1.00000
    433       0.9317      1.00000
    434       1.0045      1.00000
    435       1.0211      1.00000
    436       1.0603      1.00000
    437       1.2116      1.00000
    438       1.6890      0.00000
    439       2.5867      0.00000
    440       2.5943      0.00000
    441       2.6127      0.00000
    442       2.6276      0.00000
    443       2.6401      0.00000
 spin component 2
 k-point     1 :       0.2300   -0.1050   -0.2500
  band No.  band energies     occupation
    433       0.9145      1.00000
    434       0.9515      1.00000
    435       1.0030      1.00000
    436       1.0214      1.00000
    437       1.0651      1.00000
    438       1.2131      1.00000
    439       2.6150      0.00000
    440       2.6401      0.00000
    441       2.6522      0.00000
    442       2.6598      0.00000
    443       2.6718      0.00000
    444       2.6893      0.00000
```

The mean potential at the atoms differs from the perfect cell's so that +0.071 eV is added to each, and the perfect cell's highest filled level, 1.111 eV, is taken away. The shares are from VASP's projections on the atoms.

| Spin | Band | Level (eV) | Filling | Atoms spanned | Largest shares |
|---|---|---|---|---|---|
| up | 437 | 0.17 | 1.00 | 13.3 | Br31 16%, Tl67 16%, Br20 9% |
| up | 438 | 0.65 | 0.00 | 2.9 | Br48 42%, Br18 40% |
| down | 438 | 0.17 | 1.00 | 14 | Br31 16%, Tl67 15%, Br20 8% |
| down | 439 | 1.58 | 0.00 | 2.3 | Fe14 64%, Fe12 13%, Br45 6% |

VASP's potentials at the atoms were these, in eV.

```
       1 -95.7825       2 -96.4644       3 -96.4714       4 -96.4759       5 -96.4439
       6 -96.5154       7 -95.7851       8 -96.4827       9 -54.0538      10 -53.9990
      11 -54.0105      12 -55.4347      13 -55.4446      14 -55.4474      15 -55.5019
      16 -67.9263      17 -67.9427      18 -68.1747      19 -67.9075      20 -67.3074
      21 -67.9306      22 -67.9431      23 -67.9372      24 -67.8647      25 -67.9713
      26 -68.0273      27 -67.8818      28 -68.0046      29 -68.0134      30 -67.9708
      31 -67.2092      32 -67.9491      33 -67.9774      34 -68.0259      35 -68.0990
      36 -67.4518      37 -67.3712      38 -67.5156      39 -67.4210      40 -67.8950
      41 -68.0032      42 -67.9102      43 -67.9232      44 -67.8091      45 -67.9561
      46 -67.8897      47 -68.0016      48 -68.2480      49 -67.9465      50 -68.0237
      51 -67.8727      52 -67.9707      53 -67.9542      54 -67.9364      55 -68.0034
      56 -67.9643      57 -68.0362      58 -67.9465      59 -68.1225      60 -67.4444
      61 -67.4018      62 -67.4423      63 -67.4348      64 -92.5132      65 -92.6379
      66 -92.5863      67 -92.2427      68 -92.2646      69 -92.5704      70 -92.5914
      71 -92.4546      72 -92.7552      73 -92.6058      74 -92.5612      75 -92.7136
      76 -92.5362      77 -92.6607      78 -92.6688      79 -92.3154      80 -92.5229
      81 -92.6759      82 -92.5222      83 -92.4150      84 -92.3512      85 -92.3564
      86 -92.5461      87 -92.4666      88 -92.6994      89 -92.8194      90 -92.5612
      91 -92.5443      92 -92.6330      93 -92.5987      94 -92.5789      95 -92.6628
```

The point-charge model gives +0.360 eV for the images. Beyond 7.11 Å the 51 far atoms' potentials differ from the model's by +0.057 V, with a scatter of 0.037 V. So E_corr = 0.360 − (−2)(0.057) = +0.473 eV.

E_defect − E_perfect = −2546.4614 − (−2569.5917) = 23.130 eV.

With the second sampling of k the same atoms gave this.

```
   1 F= -.25463955E+04 E0= -.25463955E+04  d E =-.201236E-12  mag=    -0.9998
```

There the difference is −2546.3955 − (−2569.5137) = 23.118 eV. The error bar is √(0.012² + 0.074² + 0.004²), which is rounded to 0.08 eV.

Against the pure elements, with E_F = 0, E_f = 23.130 + (0.473) + (−11.085) + (−2)(1.107) = 10.30 ± 0.08 eV. It becomes 10.30 + (−7.38) = 2.92 eV when fixed by the rival phases.

##### Charge −3

VASP printed this energy after each step of the relaxation, in eV, and then these last iterations.

```
   1 F= -.25428249E+04 E0= -.25428249E+04  d E =-.347097E-28  mag=    -0.0000
   1 F= -.25445651E+04 E0= -.25445651E+04  d E =-.328986E-22  mag=    -0.0000
   1 F= -.25451119E+04 E0= -.25451119E+04  d E =-.214426E-20  mag=    -0.0000
   1 F= -.25452000E+04 E0= -.25452000E+04  d E =-.395515E-11  mag=    -0.0000
   1 F= -.25452465E+04 E0= -.25452465E+04  d E =-.365109E-52  mag=    -0.0000
   1 F= -.25452617E+04 E0= -.25452617E+04  d E =-.115970E-44  mag=     0.0000
   1 F= -.25452677E+04 E0= -.25452677E+04  d E =-.117669E-52  mag=     0.0000
   1 F= -.25452733E+04 E0= -.25452733E+04  d E =-.639296E-53  mag=     0.0000
   1 F= -.25452731E+04 E0= -.25452731E+04  d E =-.497764E-16  mag=     0.0000
   1 F= -.25452769E+04 E0= -.25452769E+04  d E =-.423602E-51  mag=     0.0000

       N       E                     dE             d eps       ncg     rms          rms(c)
...
DAV:  11    -0.254527727819E+04    0.32593E-02   -0.75499E-03  2256   0.282E-01    0.240E-01
DAV:  12    -0.254527714725E+04    0.13095E-03   -0.18415E-02  2440   0.316E-01    0.198E-01
DAV:  13    -0.254527788910E+04   -0.74185E-03   -0.90133E-03  1600   0.148E-01    0.294E-01
DAV:  14    -0.254527767864E+04    0.21046E-03   -0.47306E-04  1096   0.557E-02    0.262E-01
DAV:  15    -0.254527694807E+04    0.73057E-03   -0.19184E-03  1832   0.912E-02    0.151E-01
DAV:  16    -0.254527685426E+04    0.93805E-04   -0.17446E-03  1744   0.647E-02
   1 F= -.25452769E+04 E0= -.25452769E+04  d E =-.423602E-51  mag=     0.0000

  free  energy   TOTEN  =     -2545.27685426 eV
  energy  without entropy=    -2545.27685426  energy(sigma->0) =    -2545.27685426
```

At this charge every ion could keep its nominal one. It started from the perfect crystal's positions, slightly shaken. In 10 steps F fell by 2.45 eV, E0 ended at −2545.2769 eV, and the largest force ended at 0.018 eV/Å. The cell's moment is 0.00 μB, against 0.00 without the defect. The relaxation and the second sampling of k took 174 min of wall time on 16 CPU cores.

Its atoms are Cl 1 to 8, Sc 9 to 11, Fe 12 to 15, Br 16 to 63 and Tl 64 to 95. These are the relaxed atoms nearest to the defect, and any others that moved far, with the moments that VASP found in their spheres.

| Atom | From the defect (Å) | Offset x, y, z (Å) | Moved (Å) | Moment (μB) |
|---|---|---|---|---|
| Cl7 | 2.62 | −1.58 1.78 1.09 | 0.28 | 0.00 |
| Br18 | 2.84 | 0.55 −1.66 2.24 | 0.18 | 0.00 |
| Cl1 | 2.87 | 2.10 1.65 1.05 | 0.46 | 0.00 |
| Br48 | 2.92 | −2.22 −1.87 −0.30 | 0.41 | 0.00 |
| Br31 | 3.10 | 1.49 −1.94 −1.90 | 0.45 | 0.00 |
| Br20 | 3.12 | 0.01 1.90 −2.48 | 0.55 | 0.00 |
| Tl84 | 3.50 | −2.95 0.92 −1.64 | 0.76 | 0.00 |
| Tl68 | 3.68 | 3.09 0.97 −1.74 | 0.47 | 0.00 |
| Tl85 | 3.73 | 0.28 1.25 3.50 | 0.43 | 0.00 |
| Tl82 | 3.92 | −2.94 −0.61 2.51 | 0.45 | 0.00 |
| Tl79 | 3.95 | 0.30 3.94 −0.11 | 0.36 | 0.00 |
| Tl76 | 4.31 | 2.37 −3.55 0.55 | 0.23 | −0.01 |
| Tl73 | 4.54 | −1.03 −3.54 −2.65 | 0.14 | 0.00 |
| Tl66 | 4.59 | 3.66 −0.55 2.71 | 0.14 | 0.00 |

VASP's levels round the last filled one were these, in eV.

```
 spin component 1
 k-point     1 :       0.2300   -0.1050   -0.2500
  band No.  band energies     occupation
    433       0.9953      1.00000
    434       1.0215      1.00000
    435       1.0634      1.00000
    436       1.0806      1.00000
    437       1.0968      1.00000
    438       1.2367      1.00000
    439       2.5654      0.00000
    440       2.5749      0.00000
    441       2.5944      0.00000
    442       2.6116      0.00000
    443       2.6216      0.00000
    444       2.6438      0.00000
 spin component 2
 k-point     1 :       0.2300   -0.1050   -0.2500
  band No.  band energies     occupation
    433       1.0016      1.00000
    434       1.0181      1.00000
    435       1.0580      1.00000
    436       1.0940      1.00000
    437       1.0985      1.00000
    438       1.2393      1.00000
    439       2.5959      0.00000
    440       2.6131      0.00000
    441       2.6247      0.00000
    442       2.6380      0.00000
    443       2.6501      0.00000
    444       2.6687      0.00000
```

The mean potential at the atoms differs from the perfect cell's so that +0.062 eV is added to each, and the perfect cell's highest filled level, 1.111 eV, is taken away. The shares are from VASP's projections on the atoms.

| Spin | Band | Level (eV) | Filling | Atoms spanned | Largest shares |
|---|---|---|---|---|---|
| up | 438 | 0.19 | 1.00 | 16.9 | Br31 14%, Tl67 12%, Tl76 8% |
| up | 439 | 1.52 | 0.00 | 1.4 | Fe15 83%, Fe13 8% |
| down | 438 | 0.19 | 1.00 | 16.9 | Br31 15%, Tl67 12%, Tl76 9% |
| down | 439 | 1.55 | 0.00 | 2.5 | Fe14 60%, Fe12 17%, Br45 6% |

VASP's potentials at the atoms were these, in eV.

```
       1 -95.7863       2 -96.5026       3 -96.4365       4 -96.5175       5 -96.4307
       6 -96.5115       7 -95.7851       8 -96.5163       9 -54.0823      10 -53.9905
      11 -54.0353      12 -55.4463      13 -55.4604      14 -55.4672      15 -55.5073
      16 -67.9755      17 -67.9648      18 -67.2454      19 -67.9139      20 -67.3013
      21 -67.9564      22 -67.9830      23 -67.9666      24 -67.8681      25 -67.9801
      26 -68.0694      27 -67.9101      28 -68.0294      29 -68.0399      30 -67.9831
      31 -67.1785      32 -67.9808      33 -68.0135      34 -68.0641      35 -68.0899
      36 -67.4360      37 -67.4147      38 -67.4907      39 -67.3918      40 -67.9451
      41 -68.0162      42 -67.8883      43 -67.9692      44 -67.8304      45 -67.9737
      46 -67.9440      47 -68.0223      48 -67.2175      49 -67.9867      50 -68.0654
      51 -67.9230      52 -67.9845      53 -67.9901      54 -67.9306      55 -67.9753
      56 -67.9927      57 -68.0623      58 -67.9946      59 -68.1397      60 -67.4848
      61 -67.3940      62 -67.4499      63 -67.4026      64 -92.5753      65 -92.6707
      66 -92.4283      67 -92.2807      68 -92.2865      69 -92.5848      70 -92.6562
      71 -92.5173      72 -92.7550      73 -92.4876      74 -92.5773      75 -92.7676
      76 -92.4475      77 -92.6703      78 -92.7235      79 -92.3345      80 -92.5766
      81 -92.7091      82 -92.4623      83 -92.4358      84 -92.2515      85 -92.3214
      86 -92.5877      87 -92.4997      88 -92.6114      89 -92.8194      90 -92.5879
      91 -92.5890      92 -92.4869      93 -92.6879      94 -92.6301      95 -92.6798
```

The point-charge model gives +0.810 eV for the images. Beyond 7.11 Å the 51 far atoms' potentials differ from the model's by +0.055 V, with a scatter of 0.040 V. So E_corr = 0.810 − (−3)(0.055) = +0.974 eV.

E_defect − E_perfect = −2545.2769 − (−2569.5917) = 24.315 eV.

With the second sampling of k the same atoms gave this.

```
   1 F= -.25452148E+04 E0= -.25452148E+04  d E =-.655441E-12  mag=    -0.0000
```

There the difference is −2545.2148 − (−2569.5137) = 24.299 eV. The error bar is √(0.016² + 0.119² + 0.001²), which is rounded to 0.12 eV.

Against the pure elements, with E_F = 0, E_f = 24.315 + (0.974) + (−11.085) + (−3)(1.107) = 10.88 ± 0.12 eV. It becomes 10.88 + (−7.38) = 3.50 eV when fixed by the rival phases.

##### Its transition levels

Its lowest states cross where E_F = (9.25 − (8.24))/2 = 0.51 eV, from +1 to −1 and E_F = (10.88 − (9.25))/2 = 0.81 eV, from −1 to −3.

#### The Sc interstitial, from void 9

##### Charge +3

VASP printed this energy after each step of the relaxation, in eV, and then these last iterations.

```
   1 F= -.25911586E+04 E0= -.25911586E+04  d E =-.648271E-59  mag=     0.0000
   1 F= -.25915812E+04 E0= -.25915812E+04  d E =-.259158E+04  mag=     0.0000
   2 F= -.25917015E+04 E0= -.25917015E+04  d E =-.259170E+04  mag=    -0.0000
   3 F= -.25917648E+04 E0= -.25917648E+04  d E =-.259176E+04  mag=    -0.0000
   4 F= -.25917995E+04 E0= -.25917995E+04  d E =-.259180E+04  mag=     0.0000
   5 F= -.25918095E+04 E0= -.25918095E+04  d E =-.259181E+04  mag=    -0.0000
   6 F= -.25918199E+04 E0= -.25918199E+04  d E =-.259182E+04  mag=    -0.0000
   7 F= -.25918273E+04 E0= -.25918273E+04  d E =-.259183E+04  mag=    -0.0000
   8 F= -.25918276E+04 E0= -.25918276E+04  d E =-.259183E+04  mag=     0.0000
   9 F= -.25918258E+04 E0= -.25918258E+04  d E =-.259183E+04  mag=     0.0000
  10 F= -.25918264E+04 E0= -.25918264E+04  d E =-.259183E+04  mag=     0.0000
  11 F= -.25918281E+04 E0= -.25918281E+04  d E =-.259183E+04  mag=     0.0000
  12 F= -.25918247E+04 E0= -.25918247E+04  d E =-.259182E+04  mag=    -0.0000
  13 F= -.25918304E+04 E0= -.25918304E+04  d E =-.259183E+04  mag=    -0.0000
  14 F= -.25918304E+04 E0= -.25918304E+04  d E =-.259183E+04  mag=     0.0000
   1 F= -.25918306E+04 E0= -.25918306E+04  d E =-.390955E-11  mag=     0.0000

       N       E                     dE             d eps       ncg     rms          rms(c)
DAV:   1    -0.259183076161E+04   -0.25918E+04   -0.64791E-03  2376   0.300E-01    0.916E-02
DAV:   2    -0.259183089168E+04   -0.13008E-03   -0.30256E-03  1784   0.923E-02    0.790E-02
DAV:   3    -0.259183079502E+04    0.96660E-04   -0.13744E-04   952   0.413E-02    0.642E-02
DAV:   4    -0.259183060900E+04    0.18602E-03   -0.11569E-04   944   0.430E-02
   1 F= -.25918306E+04 E0= -.25918306E+04  d E =-.390955E-11  mag=     0.0000

  free  energy   TOTEN  =     -2591.83060900 eV
  energy  without entropy=    -2591.83060900  energy(sigma->0) =    -2591.83060900
```

At this charge every ion could keep its nominal one. It started from PET-MAD's structure, slightly shaken. In 16 steps F fell by 0.67 eV, E0 ended at −2591.8306 eV, and the largest force ended at 0.077 eV/Å. The cell's moment is 0.00 μB, against 0.00 without the defect. The relaxation and the second sampling of k took 160 min of wall time on 16 CPU cores.

Its atoms are Cl 1 to 8, Sc 9 to 13, Fe 14 to 17, Br 18 to 65 and Tl 66 to 97. These are the relaxed atoms nearest to the defect, and any others that moved far, with the moments that VASP found in their spheres.

| Atom | From the defect (Å) | Offset x, y, z (Å) | Moved (Å) | Moment (μB) |
|---|---|---|---|---|
| Sc13 (the defect's) | 0.00 | 0.00 0.00 0.00 |  | 0.00 |
| Br38 | 2.57 | 1.58 0.23 −2.02 | 1.31 | 0.00 |
| Br58 | 2.62 | 1.54 −1.78 1.15 | 0.44 | 0.05 |
| Br23 | 2.63 | −1.31 −1.83 −1.35 | 0.34 | 0.06 |
| Br53 | 2.68 | 1.14 2.00 1.36 | 0.45 | 0.00 |
| Br24 | 2.69 | −1.54 1.97 −1.00 | 0.47 | 0.00 |
| Br28 | 2.91 | −1.71 −1.26 1.99 | 0.86 | 0.07 |
| Fe14 | 3.63 | −0.81 −3.43 0.88 | 0.15 | 4.02 |
| Sc10 | 4.10 | −1.02 3.83 1.06 | 0.24 | 0.00 |
| Br36 | 4.14 | −2.32 2.19 2.64 | 0.19 | 0.00 |
| Tl77 | 4.15 | 0.40 0.28 4.12 | 0.51 | 0.00 |
| Tl80 | 4.16 | −4.14 0.27 0.26 | 0.77 | 0.01 |
| Tl96 | 4.20 | 4.19 0.20 0.19 | 0.47 | 0.01 |
| Tl92 | 4.38 | −1.51 0.14 −4.11 | 0.36 | 0.00 |
| Tl87 | 4.45 | 2.81 −2.84 −1.97 | 0.46 | 0.00 |
| Cl6 | 5.18 | 0.60 5.14 −0.24 | 0.34 | 0.00 |
| Br21 | 5.53 | −0.55 −4.62 2.99 | 0.31 | 0.14 |
| Tl76 | 7.22 | 6.18 0.13 −3.74 | 0.40 | 0.00 |

These pairs are much closer than any of their kind in the perfect crystal: Fe–Sc at 3.63 Å and Sc–Sc at 4.10 Å.

VASP's levels round the last filled one were these, in eV.

```
 spin component 1
 k-point     1 :       0.2300   -0.1050   -0.2500
  band No.  band energies     occupation
    441       1.0499      1.00000
    442       1.0662      1.00000
    443       1.1033      1.00000
    444       1.1681      1.00000
    445       1.1919      1.00000
    446       1.2350      1.00000
    447       2.8566      0.00000
    448       2.8755      0.00000
    449       2.8825      0.00000
    450       2.9045      0.00000
    451       2.9176      0.00000
    452       2.9281      0.00000
 spin component 2
 k-point     1 :       0.2300   -0.1050   -0.2500
  band No.  band energies     occupation
    441       1.0554      1.00000
    442       1.0710      1.00000
    443       1.0952      1.00000
    444       1.1643      1.00000
    445       1.1875      1.00000
    446       1.2260      1.00000
    447       2.4755      0.00000
    448       2.4924      0.00000
    449       2.5564      0.00000
    450       2.5921      0.00000
    451       2.6507      0.00000
    452       2.8378      0.00000
```

The mean potential at the atoms differs from the perfect cell's so that −0.059 eV is added to each, and the perfect cell's highest filled level, 1.111 eV, is taken away. The shares are from VASP's projections on the atoms.

| Spin | Band | Level (eV) | Filling | Atoms spanned | Largest shares |
|---|---|---|---|---|---|
| up | 446 | 0.06 | 1.00 | 34.8 | Tl89 7%, Br64 6%, Br63 5% |
| up | 447 | 1.69 | 0.00 | 2.2 | Fe17 66%, Fe15 10%, Br43 7% |
| down | 446 | 0.06 | 1.00 | 29.6 | Br64 9%, Tl89 6%, Br63 5% |
| down | 447 | 1.31 | 0.00 | 1.5 | Fe14 81%, Br27 6%, Br21 5% |
| down | 448 | 1.32 | 0.00 | 1.4 | Fe14 83%, Br27 5%, Br56 4% |
| down | 449 | 1.39 | 0.00 | 1.4 | Fe14 85%, Br21 4%, Br27 4% |
| down | 450 | 1.42 | 0.00 | 1.3 | Fe14 87%, Br56 4%, Br21 3% |
| down | 451 | 1.48 | 0.00 | 1.7 | Fe14 76%, Br28 5%, Br56 5% |

VASP's potentials at the atoms were these, in eV.

```
       1 -96.2757       2 -96.1431       3 -96.2410       4 -96.3872       5 -96.2189
       6 -96.3139       7 -96.1935       8 -96.2385       9 -53.7894      10 -53.9635
      11 -53.7898      12 -53.7373      13 -54.5169      14 -55.5081      15 -55.2027
      16 -55.2716      17 -55.2294      18 -67.7883      19 -67.6877      20 -67.6489
      21 -68.1754      22 -67.6720      23 -68.4558      24 -68.4632      25 -67.6739
      26 -67.6118      27 -68.1505      28 -68.4406      29 -67.6948      30 -67.7453
      31 -67.7092      32 -67.7456      33 -67.7254      34 -67.8006      35 -67.7167
      36 -67.6447      37 -67.7999      38 -68.1346      39 -67.3726      40 -67.2584
      41 -67.1827      42 -67.6245      43 -67.7435      44 -67.6856      45 -67.7789
      46 -67.6766      47 -67.8353      48 -67.7774      49 -67.7037      50 -67.6325
      51 -67.8225      52 -67.8725      53 -68.4400      54 -67.6906      55 -67.7007
      56 -68.0843      57 -67.7467      58 -68.3717      59 -67.7109      60 -67.7029
      61 -67.8507      62 -67.3919      63 -67.2995      64 -67.1719      65 -67.2398
      66 -92.1334      67 -92.2503      68 -92.2963      69 -92.1955      70 -92.3114
      71 -92.3414      72 -92.3455      73 -92.0686      74 -92.3881      75 -92.4262
      76 -92.5842      77 -92.6312      78 -92.2975      79 -92.4559      80 -92.5442
      81 -92.5021      82 -92.2490      83 -92.3207      84 -92.3571      85 -92.2825
      86 -92.1324      87 -92.4348      88 -92.3269      89 -92.0282      90 -92.3414
      91 -92.3922      92 -92.4897      93 -92.4294      94 -92.3946      95 -92.1623
      96 -92.4764      97 -92.4170
```

The point-charge model gives +0.810 eV for the images. Beyond 7.11 Å the 46 far atoms' potentials differ from the model's by −0.056 V, with a scatter of 0.056 V. So E_corr = 0.810 − (+3)(−0.056) = +0.979 eV.

E_defect − E_perfect = −2591.8306 − (−2569.5917) = −22.239 eV.

With the second sampling of k the same atoms gave this.

```
   1 F= -.25917253E+04 E0= -.25917253E+04  d E =-.186393E-21  mag=    -0.0000
```

There the difference is −2591.7253 − (−2569.5137) = −22.212 eV. The error bar is √(0.027² + 0.169² + 0.006²), which is rounded to 0.17 eV.

Against the pure elements, with E_F = 0, E_f = −22.239 + (0.979) − (−11.085) + (+3)(1.107) = −6.85 ± 0.17 eV. It becomes −6.85 − (−7.38) = 0.53 eV when fixed by the rival phases.

##### Charge +2

VASP printed this energy after each step of the relaxation, in eV, and then these last iterations.

```
   1 F= -.25892679E+04 E0= -.25892679E+04  d E =-.412383E-14  mag=    -0.9986
   1 F= -.25898442E+04 E0= -.25898442E+04  d E =-.258984E+04  mag=    -0.9999
   2 F= -.25899940E+04 E0= -.25899940E+04  d E =-.258999E+04  mag=    -0.9999
   3 F= -.25900653E+04 E0= -.25900653E+04  d E =-.259007E+04  mag=    -1.0001
   4 F= -.25901127E+04 E0= -.25901127E+04  d E =-.259011E+04  mag=    -1.0000
   5 F= -.25901297E+04 E0= -.25901297E+04  d E =-.259013E+04  mag=    -0.9999
   6 F= -.25901419E+04 E0= -.25901419E+04  d E =-.259014E+04  mag=    -1.0000
   7 F= -.25901479E+04 E0= -.25901479E+04  d E =-.259015E+04  mag=    -1.0001
   8 F= -.25900844E+04 E0= -.25900844E+04  d E =-.259008E+04  mag=    -1.0002
   9 F= -.25901518E+04 E0= -.25901518E+04  d E =-.259015E+04  mag=    -0.9999
  10 F= -.25901533E+04 E0= -.25901533E+04  d E =-.259015E+04  mag=    -1.0000
  11 F= -.25901525E+04 E0= -.25901525E+04  d E =-.259015E+04  mag=    -1.0000
  12 F= -.25901548E+04 E0= -.25901548E+04  d E =-.259015E+04  mag=    -1.0000
  13 F= -.25901484E+04 E0= -.25901484E+04  d E =-.259015E+04  mag=    -0.9999
  14 F= -.25901556E+04 E0= -.25901556E+04  d E =-.259016E+04  mag=    -1.0000
  15 F= -.25901543E+04 E0= -.25901543E+04  d E =-.259015E+04  mag=    -1.0000
  16 F= -.25901559E+04 E0= -.25901559E+04  d E =-.259016E+04  mag=    -1.0000
   1 F= -.25901565E+04 E0= -.25901565E+04  d E =-.135543E-53  mag=    -1.0000

       N       E                     dE             d eps       ncg     rms          rms(c)
...
DAV:   4    -0.259015020657E+04    0.60751E-01   -0.35984E-01  1948   0.114E+00    0.662E-01
DAV:   5    -0.259016060036E+04   -0.10394E-01   -0.12317E-01  2552   0.537E-01    0.774E-01
DAV:   6    -0.259016005918E+04    0.54118E-03   -0.72911E-03  2264   0.187E-01    0.494E-01
DAV:   7    -0.259015674200E+04    0.33172E-02   -0.11648E-02  2016   0.248E-01    0.280E-01
DAV:   8    -0.259015654879E+04    0.19321E-03   -0.74747E-03  1936   0.166E-01    0.126E-01
DAV:   9    -0.259015649744E+04    0.51349E-04   -0.14575E-03  1664   0.715E-02
   1 F= -.25901565E+04 E0= -.25901565E+04  d E =-.135543E-53  mag=    -1.0000

  free  energy   TOTEN  =     -2590.15649744 eV
  energy  without entropy=    -2590.15649744  energy(sigma->0) =    -2590.15649744
```

It has 1 electron more than the nominal charges would give. It started from PET-MAD's structure, with the bonds round one or two ions bent to hold the extra charge, slightly shaken. In 18 steps F fell by 0.89 eV, E0 ended at −2590.1565 eV, and the largest force ended at 0.025 eV/Å. The cell's moment is −1.00 μB, against 0.00 without the defect. The relaxation and the second sampling of k took 191 min of wall time on 16 CPU cores.

Its atoms are Cl 1 to 8, Sc 9 to 13, Fe 14 to 17, Br 18 to 65 and Tl 66 to 97. These are the relaxed atoms nearest to the defect, and any others that moved far, with the moments that VASP found in their spheres.

| Atom | From the defect (Å) | Offset x, y, z (Å) | Moved (Å) | Moment (μB) |
|---|---|---|---|---|
| Sc13 (the defect's) | 0.00 | 0.00 0.00 0.00 |  | 0.00 |
| Br38 | 2.59 | 1.59 0.26 −2.02 | 1.32 | 0.00 |
| Br58 | 2.60 | 1.64 −1.64 1.17 | 0.51 | 0.01 |
| Br23 | 2.61 | −1.35 −1.74 −1.39 | 0.39 | 0.02 |
| Br53 | 2.71 | 1.13 2.06 1.34 | 0.46 | 0.00 |
| Br24 | 2.72 | −1.51 2.03 −1.01 | 0.48 | 0.00 |
| Br28 | 2.88 | −1.68 −1.20 2.01 | 0.84 | 0.02 |
| Fe14 | 3.59 | −0.80 −3.38 0.87 | 0.14 | 3.67 |
| Tl80 | 4.10 | −4.08 0.31 0.26 | 0.73 | 0.01 |
| Tl77 | 4.13 | 0.44 0.32 4.09 | 0.50 | 0.00 |
| Sc10 | 4.15 | −1.00 3.89 1.05 | 0.25 | 0.00 |
| Br36 | 4.18 | −2.32 2.27 2.64 | 0.22 | 0.00 |
| Tl96 | 4.23 | 4.22 0.24 0.18 | 0.48 | 0.00 |
| Tl92 | 4.39 | −1.49 0.17 −4.12 | 0.36 | −0.01 |
| Tl87 | 4.42 | 2.79 −2.82 −1.94 | 0.41 | 0.00 |
| Cl6 | 5.22 | 0.61 5.17 −0.27 | 0.36 | 0.00 |
| Tl76 | 7.26 | 6.22 0.17 −3.74 | 0.42 | 0.00 |

These pairs are much closer than any of their kind in the perfect crystal: Fe–Sc at 3.59 Å and Sc–Sc at 4.15 Å.

VASP's levels round the last filled one were these, in eV.

```
 spin component 1
 k-point     1 :       0.2300   -0.1050   -0.2500
  band No.  band energies     occupation
    441       1.0434      1.00000
    442       1.0688      1.00000
    443       1.1111      1.00000
    444       1.1413      1.00000
    445       1.1976      1.00000
    446       1.2191      1.00000
    447       2.8075      0.00000
    448       2.8196      0.00000
    449       2.8305      0.00000
    450       2.8517      0.00000
    451       2.8611      0.00000
    452       2.8726      0.00000
 spin component 2
 k-point     1 :       0.2300   -0.1050   -0.2500
  band No.  band energies     occupation
    442       1.0548      1.00000
    443       1.0881      1.00000
    444       1.1420      1.00000
    445       1.1800      1.00000
    446       1.1995      1.00000
    447       1.3544      1.00000
    448       2.8639      0.00000
    449       2.8790      0.00000
    450       2.8872      0.00000
    451       2.9281      0.00000
    452       2.9854      0.00000
    453       3.8194      0.00000
```

The mean potential at the atoms differs from the perfect cell's so that −0.093 eV is added to each, and the perfect cell's highest filled level, 1.111 eV, is taken away. The shares are from VASP's projections on the atoms.

| Spin | Band | Level (eV) | Filling | Atoms spanned | Largest shares |
|---|---|---|---|---|---|
| up | 446 | 0.01 | 1.00 | 36 | Br41 8%, Tl69 7%, Tl66 5% |
| up | 447 | 1.60 | 0.00 | 2.2 | Fe17 66%, Fe15 12%, Br43 6% |
| down | 447 | 0.15 | 1.00 | 2.4 | Fe14 64%, Br27 7%, Br21 7% |
| down | 448 | 1.66 | 0.00 | 1.3 | Fe16 87%, Br45 3%, Br47 3% |

VASP's potentials at the atoms were these, in eV.

```
       1 -96.2130       2 -96.1834       3 -96.2254       4 -96.4261       5 -96.1852
       6 -96.3679       7 -96.1842       8 -96.3068       9 -53.7794      10 -53.9849
      11 -53.7884      12 -53.7928      13 -54.4371      14 -52.7891      15 -55.2559
      16 -55.2351      17 -55.2789      18 -67.8133      19 -67.7606      20 -67.6825
      21 -67.5720      22 -67.6343      23 -68.2659      24 -68.4435      25 -67.7303
      26 -67.6269      27 -67.5224      28 -68.2648      29 -67.7462      30 -67.8046
      31 -67.7536      32 -67.7218      33 -67.7278      34 -67.8251      35 -67.7787
      36 -67.6797      37 -67.8488      38 -68.0951      39 -67.3550      40 -67.2738
      41 -67.2082      42 -67.6925      43 -67.7776      44 -67.6707      45 -67.7108
      46 -67.7043      47 -67.8147      48 -67.8249      49 -67.7702      50 -67.6374
      51 -67.7889      52 -67.8730      53 -68.4006      54 -67.7691      55 -67.7435
      56 -67.7026      57 -67.7518      58 -68.1647      59 -67.7867      60 -67.7507
      61 -67.8729      62 -67.3780      63 -67.2984      64 -67.1891      65 -67.2547
      66 -92.1904      67 -92.3282      68 -92.3008      69 -92.1269      70 -92.2763
      71 -92.2842      72 -92.4101      73 -92.1439      74 -92.4228      75 -92.4544
      76 -92.6268      77 -92.6436      78 -92.3504      79 -92.3976      80 -92.5537
      81 -92.5398      82 -92.3294      83 -92.3749      84 -92.2852      85 -92.2315
      86 -92.1306      87 -92.4158      88 -92.4091      89 -92.1157      90 -92.3514
      91 -92.4119      92 -92.5190      93 -92.4806      94 -92.4009      95 -92.1924
      96 -92.4747      97 -92.4677
```

The point-charge model gives +0.360 eV for the images. Beyond 7.11 Å the 46 far atoms' potentials differ from the model's by −0.066 V, with a scatter of 0.047 V. So E_corr = 0.360 − (+2)(−0.066) = +0.492 eV.

E_defect − E_perfect = −2590.1565 − (−2569.5917) = −20.565 eV.

With the second sampling of k the same atoms gave this.

```
   1 F= -.25900517E+04 E0= -.25900517E+04  d E =-.677413E-60  mag=    -1.0000
```

There the difference is −2590.0517 − (−2569.5137) = −20.538 eV. The error bar is √(0.027² + 0.095² + 0.005²), which is rounded to 0.10 eV.

Against the pure elements, with E_F = 0, E_f = −20.565 + (0.492) − (−11.085) + (+2)(1.107) = −6.77 ± 0.10 eV. It becomes −6.77 − (−7.38) = 0.61 eV when fixed by the rival phases.

##### Charge +1

VASP printed this energy after each step of the relaxation, in eV, and then these last iterations.

```
   1 F= -.25868860E+04 E0= -.25868860E+04  d E =-.120683E-18  mag=     0.0003
   1 F= -.25874519E+04 E0= -.25874519E+04  d E =-.258745E+04  mag=    -0.0071
   2 F= -.25878167E+04 E0= -.25878167E+04  d E =-.258782E+04  mag=    -0.0004
   3 F= -.25880406E+04 E0= -.25880406E+04  d E =-.258804E+04  mag=     0.0002
   4 F= -.25880953E+04 E0= -.25880953E+04  d E =-.258810E+04  mag=     0.0004
   5 F= -.25881145E+04 E0= -.25881145E+04  d E =-.258811E+04  mag=     0.0002
   6 F= -.25881313E+04 E0= -.25881313E+04  d E =-.258813E+04  mag=     0.0001
   7 F= -.25881393E+04 E0= -.25881393E+04  d E =-.258814E+04  mag=    -0.0001
   8 F= -.25881426E+04 E0= -.25881426E+04  d E =-.258814E+04  mag=    -0.0002
   9 F= -.25881441E+04 E0= -.25881441E+04  d E =-.258814E+04  mag=     0.0002
   1 F= -.25881459E+04 E0= -.25881459E+04  d E =-.589740E-31  mag=     0.0000
   1 F= -.25880326E+04 E0= -.25880326E+04  d E =-.124034E-34  mag=     0.0000
   1 F= -.25881430E+04 E0= -.25881430E+04  d E =-.320103E-12  mag=     0.0014

       N       E                     dE             d eps       ncg     rms          rms(c)
...
DAV:  25    -0.258814116863E+04   -0.14082E-02   -0.97951E-03  2248   0.230E-01    0.720E-01
DAV:  26    -0.258814028270E+04    0.88593E-03   -0.15401E-02  1968   0.522E-01    0.453E-01
DAV:  27    -0.258814160560E+04   -0.13229E-02   -0.13605E-02  2184   0.282E-01    0.332E-01
DAV:  28    -0.258814183288E+04   -0.22728E-03   -0.62121E-03  1912   0.293E-01    0.187E-01
DAV:  29    -0.258814277040E+04   -0.93752E-03   -0.30235E-03  1752   0.161E-01    0.207E-01
DAV:  30    -0.258814295297E+04   -0.18257E-03   -0.13783E-03  1440   0.150E-01
   1 F= -.25881430E+04 E0= -.25881430E+04  d E =-.320103E-12  mag=     0.0014

  free  energy   TOTEN  =     -2588.14295297 eV
  energy  without entropy=    -2588.14295297  energy(sigma->0) =    -2588.14295297
```

It has 2 electrons more than the nominal charges would give. It started from PET-MAD's structure, with the bonds round one or two ions bent to hold the extra charge, slightly shaken. In 13 steps F fell by 1.26 eV, E0 ended at −2588.1429 eV, and the largest force ended at 0.084 eV/Å. The cell's moment is 0.00 μB, against 0.00 without the defect. The relaxation and the second sampling of k took 197 min of wall time on 16 CPU cores.

Its atoms are Cl 1 to 8, Sc 9 to 13, Fe 14 to 17, Br 18 to 65 and Tl 66 to 97. These are the relaxed atoms nearest to the defect, and any others that moved far, with the moments that VASP found in their spheres.

| Atom | From the defect (Å) | Offset x, y, z (Å) | Moved (Å) | Moment (μB) |
|---|---|---|---|---|
| Sc13 (the defect's) | 0.00 | 0.00 0.00 0.00 |  | 0.00 |
| Br38 | 2.58 | 1.60 0.24 −2.02 | 1.33 | 0.00 |
| Br58 | 2.59 | 1.64 −1.63 1.17 | 0.51 | 0.01 |
| Br23 | 2.61 | −1.37 −1.74 −1.39 | 0.38 | 0.02 |
| Br53 | 2.70 | 1.14 2.07 1.32 | 0.45 | 0.00 |
| Br24 | 2.73 | −1.51 2.03 −1.03 | 0.46 | 0.00 |
| Br28 | 2.88 | −1.68 −1.20 2.02 | 0.83 | 0.02 |
| Fe14 | 3.60 | −0.84 −3.40 0.86 | 0.15 | 3.67 |
| Tl80 | 4.08 | −4.06 0.30 0.23 | 0.70 | 0.01 |
| Tl77 | 4.12 | 0.46 0.33 4.08 | 0.53 | −0.01 |
| Sc10 | 4.16 | −1.01 3.90 1.02 | 0.25 | 0.00 |
| Br36 | 4.16 | −2.32 2.27 2.61 | 0.21 | 0.00 |
| Tl96 | 4.23 | 4.22 0.26 0.18 | 0.48 | 0.00 |
| Tl92 | 4.41 | −1.49 0.20 −4.15 | 0.36 | 0.00 |
| Tl87 | 4.42 | 2.78 −2.82 −1.96 | 0.41 | 0.00 |
| Cl6 | 5.25 | 0.61 5.21 −0.25 | 0.34 | 0.00 |
| Br62 | 5.55 | −4.76 0.30 −2.85 | 0.32 | 0.00 |
| Tl76 | 7.21 | 6.13 0.20 −3.79 | 0.34 | 0.00 |
| Br63 | 7.49 | −1.74 0.25 −7.28 | 0.31 | 0.00 |
| Fe15 | 7.57 | 1.95 4.48 −5.78 | 0.14 | −3.69 |

These pairs are much closer than any of their kind in the perfect crystal: Fe–Sc at 3.60 Å and Sc–Sc at 4.16 Å.

VASP's levels round the last filled one were these, in eV.

```
 spin component 1
 k-point     1 :       0.2300   -0.1050   -0.2500
  band No.  band energies     occupation
    442       1.0828      1.00000
    443       1.1005      1.00000
    444       1.1590      1.00000
    445       1.1829      1.00000
    446       1.2171      1.00000
    447       1.6494      1.00000
    448       2.8395      0.00000
    449       2.8549      0.00000
    450       2.8813      0.00000
    451       2.8945      0.00000
    452       2.9680      0.00000
    453       3.7999      0.00000
 spin component 2
 k-point     1 :       0.2300   -0.1050   -0.2500
  band No.  band energies     occupation
    442       1.1049      1.00000
    443       1.1462      1.00000
    444       1.1688      1.00000
    445       1.1926      1.00000
    446       1.2398      1.00000
    447       1.3120      1.00000
    448       2.8297      0.00000
    449       2.8423      0.00000
    450       2.8513      0.00000
    451       2.8898      0.00000
    452       2.9513      0.00000
    453       3.7831      0.00000
```

The mean potential at the atoms differs from the perfect cell's so that −0.127 eV is added to each, and the perfect cell's highest filled level, 1.111 eV, is taken away. The shares are from VASP's projections on the atoms.

| Spin | Band | Level (eV) | Filling | Atoms spanned | Largest shares |
|---|---|---|---|---|---|
| up | 447 | 0.41 | 1.00 | 1.7 | Fe15 77%, Br55 4%, Br25 3% |
| up | 448 | 1.60 | 0.00 | 1.5 | Fe17 80%, Br43 5%, Br49 5% |
| down | 447 | 0.07 | 1.00 | 3 | Fe14 56%, Br27 7%, Br21 6% |
| down | 448 | 1.59 | 0.00 | 1.3 | Fe16 87%, Br45 3%, Br47 3% |

An extra carrier sits on Fe15, 7.6 Å away, so this state is a polaron at a distance from the defect, and a nearer ion might bind it more strongly.

VASP's potentials at the atoms were these, in eV.

```
       1 -96.2649       2 -96.2038       3 -96.2571       4 -96.4143       5 -96.2205
       6 -96.3536       7 -96.1957       8 -96.2996       9 -53.8010      10 -53.9828
      11 -53.8126      12 -53.8101      13 -54.4716      14 -52.8346      15 -52.4901
      16 -55.2712      17 -55.2467      18 -67.8213      19 -67.4125      20 -67.7123
      21 -67.6326      22 -67.6589      23 -68.3010      24 -68.4618      25 -67.3947
      26 -67.6508      27 -67.5838      28 -68.3298      29 -67.7695      30 -67.7885
      31 -67.7520      32 -67.7537      33 -67.7522      34 -67.8399      35 -67.5161
      36 -67.6940      37 -67.5464      38 -68.1116      39 -67.3787      40 -67.2800
      41 -67.2031      42 -67.7139      43 -67.7599      44 -67.6977      45 -67.7570
      46 -67.7499      47 -67.8349      48 -67.8500      49 -67.7503      50 -67.6466
      51 -67.8284      52 -67.8943      53 -68.4274      54 -67.4522      55 -67.4033
      56 -67.7493      57 -67.7724      58 -68.1989      59 -67.7839      60 -67.7812
      61 -67.8687      62 -67.4005      63 -67.2986      64 -67.1812      65 -67.2582
      66 -92.1545      67 -92.3158      68 -92.3565      69 -92.1965      70 -92.3432
      71 -92.3524      72 -92.4157      73 -92.1160      74 -92.4597      75 -92.3996
      76 -92.6685      77 -92.6670      78 -92.3179      79 -92.4439      80 -92.6004
      81 -92.4493      82 -92.3486      83 -92.3201      84 -92.3467      85 -92.2978
      86 -92.1887      87 -92.4695      88 -92.3288      89 -92.0819      90 -92.3185
      91 -92.4477      92 -92.4972      93 -92.4619      94 -92.3830      95 -92.2465
      96 -92.5172      97 -92.5127
```

Fe15, 7.6 Å away, lies 2.8 V from the far atoms' median, and its moment has gone from −4.04 to −3.69 μB, so it holds a carrier. So the alignment leaves out Fe15, Br19, Br25, Br37 and Br55.

The point-charge model gives +0.090 eV for the images. Beyond 7.11 Å the 41 remaining far atoms' potentials differ from the model's by −0.088 V, with a scatter of 0.060 V. So E_corr = 0.090 − (+1)(−0.088) = +0.178 eV.

E_defect − E_perfect = −2588.1429 − (−2569.5917) = −18.551 eV.

With the second sampling of k the same atoms gave this.

```
   1 F= -.25880440E+04 E0= -.25880440E+04  d E =-.644555E-19  mag=     0.0000
```

There the difference is −2588.0440 − (−2569.5137) = −18.530 eV. The error bar is √(0.021² + 0.060² + 0.005²), which is rounded to 0.07 eV.

Against the pure elements, with E_F = 0, E_f = −18.551 + (0.178) − (−11.085) + (+1)(1.107) = −6.18 ± 0.07 eV. It becomes −6.18 − (−7.38) = 1.20 eV when fixed by the rival phases.

##### Charge 0

VASP printed this energy after each step of the relaxation, in eV, and then these last iterations.

```
   1 F= -.25848307E+04 E0= -.25848307E+04  d E =-.845898E-61  mag=    -1.0000
   1 F= -.25858122E+04 E0= -.25858122E+04  d E =-.258581E+04  mag=    -1.0000
   2 F= -.25859587E+04 E0= -.25859587E+04  d E =-.258596E+04  mag=    -1.0000
   3 F= -.25860329E+04 E0= -.25860329E+04  d E =-.258603E+04  mag=    -1.0000
   4 F= -.25860737E+04 E0= -.25860737E+04  d E =-.258607E+04  mag=    -1.0000
   5 F= -.25860623E+04 E0= -.25860623E+04  d E =-.258606E+04  mag=    -1.0000
   6 F= -.25860942E+04 E0= -.25860942E+04  d E =-.258609E+04  mag=    -1.0000
   7 F= -.25859269E+04 E0= -.25859269E+04  d E =-.258593E+04  mag=    -1.0000
   8 F= -.25861302E+04 E0= -.25861302E+04  d E =-.258613E+04  mag=    -1.0000
   9 F= -.25861358E+04 E0= -.25861358E+04  d E =-.258614E+04  mag=    -1.0000
  10 F= -.25861392E+04 E0= -.25861392E+04  d E =-.258614E+04  mag=    -1.0000
  11 F= -.25861315E+04 E0= -.25861315E+04  d E =-.258613E+04  mag=    -1.0000
  12 F= -.25860905E+04 E0= -.25860905E+04  d E =-.258609E+04  mag=    -1.0000
  13 F= -.25861324E+04 E0= -.25861324E+04  d E =-.258613E+04  mag=    -1.0000
  14 F= -.25861341E+04 E0= -.25861341E+04  d E =-.258613E+04  mag=    -1.0000
   1 F= -.25861358E+04 E0= -.25861358E+04  d E =-.236082E-30  mag=    -1.0000
   1 F= -.25861098E+04 E0= -.25861098E+04  d E =-.933277E-23  mag=    -1.0000
   1 F= -.25861308E+04 E0= -.25861308E+04  d E =-.258613E+04  mag=    -1.0000
   2 F= -.25861181E+04 E0= -.25861181E+04  d E =-.258612E+04  mag=    -1.0000
   3 F= -.25861377E+04 E0= -.25861377E+04  d E =-.258614E+04  mag=    -1.0000
   4 F= -.25861181E+04 E0= -.25861181E+04  d E =-.258612E+04  mag=    -1.0000
   5 F= -.25861356E+04 E0= -.25861356E+04  d E =-.258614E+04  mag=    -1.0000
   6 F= -.25860746E+04 E0= -.25860746E+04  d E =-.258607E+04  mag=    -1.0000
   7 F= -.25861399E+04 E0= -.25861399E+04  d E =-.258614E+04  mag=    -1.0000
   8 F= -.25861369E+04 E0= -.25861369E+04  d E =-.258614E+04  mag=    -1.0000
   9 F= -.25861375E+04 E0= -.25861375E+04  d E =-.258614E+04  mag=    -1.0000
  10 F= -.25860435E+04 E0= -.25860435E+04  d E =-.258604E+04  mag=    -1.0000
  11 F= -.25861338E+04 E0= -.25861338E+04  d E =-.258613E+04  mag=    -1.0000
  12 F= -.25861376E+04 E0= -.25861376E+04  d E =-.258614E+04  mag=    -1.0000
   1 F= -.25861389E+04 E0= -.25861389E+04  d E =-.262837E-21  mag=    -1.0000

       N       E                     dE             d eps       ncg     rms          rms(c)
DAV:   1    -0.258613889322E+04   -0.25861E+04   -0.11248E-03   992   0.665E-02    0.612E-02
DAV:   2    -0.258613890435E+04   -0.11126E-04   -0.20855E-04   976   0.422E-02    0.461E-02
DAV:   3    -0.258613891138E+04   -0.70293E-05   -0.71550E-05   968   0.228E-02
   1 F= -.25861389E+04 E0= -.25861389E+04  d E =-.262837E-21  mag=    -1.0000

  free  energy   TOTEN  =     -2586.13891138 eV
  energy  without entropy=    -2586.13891138  energy(sigma->0) =    -2586.13891138
```

It has 3 electrons more than the nominal charges would give. It started from PET-MAD's structure, with the bonds round one or two ions bent to hold the extra charge, slightly shaken. In 30 steps F fell by 1.31 eV, E0 ended at −2586.1389 eV, and the largest force ended at 0.139 eV/Å. The cell's moment is −1.00 μB, against 0.00 without the defect. The last 14 of those steps, a run of their own, and the second sampling of k took 279 min of wall time on 16 CPU cores.

Its atoms are Cl 1 to 8, Sc 9 to 13, Fe 14 to 17, Br 18 to 65 and Tl 66 to 97. These are the relaxed atoms nearest to the defect, and any others that moved far, with the moments that VASP found in their spheres.

| Atom | From the defect (Å) | Offset x, y, z (Å) | Moved (Å) | Moment (μB) |
|---|---|---|---|---|
| Sc13 (the defect's) | 0.00 | 0.00 0.00 0.00 |  | 0.00 |
| Br38 | 2.58 | 1.59 0.23 −2.01 | 1.34 | 0.00 |
| Br58 | 2.60 | 1.62 −1.67 1.16 | 0.48 | 0.01 |
| Br23 | 2.60 | −1.40 −1.71 −1.37 | 0.42 | 0.02 |
| Br53 | 2.71 | 1.14 2.07 1.33 | 0.45 | 0.00 |
| Br24 | 2.73 | −1.48 2.05 −1.03 | 0.44 | 0.00 |
| Br28 | 2.89 | −1.67 −1.19 2.04 | 0.83 | 0.02 |
| Fe14 | 3.60 | −0.82 −3.39 0.88 | 0.13 | 3.67 |
| Tl80 | 4.08 | −4.06 0.31 0.26 | 0.71 | 0.00 |
| Tl77 | 4.12 | 0.50 0.30 4.08 | 0.54 | −0.01 |
| Br36 | 4.16 | −2.30 2.29 2.61 | 0.20 | 0.00 |
| Sc10 | 4.18 | −0.99 3.92 1.03 | 0.24 | 0.00 |
| Tl96 | 4.24 | 4.22 0.20 0.23 | 0.47 | 0.00 |
| Tl92 | 4.40 | −1.47 0.19 −4.14 | 0.35 | 0.00 |
| Tl87 | 4.45 | 2.83 −2.84 −1.93 | 0.44 | 0.00 |
| Cl6 | 5.27 | 0.63 5.23 −0.24 | 0.31 | 0.00 |
| Br62 | 5.55 | −4.74 0.30 −2.86 | 0.32 | 0.00 |
| Tl76 | 7.22 | 6.15 0.17 −3.78 | 0.35 | 0.00 |
| Fe16 | 7.33 | 6.40 −3.42 1.04 | 0.12 | 3.68 |

These pairs are much closer than any of their kind in the perfect crystal: Fe–Sc at 3.60 Å and Sc–Sc at 4.18 Å.

VASP's levels round the last filled one were these, in eV.

```
 spin component 1
 k-point     1 :       0.2300   -0.1050   -0.2500
  band No.  band energies     occupation
    442       1.1115      1.00000
    443       1.1491      1.00000
    444       1.1878      1.00000
    445       1.2342      1.00000
    446       1.2549      1.00000
    447       1.6486      1.00000
    448       2.7935      0.00000
    449       2.8009      0.00000
    450       2.8397      0.00000
    451       2.8586      0.00000
    452       2.9058      0.00000
    453       3.7687      0.00000
 spin component 2
 k-point     1 :       0.2300   -0.1050   -0.2500
  band No.  band energies     occupation
    443       1.1347      1.00000
    444       1.1780      1.00000
    445       1.1967      1.00000
    446       1.2481      1.00000
    447       1.3214      1.00000
    448       1.6842      1.00000
    449       3.7491      0.00000
    450       3.7724      0.00000
    451       3.8161      0.00000
    452       4.2250      0.00000
    453       4.2704      0.00000
    454       4.3048      0.00000
```

The mean potential at the atoms differs from the perfect cell's so that −0.161 eV is added to each, and the perfect cell's highest filled level, 1.111 eV, is taken away. The shares are from VASP's projections on the atoms.

| Spin | Band | Level (eV) | Filling | Atoms spanned | Largest shares |
|---|---|---|---|---|---|
| up | 447 | 0.38 | 1.00 | 1.8 | Fe15 75%, Br37 5%, Br19 3% |
| up | 448 | 1.52 | 0.00 | 1.7 | Fe17 76%, Br43 7%, Br49 6% |
| down | 448 | 0.41 | 1.00 | 1.8 | Fe16 74%, Br45 4%, Br52 3% |
| down | 449 | 2.48 | 0.00 | 1.4 | Sc13 83%, Fe14 4%, Sc10 3% |

An extra carrier sits on Fe16, 7.3 Å away, so this state is a polaron at a distance from the defect, and a nearer ion might bind it more strongly.

E_defect − E_perfect = −2586.1389 − (−2569.5917) = −16.547 eV.

With the second sampling of k the same atoms gave this.

```
   1 F= -.25860540E+04 E0= -.25860540E+04  d E =-.770660E-21  mag=    -1.0000
```

There the difference is −2586.0540 − (−2569.5137) = −16.540 eV. The error bar is √(0.007² + 0.007²), which is rounded to 0.01 eV.

Against the pure elements, with E_F = 0, E_f = −16.547 − (−11.085) = −5.46 ± 0.01 eV. It becomes −5.46 − (−7.38) = 1.92 eV when fixed by the rival phases.

##### Charge −1

VASP printed this energy after each step of the relaxation, in eV, and then these last iterations.

```
   1 F= -.25828175E+04 E0= -.25828175E+04  d E =-.215595E-11  mag=     0.0000
   1 F= -.25838429E+04 E0= -.25838429E+04  d E =-.258384E+04  mag=     0.0010
   2 F= -.25840235E+04 E0= -.25840235E+04  d E =-.258402E+04  mag=    -0.0003
   3 F= -.25841119E+04 E0= -.25841119E+04  d E =-.258411E+04  mag=     0.0000
   4 F= -.25841688E+04 E0= -.25841688E+04  d E =-.258417E+04  mag=    -0.0002
   5 F= -.25841909E+04 E0= -.25841909E+04  d E =-.258419E+04  mag=     0.0005
   6 F= -.25842049E+04 E0= -.25842049E+04  d E =-.258420E+04  mag=     0.0001
   7 F= -.25842096E+04 E0= -.25842096E+04  d E =-.258421E+04  mag=    -0.0000
   8 F= -.25842133E+04 E0= -.25842133E+04  d E =-.258421E+04  mag=     0.0007
   9 F= -.25842155E+04 E0= -.25842155E+04  d E =-.258422E+04  mag=    -0.0000
  10 F= -.25842169E+04 E0= -.25842169E+04  d E =-.258422E+04  mag=     0.0005
  11 F= -.25842177E+04 E0= -.25842177E+04  d E =-.258422E+04  mag=    -0.0000
  12 F= -.25842180E+04 E0= -.25842180E+04  d E =-.258422E+04  mag=     0.0002
  13 F= -.25842174E+04 E0= -.25842174E+04  d E =-.258422E+04  mag=    -0.0000
  14 F= -.25842192E+04 E0= -.25842192E+04  d E =-.258422E+04  mag=     0.0002
  15 F= -.25841968E+04 E0= -.25841968E+04  d E =-.258420E+04  mag=    -0.0003
   1 F= -.25842215E+04 E0= -.25842215E+04  d E =-.140296E-28  mag=     0.0000
   1 F= -.25842067E+04 E0= -.25842067E+04  d E =-.125160E-30  mag=     0.0000

       N       E                     dE             d eps       ncg     rms          rms(c)
...
DAV:   9    -0.258420833179E+04   -0.92770E-03   -0.27932E-02  2360   0.336E-01    0.106E+00
DAV:  10    -0.258420819396E+04    0.13783E-03   -0.23883E-03  1920   0.113E-01    0.102E+00
DAV:  11    -0.258420729509E+04    0.89888E-03   -0.15246E-03  1704   0.953E-02    0.758E-01
DAV:  12    -0.258420668777E+04    0.60732E-03   -0.66938E-03  2496   0.162E-01    0.332E-01
DAV:  13    -0.258420674409E+04   -0.56320E-04   -0.25730E-03  1832   0.893E-02    0.235E-01
DAV:  14    -0.258420671117E+04    0.32920E-04   -0.33399E-04  1024   0.477E-02
   1 F= -.25842067E+04 E0= -.25842067E+04  d E =-.125160E-30  mag=     0.0000

  free  energy   TOTEN  =     -2584.20671117 eV
  energy  without entropy=    -2584.20671117  energy(sigma->0) =    -2584.20671117
```

It has 4 electrons more than the nominal charges would give. It started from PET-MAD's structure, with the bonds round one or two ions bent to hold the extra charge, slightly shaken. In 18 steps F fell by 1.39 eV, E0 ended at −2584.2067 eV, and the largest force ended at 0.172 eV/Å. The cell's moment is 0.00 μB, against 0.00 without the defect. The relaxation and the second sampling of k took 118 min of wall time on 16 CPU cores.

Its atoms are Cl 1 to 8, Sc 9 to 13, Fe 14 to 17, Br 18 to 65 and Tl 66 to 97. These are the relaxed atoms nearest to the defect, and any others that moved far, with the moments that VASP found in their spheres.

| Atom | From the defect (Å) | Offset x, y, z (Å) | Moved (Å) | Moment (μB) |
|---|---|---|---|---|
| Sc13 (the defect's) | 0.00 | 0.00 0.00 0.00 |  | 0.00 |
| Br38 | 2.57 | 1.61 0.26 −1.98 | 1.31 | 0.00 |
| Br58 | 2.59 | 1.63 −1.63 1.19 | 0.49 | 0.01 |
| Br23 | 2.60 | −1.40 −1.69 −1.38 | 0.42 | 0.02 |
| Br53 | 2.71 | 1.11 2.08 1.34 | 0.49 | 0.00 |
| Br24 | 2.73 | −1.48 2.07 −0.98 | 0.46 | 0.00 |
| Br28 | 2.84 | −1.68 −1.11 2.00 | 0.89 | 0.02 |
| Fe14 | 3.55 | −0.85 −3.33 0.87 | 0.17 | 3.67 |
| Tl80 | 4.12 | −4.09 0.39 0.26 | 0.73 | 0.00 |
| Tl77 | 4.16 | 0.46 0.37 4.12 | 0.53 | 0.00 |
| Sc10 | 4.23 | −1.01 3.96 1.06 | 0.24 | 0.00 |
| Tl96 | 4.25 | 4.23 0.26 0.22 | 0.50 | 0.00 |
| Br36 | 4.25 | −2.31 2.36 2.68 | 0.23 | 0.00 |
| Tl92 | 4.41 | −1.53 0.27 −4.12 | 0.39 | 0.00 |
| Tl87 | 4.42 | 2.84 −2.80 −1.91 | 0.47 | 0.00 |
| Cl6 | 5.28 | 0.62 5.24 −0.22 | 0.34 | 0.00 |
| Br62 | 5.55 | −4.76 0.29 −2.83 | 0.33 | 0.00 |
| Tl76 | 7.20 | 6.11 0.26 −3.79 | 0.33 | 0.00 |
| Fe15 | 7.53 | 1.95 4.51 −5.71 | 0.16 | −3.68 |

These pairs are much closer than any of their kind in the perfect crystal: Fe–Sc at 3.55 Å and Sc–Sc at 4.23 Å.

VASP's levels round the last filled one were these, in eV.

```
 spin component 1
 k-point     1 :       0.2300   -0.1050   -0.2500
  band No.  band energies     occupation
    443       1.1442      1.00000
    444       1.1779      1.00000
    445       1.2288      1.00000
    446       1.2543      1.00000
    447       1.5423      1.00000
    448       1.6614      1.00000
    449       3.8027      0.00000
    450       3.8225      0.00000
    451       3.8490      0.00000
    452       4.2322      0.00000
    453       4.2940      0.00000
    454       4.3642      0.00000
 spin component 2
 k-point     1 :       0.2300   -0.1050   -0.2500
  band No.  band energies     occupation
    443       1.1710      1.00000
    444       1.1996      1.00000
    445       1.2144      1.00000
    446       1.2649      1.00000
    447       1.2984      1.00000
    448       1.6002      1.00000
    449       3.7698      0.00000
    450       3.7950      0.00000
    451       3.8414      0.00000
    452       4.2074      0.00000
    453       4.2535      0.00000
    454       4.2764      0.00000
```

The mean potential at the atoms differs from the perfect cell's so that −0.193 eV is added to each, and the perfect cell's highest filled level, 1.111 eV, is taken away. The shares are from VASP's projections on the atoms.

| Spin | Band | Level (eV) | Filling | Atoms spanned | Largest shares |
|---|---|---|---|---|---|
| up | 447 | 0.24 | 1.00 | 1.9 | Fe17 71%, Fe15 10%, Br31 4% |
| up | 448 | 0.36 | 1.00 | 2.3 | Fe15 66%, Fe17 7%, Br37 5% |
| up | 449 | 2.50 | 0.00 | 1.3 | Sc13 86%, Sc10 3% |
| down | 448 | 0.30 | 1.00 | 1.7 | Fe16 76%, Br34 5%, Br45 4% |
| down | 449 | 2.47 | 0.00 | 1.6 | Sc13 78%, Fe14 9%, Sc10 3% |

An extra carrier sits on Fe15, 7.5 Å away, so this state is a polaron at a distance from the defect, and a nearer ion might bind it more strongly.

VASP's potentials at the atoms were these, in eV.

```
       1 -96.3279       2 -96.1959       3 -96.2839       4 -96.4876       5 -96.2592
       6 -96.4318       7 -96.2627       8 -96.3157       9 -53.8593      10 -54.0302
      11 -53.8367      12 -53.8043      13 -54.4454      14 -52.8755      15 -52.4780
      16 -52.4873      17 -52.5412      18 -67.9008      19 -67.4341      20 -67.7658
      21 -67.6195      22 -67.7653      23 -68.3830      24 -68.4995      25 -67.3916
      26 -67.7035      27 -67.6068      28 -68.3805      29 -67.7922      30 -67.6103
      31 -67.4440      32 -67.5418      33 -67.7793      34 -67.4942      35 -67.6202
      36 -67.7095      37 -67.4854      38 -68.1707      39 -67.3837      40 -67.3065
      41 -67.1618      42 -67.7196      43 -67.4609      44 -67.7684      45 -67.3153
      46 -67.7437      47 -67.5871      48 -67.8886      49 -67.4492      50 -67.6982
      51 -67.4773      52 -67.6845      53 -68.4303      54 -67.4401      55 -67.5106
      56 -67.7856      57 -67.8031      58 -68.2695      59 -67.5556      60 -67.8021
      61 -67.6267      62 -67.4225      63 -67.3313      64 -67.2015      65 -67.2809
      66 -92.1778      67 -92.3297      68 -92.3894      69 -92.1634      70 -92.4234
      71 -92.3860      72 -92.4463      73 -92.1462      74 -92.4429      75 -92.4260
      76 -92.6550      77 -92.6348      78 -92.3055      79 -92.5215      80 -92.5715
      81 -92.5512      82 -92.3579      83 -92.3727      84 -92.4353      85 -92.3267
      86 -92.2099      87 -92.4771      88 -92.4147      89 -92.1286      90 -92.3965
      91 -92.4455      92 -92.5412      93 -92.4515      94 -92.4220      95 -92.2075
      96 -92.5347      97 -92.5142
```

Fe15, 7.5 Å away, lies 2.7 V from the far atoms' median, and its moment has gone from −4.04 to −3.68 μB, so it holds a carrier. So the alignment leaves out Fe15, Br19, Br25, Br37 and Br55. Fe16, 7.3 Å away, lies 2.7 V from the far atoms' median, and its moment has gone from 4.04 to 3.68 μB, so it holds a carrier. So the alignment leaves out Br32, Fe16 and Br45. Fe17, 9.0 Å away, lies 2.7 V from the far atoms' median, and its moment has gone from −4.04 to −3.68 μB, so it holds a carrier. So the alignment leaves out Br30, Br31, Fe17, Br43 and Br61.

The point-charge model gives +0.090 eV for the images. Beyond 7.11 Å the 33 remaining far atoms' potentials differ from the model's by −0.130 V, with a scatter of 0.084 V. So E_corr = 0.090 − (−1)(−0.130) = −0.040 eV.

E_defect − E_perfect = −2584.2067 − (−2569.5917) = −14.615 eV.

With the second sampling of k the same atoms gave this.

```
   1 F= -.25840811E+04 E0= -.25840811E+04  d E =-.316966E-32  mag=    -0.0000
```

There the difference is −2584.0811 − (−2569.5137) = −14.567 eV. The error bar is √(0.048² + 0.084² + 0.021²), which is rounded to 0.10 eV.

Against the pure elements, with E_F = 0, E_f = −14.615 + (−0.040) − (−11.085) + (−1)(1.107) = −4.68 ± 0.10 eV. It becomes −4.68 − (−7.38) = 2.71 eV when fixed by the rival phases.

##### Its transition levels

Its lowest states cross where E_F = (−6.77 − (−6.85))/1 = 0.08 eV, from +3 to +2, E_F = (−6.18 − (−6.77))/1 = 0.59 eV, from +2 to +1, E_F = (−5.46 − (−6.18))/1 = 0.72 eV, from +1 to 0 and E_F = (−4.68 − (−5.46))/1 = 0.78 eV, from 0 to −1.

#### The Sc-on-Tl antisite, on site Tl4

##### Charge +2

VASP printed this energy after each step of the relaxation, in eV, and then these last iterations.

```
   1 F= -.25321442E+04 E0= -.25321442E+04  d E =-.111438E-13  mag=    -0.0000
   1 F= -.25337935E+04 E0= -.25337935E+04  d E =-.422202E-21  mag=     0.0000
   1 F= -.25347227E+04 E0= -.25347227E+04  d E =-.355187E-14  mag=     0.0000
   1 F= -.25349396E+04 E0= -.25349396E+04  d E =-.164833E-38  mag=     0.0000
   1 F= -.25351050E+04 E0= -.25351050E+04  d E =-.211720E-29  mag=     0.0000
   1 F= -.25351566E+04 E0= -.25351566E+04  d E =-.114710E-25  mag=     0.0000
   1 F= -.25351908E+04 E0= -.25351908E+04  d E =-.540665E-40  mag=    -0.0000
   1 F= -.25352065E+04 E0= -.25352065E+04  d E =-.468937E-13  mag=     0.0000
   1 F= -.25352225E+04 E0= -.25352225E+04  d E =-.215337E-50  mag=     0.0000
   1 F= -.25352387E+04 E0= -.25352387E+04  d E =-.868859E-37  mag=     0.0000
   1 F= -.25352540E+04 E0= -.25352540E+04  d E =-.991420E-41  mag=    -0.0000
   1 F= -.25352707E+04 E0= -.25352707E+04  d E =-.162106E-57  mag=    -0.0000
   1 F= -.25352791E+04 E0= -.25352791E+04  d E =-.417845E-14  mag=    -0.0000
   1 F= -.25352934E+04 E0= -.25352934E+04  d E =-.117999E-20  mag=    -0.0000
   1 F= -.25352965E+04 E0= -.25352965E+04  d E =-.211435E-12  mag=    -0.0000

       N       E                     dE             d eps       ncg     rms          rms(c)
...
DAV:  13    -0.253529846954E+04   -0.11686E-02   -0.20828E-02  1808   0.219E-01    0.361E-01
DAV:  14    -0.253529823170E+04    0.23783E-03   -0.16413E-03  1736   0.842E-02    0.320E-01
DAV:  15    -0.253529694550E+04    0.12862E-02   -0.31566E-03  1616   0.184E-01    0.222E-01
DAV:  16    -0.253529630178E+04    0.64372E-03   -0.92614E-03  2224   0.204E-01    0.866E-02
DAV:  17    -0.253529653676E+04   -0.23498E-03   -0.25814E-03  1512   0.755E-02    0.697E-02
DAV:  18    -0.253529652754E+04    0.92180E-05   -0.10520E-04   944   0.326E-02
   1 F= -.25352965E+04 E0= -.25352965E+04  d E =-.211435E-12  mag=    -0.0000

  free  energy   TOTEN  =     -2535.29652754 eV
  energy  without entropy=    -2535.29652754  energy(sigma->0) =    -2535.29652754
```

At this charge every ion could keep its nominal one. It started from the perfect crystal's positions, slightly shaken. In 15 steps F fell by 3.15 eV, E0 ended at −2535.2965 eV, and the largest force ended at 0.080 eV/Å. The cell's moment is 0.00 μB, against 0.00 without the defect. The relaxation and the second sampling of k took 209 min of wall time on 16 CPU cores.

Its atoms are Cl 1 to 8, Sc 9 to 13, Fe 14 to 17, Br 18 to 65 and Tl 66 to 96. These are the relaxed atoms nearest to the defect, and any others that moved far, with the moments that VASP found in their spheres.

| Atom | From the defect (Å) | Offset x, y, z (Å) | Moved (Å) | Moment (μB) |
|---|---|---|---|---|
| Sc11 (the defect's) | 0.00 | 0.00 0.00 0.00 | 0.49 | 0.00 |
| Br45 | 2.63 | −2.60 −0.40 0.13 | 0.27 | 0.05 |
| Br41 | 2.67 | 0.15 −2.60 −0.59 | 0.57 | 0.00 |
| Br34 | 2.74 | −0.74 2.26 −1.36 | 0.45 | 0.07 |
| Br27 | 2.75 | 1.85 −0.05 −2.04 | 0.77 | 0.07 |
| Br33 | 2.79 | 1.01 −0.93 2.42 | 0.68 | 0.00 |
| Br22 | 2.94 | −0.50 2.02 2.07 | 0.48 | 0.00 |
| Br32 | 3.77 | −1.68 −0.49 −3.34 | 0.16 | 0.11 |
| Fe16 | 3.92 | −3.03 1.25 −2.15 | 0.20 | 4.04 |
| Br28 | 4.05 | 2.79 2.92 −0.29 | 0.22 | 0.11 |
| Tl74 | 4.22 | −1.69 −3.31 2.00 | 0.39 | 0.00 |
| Sc9 | 4.46 | −0.32 0.61 4.41 | 0.27 | 0.00 |
| Br21 | 4.53 | 4.52 −0.21 0.27 | 0.31 | 0.11 |
| Fe14 | 4.65 | 4.11 1.32 −1.73 | 0.24 | 4.04 |
| Tl69 | 4.72 | 3.43 1.77 2.71 | 0.31 | 0.00 |
| Br47 | 5.83 | −3.11 2.86 −4.01 | 0.32 | 0.14 |
| Cl7 | 6.19 | −1.78 2.22 5.50 | 0.40 | 0.00 |

These pairs are much closer than any of their kind in the perfect crystal: Sc–Fe at 3.92 Å.

VASP's levels round the last filled one were these, in eV.

```
 spin component 1
 k-point     1 :       0.2300   -0.1050   -0.2500
  band No.  band energies     occupation
    435       0.9315      1.00000
    436       0.9520      1.00000
    437       0.9975      1.00000
    438       1.0324      1.00000
    439       1.0596      1.00000
    440       1.1331      1.00000
    441       2.7395      0.00000
    442       2.7481      0.00000
    443       2.7662      0.00000
    444       2.7743      0.00000
    445       2.7801      0.00000
    446       2.7879      0.00000
 spin component 2
 k-point     1 :       0.2300   -0.1050   -0.2500
  band No.  band energies     occupation
    435       0.9273      1.00000
    436       0.9494      1.00000
    437       0.9983      1.00000
    438       1.0233      1.00000
    439       1.0486      1.00000
    440       1.1270      1.00000
    441       2.4620      0.00000
    442       2.5197      0.00000
    443       2.5250      0.00000
    444       2.5760      0.00000
    445       2.6309      0.00000
    446       2.6707      0.00000
```

The mean potential at the atoms differs from the perfect cell's so that +0.038 eV is added to each, and the perfect cell's highest filled level, 1.111 eV, is taken away. The shares are from VASP's projections on the atoms.

| Spin | Band | Level (eV) | Filling | Atoms spanned | Largest shares |
|---|---|---|---|---|---|
| up | 440 | 0.06 | 1.00 | 23.3 | Br39 12%, Tl72 9%, Tl69 8% |
| up | 441 | 1.67 | 0.00 | 2.9 | Fe15 48%, Fe17 33%, Br19 3% |
| down | 440 | 0.05 | 1.00 | 21.2 | Br39 13%, Tl72 10%, Tl69 8% |
| down | 441 | 1.39 | 0.00 | 1.7 | Fe16 76%, Br47 8%, Br51 3% |
| down | 442 | 1.45 | 0.00 | 1.3 | Fe16 88% |
| down | 443 | 1.45 | 0.00 | 1.4 | Fe16 83%, Fe14 6%, Br47 3% |

VASP's potentials at the atoms were these, in eV.

```
       1 -96.4369       2 -96.3242       3 -96.3536       4 -96.2865       5 -96.3546
       6 -96.2943       7 -96.5379       8 -96.3082       9 -54.1471      10 -53.8917
      11 -54.9488      12 -53.9419      13 -53.9159      14 -55.4408      15 -55.3469
      16 -55.5506      17 -55.3389      18 -67.7340      19 -67.8192      20 -67.9632
      21 -67.8898      22 -68.2343      23 -67.9351      24 -67.7775      25 -67.8268
      26 -67.7567      27 -68.2150      28 -67.9984      29 -67.7811      30 -67.8244
      31 -67.8355      32 -68.0089      33 -68.3654      34 -68.4165      35 -67.8694
      36 -67.8046      37 -67.9677      38 -67.3849      39 -67.2760      40 -67.4083
      41 -67.9227      42 -67.8254      43 -67.8104      44 -67.8170      45 -68.4441
      46 -67.7944      47 -68.1407      48 -67.7813      49 -67.8183      50 -67.8433
      51 -68.0975      52 -68.0939      53 -67.6753      54 -67.8151      55 -67.9142
      56 -67.9264      57 -67.8635      58 -67.9849      59 -67.8303      60 -67.8447
      61 -67.9374      62 -67.3326      63 -67.3306      64 -67.4015      65 -67.3036
      66 -92.4730      67 -92.3489      68 -92.4476      69 -92.1770      70 -92.4490
      71 -92.3247      72 -92.1547      73 -92.6530      74 -92.5959      75 -92.5271
      76 -92.5231      77 -92.5745      78 -92.5557      79 -92.4996      80 -92.4731
      81 -92.2547      82 -92.4070      83 -92.5976      84 -92.2994      85 -92.3802
      86 -92.6481      87 -92.3674      88 -92.2014      89 -92.5753      90 -92.5160
      91 -92.5920      92 -92.6459      93 -92.4941      94 -92.5123      95 -92.5398
      96 -92.4021
```

The point-charge model gives +0.360 eV for the images. Beyond 7.11 Å the 48 far atoms' potentials differ from the model's by +0.035 V, with a scatter of 0.049 V. So E_corr = 0.360 − (+2)(0.035) = +0.290 eV.

E_defect − E_perfect = −2535.2965 − (−2569.5917) = 34.295 eV.

With the second sampling of k the same atoms gave this.

```
   1 F= -.25352246E+04 E0= -.25352246E+04  d E =-.227292E-16  mag=    -0.0000
```

There the difference is −2535.2246 − (−2569.5137) = 34.289 eV. The error bar is √(0.006² + 0.098² + 0.004²), which is rounded to 0.10 eV.

Against the pure elements, with E_F = 0, E_f = 34.295 + (0.290) − (−11.085) + (−52.817) + (+2)(1.107) = −4.93 ± 0.10 eV. It becomes −4.93 − (−7.38) + (−1.68) = 0.77 eV when fixed by the rival phases.

##### Charge +1, from the atoms of charge 0

VASP printed this energy after each step of the relaxation, in eV, and then these last iterations.

```
   1 F= -.25335898E+04 E0= -.25335898E+04  d E =-.776485E-41  mag=    -1.0000
   1 F= -.25338901E+04 E0= -.25338901E+04  d E =-.253389E+04  mag=    -0.9989
   2 F= -.25339094E+04 E0= -.25339094E+04  d E =-.253391E+04  mag=    -0.9998
   3 F= -.25339168E+04 E0= -.25339168E+04  d E =-.253392E+04  mag=    -0.9989
   4 F= -.25339185E+04 E0= -.25339185E+04  d E =-.253392E+04  mag=    -0.9994
   5 F= -.25339179E+04 E0= -.25339179E+04  d E =-.253392E+04  mag=    -1.0002
   6 F= -.25339180E+04 E0= -.25339180E+04  d E =-.253392E+04  mag=    -1.0004
   7 F= -.25339178E+04 E0= -.25339178E+04  d E =-.253392E+04  mag=    -0.9997
   8 F= -.25339212E+04 E0= -.25339212E+04  d E =-.253392E+04  mag=    -1.0000
   9 F= -.25339221E+04 E0= -.25339221E+04  d E =-.253392E+04  mag=    -1.0000
  10 F= -.25339223E+04 E0= -.25339223E+04  d E =-.253392E+04  mag=    -0.9999
   1 F= -.25339220E+04 E0= -.25339220E+04  d E =-.601333E-27  mag=    -1.0000

       N       E                     dE             d eps       ncg     rms          rms(c)
...
DAV:   4    -0.253392141224E+04    0.57368E-01   -0.25926E-01  2128   0.110E+00    0.733E-01
DAV:   5    -0.253392689998E+04   -0.54877E-02   -0.10199E-01  2592   0.510E-01    0.671E-01
DAV:   6    -0.253392620229E+04    0.69769E-03   -0.60905E-03  2328   0.189E-01    0.476E-01
DAV:   7    -0.253392270649E+04    0.34958E-02   -0.61478E-03  2408   0.251E-01    0.186E-01
DAV:   8    -0.253392215939E+04    0.54710E-03   -0.38490E-03  2032   0.144E-01    0.104E-01
DAV:   9    -0.253392200101E+04    0.15837E-03   -0.12480E-03  1608   0.791E-02
   1 F= -.25339220E+04 E0= -.25339220E+04  d E =-.601333E-27  mag=    -1.0000

  free  energy   TOTEN  =     -2533.92200101 eV
  energy  without entropy=    -2533.92200101  energy(sigma->0) =    -2533.92200101
```

It has 1 electron more than the nominal charges would give. It started from an earlier relaxed structure of charge 0, whose atoms had ended in other places. In 12 steps F fell by 0.33 eV, E0 ended at −2533.9220 eV, and the largest force ended at 0.042 eV/Å. The cell's moment is −1.00 μB, against 0.00 without the defect. The relaxation and the second sampling of k took 86 min of wall time on 16 CPU cores.

Its atoms are Cl 1 to 8, Sc 9 to 13, Fe 14 to 17, Br 18 to 65 and Tl 66 to 96. These are the relaxed atoms nearest to the defect, and any others that moved far, with the moments that VASP found in their spheres.

| Atom | From the defect (Å) | Offset x, y, z (Å) | Moved (Å) | Moment (μB) |
|---|---|---|---|---|
| Sc11 (the defect's) | 0.00 | 0.00 0.00 0.00 | 1.51 | 0.00 |
| Br32 | 2.52 | −1.24 −0.40 −2.16 | 0.39 | 0.02 |
| Br41 | 2.58 | 0.73 −2.41 0.59 | 0.32 | 0.00 |
| Br45 | 2.62 | −2.24 −0.11 1.36 | 0.34 | 0.02 |
| Br27 | 2.63 | 2.26 0.26 −1.33 | 0.28 | 0.04 |
| Br34 | 2.64 | −0.42 2.60 −0.17 | 0.48 | 0.02 |
| Fe16 | 3.42 | −2.85 1.72 −0.80 | 0.15 | 3.67 |
| Tl73 | 4.24 | 0.85 −2.99 −2.88 | 0.38 | −0.01 |
| Br33 | 4.35 | 1.26 −0.61 4.12 | 0.19 | 0.00 |
| Tl70 | 4.37 | 0.37 2.30 −3.70 | 0.15 | 0.00 |
| Tl74 | 4.44 | −1.16 −2.71 3.31 | 0.20 | 0.00 |
| Tl94 | 4.46 | −3.40 −2.79 −0.72 | 0.33 | 0.00 |
| Br22 | 4.49 | −0.33 2.58 3.65 | 0.06 | 0.00 |
| Br28 | 4.57 | 3.10 3.26 0.79 | 0.14 | 0.11 |
| Tl78 | 5.09 | 4.30 −2.65 −0.61 | 0.31 | 0.00 |

These pairs are much closer than any of their kind in the perfect crystal: Sc–Fe at 3.42 Å.

VASP's levels round the last filled one were these, in eV.

```
 spin component 1
 k-point     1 :       0.2300   -0.1050   -0.2500
  band No.  band energies     occupation
    435       0.9248      1.00000
    436       0.9656      1.00000
    437       0.9947      1.00000
    438       1.0341      1.00000
    439       1.0637      1.00000
    440       1.0982      1.00000
    441       2.7041      0.00000
    442       2.7190      0.00000
    443       2.7299      0.00000
    444       2.7424      0.00000
    445       2.7468      0.00000
    446       2.7605      0.00000
 spin component 2
 k-point     1 :       0.2300   -0.1050   -0.2500
  band No.  band energies     occupation
    436       0.9267      1.00000
    437       0.9713      1.00000
    438       1.0116      1.00000
    439       1.0275      1.00000
    440       1.0881      1.00000
    441       1.2627      1.00000
    442       2.5738      0.00000
    443       2.6035      0.00000
    444       2.6140      0.00000
    445       2.6861      0.00000
    446       2.7853      0.00000
    447       3.7610      0.00000
```

The mean potential at the atoms differs from the perfect cell's so that +0.010 eV is added to each, and the perfect cell's highest filled level, 1.111 eV, is taken away. The shares are from VASP's projections on the atoms.

| Spin | Band | Level (eV) | Filling | Atoms spanned | Largest shares |
|---|---|---|---|---|---|
| up | 440 | 0.00 | 1.00 | 28.1 | Br39 10%, Tl72 8%, Tl69 5% |
| up | 441 | 1.60 | 0.00 | 2.7 | Fe17 56%, Fe15 23%, Br49 5% |
| down | 441 | 0.16 | 1.00 | 3.1 | Fe16 55%, Br52 10%, Br47 6% |
| down | 442 | 1.47 | 0.00 | 1.8 | Fe14 75%, Br58 9%, Br27 4% |

VASP's potentials at the atoms were these, in eV.

```
       1 -96.3847       2 -96.3312       3 -96.3844       4 -96.3800       5 -96.3899
       6 -96.3619       7 -96.3650       8 -96.3807       9 -53.9101      10 -53.9304
      11 -54.4629      12 -53.9556      13 -53.9275      14 -55.4763      15 -55.3669
      16 -52.9772      17 -55.3711      18 -67.7977      19 -67.8433      20 -67.8666
      21 -67.8892      22 -67.6652      23 -67.9331      24 -67.8141      25 -67.8694
      26 -67.7737      27 -68.3024      28 -68.0280      29 -67.8070      30 -67.8472
      31 -67.8745      32 -68.5740      33 -67.7340      34 -68.4273      35 -67.8762
      36 -67.8777      37 -67.9961      38 -67.3537      39 -67.2616      40 -67.4596
      41 -68.1789      42 -67.7938      43 -67.8865      44 -67.8110      45 -68.2861
      46 -67.7591      47 -67.7047      48 -67.8134      49 -67.8811      50 -67.8003
      51 -67.8400      52 -67.8134      53 -67.7095      54 -67.8742      55 -67.9113
      56 -67.9706      57 -67.9072      58 -68.0987      59 -67.8678      60 -67.8507
      61 -67.9864      62 -67.4320      63 -67.3516      64 -67.3403      65 -67.3907
      66 -92.4921      67 -92.4003      68 -92.5322      69 -92.2136      70 -92.5464
      71 -92.4269      72 -92.2305      73 -92.7224      74 -92.5723      75 -92.5200
      76 -92.5582      77 -92.4732      78 -92.6180      79 -92.5566      80 -92.4017
      81 -92.3211      82 -92.4511      83 -92.4693      84 -92.3557      85 -92.3132
      86 -92.5111      87 -92.3782      88 -92.2457      89 -92.5765      90 -92.5856
      91 -92.5856      92 -92.6364      93 -92.5172      94 -92.5004      95 -92.4838
      96 -92.4614
```

The point-charge model gives +0.090 eV for the images. Beyond 7.11 Å the 55 far atoms' potentials differ from the model's by +0.029 V, with a scatter of 0.042 V. So E_corr = 0.090 − (+1)(0.029) = +0.061 eV.

E_defect − E_perfect = −2533.9220 − (−2569.5917) = 35.670 eV.

With the second sampling of k the same atoms gave this.

```
   1 F= -.25338601E+04 E0= -.25338601E+04  d E =-.394638E-36  mag=    -1.0000
```

There the difference is −2533.8601 − (−2569.5137) = 35.654 eV. The error bar is √(0.016² + 0.042² + 0.001²), which is rounded to 0.05 eV.

Against the pure elements, with E_F = 0, E_f = 35.670 + (0.061) − (−11.085) + (−52.817) + (+1)(1.107) = −4.89 ± 0.05 eV. It becomes −4.89 − (−7.38) + (−1.68) = 0.81 eV when fixed by the rival phases.

##### Charge +1, another start

VASP printed this energy after each step of the relaxation, in eV, and then these last iterations.

```
   1 F= -.25296142E+04 E0= -.25296142E+04  d E =-.122050E-32  mag=     0.9951
   1 F= -.25310118E+04 E0= -.25310118E+04  d E =-.253101E+04  mag=    -0.4782
   1 F= -.25324775E+04 E0= -.25324775E+04  d E =-.804663E-17  mag=    -1.0000
   1 F= -.25330422E+04 E0= -.25330422E+04  d E =-.155730E-20  mag=    -0.8896
   1 F= -.25329834E+04 E0= -.25329834E+04  d E =-.728476E-60  mag=    -0.9949
   1 F= -.25332982E+04 E0= -.25332982E+04  d E =-.253330E+04  mag=    -0.9983
   2 F= -.25333743E+04 E0= -.25333743E+04  d E =-.253337E+04  mag=    -0.9999
   3 F= -.25334221E+04 E0= -.25334221E+04  d E =-.253342E+04  mag=    -0.9988
   4 F= -.25334706E+04 E0= -.25334706E+04  d E =-.253347E+04  mag=    -1.0018
   5 F= -.25334942E+04 E0= -.25334942E+04  d E =-.253349E+04  mag=    -1.0013
   6 F= -.25335129E+04 E0= -.25335129E+04  d E =-.253351E+04  mag=    -0.9983
   7 F= -.25335296E+04 E0= -.25335296E+04  d E =-.253353E+04  mag=    -1.0004
   8 F= -.25335464E+04 E0= -.25335464E+04  d E =-.253355E+04  mag=    -0.9980
   9 F= -.25335448E+04 E0= -.25335448E+04  d E =-.253354E+04  mag=    -1.0000
  10 F= -.25335566E+04 E0= -.25335566E+04  d E =-.253356E+04  mag=    -0.9997
  11 F= -.25335609E+04 E0= -.25335609E+04  d E =-.253356E+04  mag=    -0.9984
  12 F= -.25335653E+04 E0= -.25335653E+04  d E =-.253357E+04  mag=    -0.9998
  13 F= -.25335658E+04 E0= -.25335658E+04  d E =-.253357E+04  mag=    -1.0007
  14 F= -.25335685E+04 E0= -.25335685E+04  d E =-.253357E+04  mag=    -1.0006
  15 F= -.25335430E+04 E0= -.25335430E+04  d E =-.253354E+04  mag=    -1.0005
  16 F= -.25335709E+04 E0= -.25335709E+04  d E =-.253357E+04  mag=    -0.9997
  17 F= -.25335715E+04 E0= -.25335715E+04  d E =-.253357E+04  mag=    -1.0001
  18 F= -.25335717E+04 E0= -.25335717E+04  d E =-.253357E+04  mag=    -0.9998
   1 F= -.25335732E+04 E0= -.25335732E+04  d E =-.752289E-42  mag=    -1.0000
   1 F= -.25335178E+04 E0= -.25335178E+04  d E =-.167763E-52  mag=    -0.9998
   1 F= -.25335759E+04 E0= -.25335759E+04  d E =-.327918E-60  mag=    -0.9991

       N       E                     dE             d eps       ncg     rms          rms(c)
...
DAV:  13    -0.253358268856E+04   -0.12936E-02   -0.69134E-02  2775   0.671E-01    0.937E-01
DAV:  14    -0.253357944964E+04    0.32389E-02   -0.27722E-02  2580   0.417E-01    0.424E-01
DAV:  15    -0.253357564647E+04    0.38032E-02   -0.17311E-02  2535   0.446E-01    0.532E-01
DAV:  16    -0.253357583977E+04   -0.19330E-03   -0.13359E-02  2460   0.283E-01    0.275E-01
DAV:  17    -0.253357598152E+04   -0.14175E-03   -0.31446E-03  2115   0.109E-01    0.203E-01
DAV:  18    -0.253357593073E+04    0.50798E-04   -0.27483E-04  1170   0.560E-02
   1 F= -.25335759E+04 E0= -.25335759E+04  d E =-.327918E-60  mag=    -0.9991

  free  energy   TOTEN  =     -2533.57593073 eV
  energy  without entropy=    -2533.57593073  energy(sigma->0) =    -2533.57593073
```

It has 1 electron more than the nominal charges would give. It started from the perfect crystal's positions, with the bonds round one or two ions bent to hold the extra charge, slightly shaken. In 26 steps F fell by 3.96 eV, E0 ended at −2533.5759 eV, and the largest force ended at 0.064 eV/Å. The cell's moment is −1.00 μB, against 0.00 without the defect. The last 22 of those steps, a run of their own, and the second sampling of k took 42 min of wall time on 60 CPU cores.

Its atoms are Cl 1 to 8, Sc 9 to 13, Fe 14 to 17, Br 18 to 65 and Tl 66 to 96. These are the relaxed atoms nearest to the defect, and any others that moved far, with the moments that VASP found in their spheres.

| Atom | From the defect (Å) | Offset x, y, z (Å) | Moved (Å) | Moment (μB) |
|---|---|---|---|---|
| Sc11 (the defect's) | 0.00 | 0.00 0.00 0.00 | 0.61 | 0.01 |
| Br45 | 2.61 | −2.56 −0.41 0.31 | 0.30 | 0.01 |
| Br41 | 2.68 | 0.22 −2.61 −0.56 | 0.51 | 0.00 |
| Br34 | 2.72 | −0.66 2.32 −1.25 | 0.48 | 0.03 |
| Br27 | 2.75 | 1.94 0.00 −1.95 | 0.81 | 0.07 |
| Br33 | 2.80 | 1.05 −0.89 2.44 | 0.71 | 0.00 |
| Br22 | 3.05 | −0.45 2.10 2.16 | 0.43 | 0.00 |
| Br32 | 3.58 | −1.50 −0.52 −3.20 | 0.19 | 0.02 |
| Fe16 | 3.84 | −3.00 1.29 −2.03 | 0.14 | 3.68 |
| Tl74 | 4.17 | −1.58 −3.24 2.10 | 0.39 | 0.00 |
| Br28 | 4.23 | 2.93 3.05 −0.27 | 0.25 | 0.11 |
| Sc9 | 4.51 | −0.24 0.66 4.46 | 0.26 | 0.00 |
| Br21 | 4.65 | 4.63 −0.12 0.29 | 0.32 | 0.11 |
| Fe14 | 4.74 | 4.19 1.41 −1.70 | 0.22 | 4.04 |
| Br23 | 5.91 | 3.56 2.67 −3.89 | 0.31 | 0.09 |
| Cl7 | 6.26 | −1.69 2.26 5.59 | 0.36 | 0.00 |

These pairs are much closer than any of their kind in the perfect crystal: Sc–Fe at 3.84 Å.

VASP's levels round the last filled one were these, in eV.

```
 spin component 1
 k-point     1 :       0.2300   -0.1050   -0.2500
  band No.  band energies     occupation
    435       0.9437      1.00000
    436       0.9559      1.00000
    437       1.0166      1.00000
    438       1.0407      1.00000
    439       1.0553      1.00000
    440       1.1162      1.00000
    441       2.7094      0.00000
    442       2.7215      0.00000
    443       2.7365      0.00000
    444       2.7429      0.00000
    445       2.7480      0.00000
    446       2.7599      0.00000
 spin component 2
 k-point     1 :       0.2300   -0.1050   -0.2500
  band No.  band energies     occupation
    436       0.9398      1.00000
    437       0.9858      1.00000
    438       1.0105      1.00000
    439       1.0347      1.00000
    440       1.1064      1.00000
    441       1.4392      1.00000
    442       2.6062      0.00000
    443       2.6639      0.00000
    444       2.6753      0.00000
    445       2.6877      0.00000
    446       2.7684      0.00000
    447       3.6072      0.00000
```

The mean potential at the atoms differs from the perfect cell's so that +0.003 eV is added to each, and the perfect cell's highest filled level, 1.111 eV, is taken away. The shares are from VASP's projections on the atoms.

| Spin | Band | Level (eV) | Filling | Atoms spanned | Largest shares |
|---|---|---|---|---|---|
| up | 440 | 0.01 | 1.00 | 29.1 | Br39 10%, Tl72 7%, Tl69 7% |
| up | 441 | 1.60 | 0.00 | 2.8 | Fe15 46%, Fe17 38%, Br49 3% |
| down | 441 | 0.33 | 1.00 | 1.9 | Fe16 71%, Br47 6%, Br52 6% |
| down | 442 | 1.50 | 0.00 | 1.7 | Fe14 75%, Br58 7%, Br27 4% |

VASP's potentials at the atoms were these, in eV.

```
       1 -96.4151       2 -96.3386       3 -96.3491       4 -96.3189       5 -96.3550
       6 -96.3247       7 -96.5331       8 -96.3382       9 -54.1778      10 -53.9107
      11 -54.9017      12 -53.9618      13 -53.9214      14 -55.4562      15 -55.3817
      16 -52.7425      17 -55.3663      18 -67.7754      19 -67.8295      20 -67.9562
      21 -67.8850      22 -68.1768      23 -67.9397      24 -67.8063      25 -67.8432
      26 -67.7687      27 -68.2028      28 -68.0238      29 -67.8129      30 -67.8612
      31 -67.8702      32 -67.5895      33 -68.4010      34 -68.2053      35 -67.9044
      36 -67.8418      37 -67.9926      38 -67.3737      39 -67.2634      40 -67.4153
      41 -67.9255      42 -67.8467      43 -67.8559      44 -67.8401      45 -68.2895
      46 -67.8236      47 -67.5702      48 -67.8211      49 -67.8605      50 -67.8641
      51 -67.7758      52 -67.6690      53 -67.7026      54 -67.8453      55 -67.9459
      56 -67.9545      57 -67.8931      58 -67.9980      59 -67.8673      60 -67.8607
      61 -67.9796      62 -67.3390      63 -67.3450      64 -67.4245      65 -67.3058
      66 -92.5135      67 -92.3847      68 -92.4163      69 -92.2322      70 -92.4454
      71 -92.3931      72 -92.2146      73 -92.6235      74 -92.5980      75 -92.4966
      76 -92.5760      77 -92.6052      78 -92.6069      79 -92.5563      80 -92.5205
      81 -92.2918      82 -92.4374      83 -92.5923      84 -92.2872      85 -92.3601
      86 -92.6367      87 -92.4110      88 -92.2484      89 -92.6139      90 -92.5550
      91 -92.6361      92 -92.6065      93 -92.5337      94 -92.4784      95 -92.4540
      96 -92.4518
```

The point-charge model gives +0.090 eV for the images. Beyond 7.11 Å the 47 far atoms' potentials differ from the model's by +0.026 V, with a scatter of 0.046 V. So E_corr = 0.090 − (+1)(0.026) = +0.064 eV.

E_defect − E_perfect = −2533.5759 − (−2569.5917) = 36.016 eV.

With the second sampling of k the same atoms gave this.

```
   1 F= -.25335314E+04 E0= -.25335314E+04  d E =-.945625E-23  mag=    -0.9994
```

There the difference is −2533.5314 − (−2569.5137) = 35.982 eV. The error bar is √(0.034² + 0.046² + 0.002²), which is rounded to 0.06 eV.

Against the pure elements, with E_F = 0, E_f = 36.016 + (0.064) − (−11.085) + (−52.817) + (+1)(1.107) = −4.55 ± 0.06 eV. It becomes −4.55 − (−7.38) + (−1.68) = 1.16 eV when fixed by the rival phases. The first start shown for this charge has a formation energy lower by 0.348 eV, and that one counts.

##### Charge 0

VASP printed this energy after each step of the relaxation, in eV, and then these last iterations.

```
   1 F= -.25313157E+04 E0= -.25313157E+04  d E =-.122079E-19  mag=    -1.9993
   1 F= -.25318681E+04 E0= -.25318681E+04  d E =-.253187E+04  mag=    -1.9997
   2 F= -.25320083E+04 E0= -.25320083E+04  d E =-.253201E+04  mag=    -2.0000
   3 F= -.25320299E+04 E0= -.25320299E+04  d E =-.253203E+04  mag=    -2.0000
   4 F= -.25320521E+04 E0= -.25320521E+04  d E =-.253205E+04  mag=    -1.9999
   5 F= -.25320617E+04 E0= -.25320617E+04  d E =-.253206E+04  mag=    -1.9999
   6 F= -.25320826E+04 E0= -.25320826E+04  d E =-.253208E+04  mag=    -2.0001
   7 F= -.25320922E+04 E0= -.25320922E+04  d E =-.253209E+04  mag=    -1.9997
   8 F= -.25320975E+04 E0= -.25320975E+04  d E =-.253210E+04  mag=    -2.0000
   1 F= -.25321078E+04 E0= -.25321078E+04  d E =-.118660E-18  mag=    -2.0000
   1 F= -.25320935E+04 E0= -.25320935E+04  d E =-.123826E-15  mag=    -1.9999
   1 F= -.25321300E+04 E0= -.25321300E+04  d E =-.126760E-20  mag=    -1.9979
   1 F= -.25321342E+04 E0= -.25321342E+04  d E =-.735574E-78  mag=    -2.0000

       N       E                     dE             d eps       ncg     rms          rms(c)
...
DAV:   9    -0.253213475829E+04    0.36384E-02   -0.27324E-02  2464   0.383E-01    0.377E-01
DAV:  10    -0.253213556826E+04   -0.80998E-03   -0.13491E-02  2088   0.172E-01    0.303E-01
DAV:  11    -0.253213413368E+04    0.14346E-02   -0.46391E-03  2024   0.216E-01    0.246E-01
DAV:  12    -0.253213396588E+04    0.16780E-03   -0.60618E-03  2224   0.193E-01    0.113E-01
DAV:  13    -0.253213418249E+04   -0.21660E-03   -0.30489E-03  1888   0.984E-02    0.123E-01
DAV:  14    -0.253213421407E+04   -0.31587E-04   -0.28565E-04  1040   0.533E-02
   1 F= -.25321342E+04 E0= -.25321342E+04  d E =-.735574E-78  mag=    -2.0000

  free  energy   TOTEN  =     -2532.13421407 eV
  energy  without entropy=    -2532.13421407  energy(sigma->0) =    -2532.13421407
```

It has 2 electrons more than the nominal charges would give. It started from PET-MAD's structure, with the bonds round one or two ions bent to hold the extra charge, slightly shaken. In 13 steps F fell by 0.82 eV, E0 ended at −2532.1342 eV, and the largest force ended at 0.035 eV/Å. The cell's moment is −2.00 μB, against 0.00 without the defect. The relaxation and the second sampling of k took 132 min of wall time on 16 CPU cores.

Its atoms are Cl 1 to 8, Sc 9 to 13, Fe 14 to 17, Br 18 to 65 and Tl 66 to 96. These are the relaxed atoms nearest to the defect, and any others that moved far, with the moments that VASP found in their spheres.

| Atom | From the defect (Å) | Offset x, y, z (Å) | Moved (Å) | Moment (μB) |
|---|---|---|---|---|
| Sc11 (the defect's) | 0.00 | 0.00 0.00 0.00 | 1.53 | 0.00 |
| Br32 | 2.52 | −1.26 −0.38 −2.15 | 0.40 | 0.01 |
| Br41 | 2.59 | 0.70 −2.42 0.60 | 0.29 | 0.00 |
| Br27 | 2.61 | 2.23 0.23 −1.33 | 0.30 | 0.01 |
| Br45 | 2.63 | −2.24 −0.10 1.38 | 0.35 | 0.01 |
| Br34 | 2.64 | −0.41 2.60 −0.16 | 0.51 | 0.02 |
| Fe16 | 3.42 | −2.83 1.75 −0.80 | 0.15 | 3.67 |
| Tl73 | 4.21 | 0.85 −2.95 −2.88 | 0.38 | −0.01 |
| Br33 | 4.35 | 1.26 −0.58 4.13 | 0.19 | 0.00 |
| Tl70 | 4.37 | 0.44 2.34 −3.67 | 0.12 | 0.00 |
| Tl74 | 4.43 | −1.16 −2.68 3.34 | 0.21 | 0.00 |
| Tl94 | 4.44 | −3.41 −2.75 −0.71 | 0.35 | 0.00 |
| Br22 | 4.50 | −0.32 2.61 3.65 | 0.06 | 0.00 |
| Br28 | 4.60 | 3.07 3.32 0.85 | 0.15 | 0.04 |
| Tl78 | 5.01 | 4.29 −2.52 −0.55 | 0.32 | 0.00 |

These pairs are much closer than any of their kind in the perfect crystal: Sc–Fe at 3.42 Å.

VASP's levels round the last filled one were these, in eV.

```
 spin component 1
 k-point     1 :       0.2300   -0.1050   -0.2500
  band No.  band energies     occupation
    435       0.9683      1.00000
    436       0.9897      1.00000
    437       1.0149      1.00000
    438       1.0500      1.00000
    439       1.0856      1.00000
    440       1.1165      1.00000
    441       2.6666      0.00000
    442       2.6760      0.00000
    443       2.6876      0.00000
    444       2.6998      0.00000
    445       2.7037      0.00000
    446       2.7233      0.00000
 spin component 2
 k-point     1 :       0.2300   -0.1050   -0.2500
  band No.  band energies     occupation
    437       0.9680      1.00000
    438       0.9985      1.00000
    439       1.0409      1.00000
    440       1.0956      1.00000
    441       1.2599      1.00000
    442       1.4825      1.00000
    443       3.7715      0.00000
    444       3.8171      0.00000
    445       3.9067      0.00000
    446       4.0891      0.00000
    447       4.2301      0.00000
    448       4.2629      0.00000
```

The mean potential at the atoms differs from the perfect cell's so that −0.025 eV is added to each, and the perfect cell's highest filled level, 1.111 eV, is taken away. The shares are from VASP's projections on the atoms.

| Spin | Band | Level (eV) | Filling | Atoms spanned | Largest shares |
|---|---|---|---|---|---|
| up | 440 | −0.02 | 1.00 | 25.3 | Br39 11%, Tl69 10%, Br21 7% |
| up | 441 | 1.53 | 0.00 | 3 | Fe15 44%, Fe17 38%, Br49 3% |
| down | 441 | 0.12 | 1.00 | 3.2 | Fe16 54%, Br52 9%, Br47 6% |
| down | 442 | 0.35 | 1.00 | 1.7 | Fe14 76%, Br58 7%, Br21 5% |
| down | 443 | 2.64 | 0.00 | 2.1 | Sc11 64%, Fe16 25% |

E_defect − E_perfect = −2532.1342 − (−2569.5917) = 37.457 eV.

With the second sampling of k the same atoms gave this.

```
   1 F= -.25320191E+04 E0= -.25320191E+04  d E =-.121913E-13  mag=    -1.9989
```

There the difference is −2532.0191 − (−2569.5137) = 37.495 eV. The error bar is √(0.037² + 0.001²), which is rounded to 0.04 eV.

Against the pure elements, with E_F = 0, E_f = 37.457 − (−11.085) + (−52.817) = −4.27 ± 0.04 eV. It becomes −4.27 − (−7.38) + (−1.68) = 1.43 eV when fixed by the rival phases.

##### Charge 0, another start, from the atoms of charge +1

VASP printed this energy after each step of the relaxation, in eV, and then these last iterations.

```
   1 F= -.25314635E+04 E0= -.25314635E+04  d E =-.109345E-58  mag=    -2.0000
   1 F= -.25317717E+04 E0= -.25317717E+04  d E =-.253177E+04  mag=    -2.0000
   2 F= -.25317763E+04 E0= -.25317763E+04  d E =-.253178E+04  mag=    -2.0000
   3 F= -.25317932E+04 E0= -.25317932E+04  d E =-.253179E+04  mag=    -2.0000
   4 F= -.25317851E+04 E0= -.25317851E+04  d E =-.253179E+04  mag=    -2.0000
   5 F= -.25317998E+04 E0= -.25317998E+04  d E =-.253180E+04  mag=    -2.0000
   6 F= -.25317836E+04 E0= -.25317836E+04  d E =-.253178E+04  mag=    -2.0000
   7 F= -.25318021E+04 E0= -.25318021E+04  d E =-.253180E+04  mag=    -2.0000
   8 F= -.25317976E+04 E0= -.25317976E+04  d E =-.253180E+04  mag=    -2.0000
   9 F= -.25318037E+04 E0= -.25318037E+04  d E =-.253180E+04  mag=    -2.0000
  10 F= -.25318015E+04 E0= -.25318015E+04  d E =-.253180E+04  mag=    -2.0000
  11 F= -.25318036E+04 E0= -.25318036E+04  d E =-.253180E+04  mag=    -2.0000
  12 F= -.25318007E+04 E0= -.25318007E+04  d E =-.253180E+04  mag=    -2.0000
   1 F= -.25318016E+04 E0= -.25318016E+04  d E =-.740595E-59  mag=    -2.0000

       N       E                     dE             d eps       ncg     rms          rms(c)
DAV:   1    -0.253180161131E+04   -0.25318E+04   -0.29756E-04   968   0.246E-02    0.330E-02
DAV:   2    -0.253180161335E+04   -0.20445E-05   -0.35240E-05   960   0.175E-02    0.245E-02
DAV:   3    -0.253180161476E+04   -0.14138E-05   -0.13320E-05   960   0.870E-03
   1 F= -.25318016E+04 E0= -.25318016E+04  d E =-.740595E-59  mag=    -2.0000

  free  energy   TOTEN  =     -2531.80161476 eV
  energy  without entropy=    -2531.80161476  energy(sigma->0) =    -2531.80161476
```

It has 2 electrons more than the nominal charges would give. It started from an earlier relaxed structure of charge +1, whose atoms had ended in other places. In 14 steps F fell by 0.34 eV, E0 ended at −2531.8016 eV, and the largest force ended at 0.159 eV/Å. The cell's moment is −2.00 μB, against 0.00 without the defect. The relaxation and the second sampling of k took 356 min of wall time on 16 CPU cores.

Its atoms are Cl 1 to 8, Sc 9 to 13, Fe 14 to 17, Br 18 to 65 and Tl 66 to 96. These are the relaxed atoms nearest to the defect, and any others that moved far, with the moments that VASP found in their spheres.

| Atom | From the defect (Å) | Offset x, y, z (Å) | Moved (Å) | Moment (μB) |
|---|---|---|---|---|
| Sc11 (the defect's) | 0.00 | 0.00 0.00 0.00 | 0.63 | 0.01 |
| Br45 | 2.62 | −2.56 −0.40 0.34 | 0.28 | 0.01 |
| Br27 | 2.68 | 1.89 −0.04 −1.89 | 0.84 | 0.02 |
| Br41 | 2.71 | 0.14 −2.65 −0.51 | 0.54 | 0.00 |
| Br34 | 2.71 | −0.61 2.34 −1.21 | 0.48 | 0.02 |
| Br33 | 2.82 | 1.06 −0.87 2.47 | 0.72 | 0.00 |
| Br22 | 3.09 | −0.44 2.12 2.21 | 0.41 | 0.00 |
| Br32 | 3.53 | −1.54 −0.49 −3.14 | 0.16 | 0.03 |
| Fe16 | 3.81 | −2.97 1.31 −1.99 | 0.14 | 3.67 |
| Tl74 | 4.18 | −1.59 −3.22 2.14 | 0.39 | 0.00 |
| Br28 | 4.26 | 2.93 3.08 −0.20 | 0.29 | 0.03 |
| Sc9 | 4.57 | −0.21 0.69 4.52 | 0.25 | 0.00 |
| Br21 | 4.67 | 4.65 −0.24 0.42 | 0.34 | 0.02 |
| Fe14 | 4.71 | 4.18 1.39 −1.66 | 0.21 | 3.68 |
| Cl7 | 6.31 | −1.68 2.28 5.64 | 0.36 | 0.00 |

These pairs are much closer than any of their kind in the perfect crystal: Sc–Fe at 3.81 Å.

VASP's levels round the last filled one were these, in eV.

```
 spin component 1
 k-point     1 :       0.2300   -0.1050   -0.2500
  band No.  band energies     occupation
    435       0.9797      1.00000
    436       0.9959      1.00000
    437       1.0126      1.00000
    438       1.0563      1.00000
    439       1.0914      1.00000
    440       1.1507      1.00000
    441       2.6729      0.00000
    442       2.6815      0.00000
    443       2.6995      0.00000
    444       2.7057      0.00000
    445       2.7132      0.00000
    446       2.7270      0.00000
 spin component 2
 k-point     1 :       0.2300   -0.1050   -0.2500
  band No.  band energies     occupation
    437       0.9789      1.00000
    438       1.0062      1.00000
    439       1.0395      1.00000
    440       1.1257      1.00000
    441       1.3143      1.00000
    442       1.4921      1.00000
    443       3.6413      0.00000
    444       3.6779      0.00000
    445       3.8107      0.00000
    446       4.0309      0.00000
    447       4.1663      0.00000
    448       4.2117      0.00000
```

The mean potential at the atoms differs from the perfect cell's so that −0.031 eV is added to each, and the perfect cell's highest filled level, 1.111 eV, is taken away. The shares are from VASP's projections on the atoms.

| Spin | Band | Level (eV) | Filling | Atoms spanned | Largest shares |
|---|---|---|---|---|---|
| up | 440 | 0.01 | 1.00 | 21.2 | Tl69 11%, Br21 9%, Br39 9% |
| up | 441 | 1.53 | 0.00 | 2.6 | Fe15 53%, Fe17 31% |
| down | 441 | 0.17 | 1.00 | 1.8 | Fe16 73%, Fe14 8%, Br47 5% |
| down | 442 | 0.35 | 1.00 | 1.9 | Fe14 72%, Br58 6%, Br21 4% |
| down | 443 | 2.50 | 0.00 | 1.2 | Sc11 90% |

E_defect − E_perfect = −2531.8016 − (−2569.5917) = 37.790 eV.

With the second sampling of k the same atoms gave this.

```
   1 F= -.25317276E+04 E0= -.25317276E+04  d E =-.512376E-12  mag=    -2.0000
```

There the difference is −2531.7276 − (−2569.5137) = 37.786 eV. The error bar is √(0.004² + 0.008²), which is rounded to 0.01 eV.

Against the pure elements, with E_F = 0, E_f = 37.790 − (−11.085) + (−52.817) = −3.94 ± 0.01 eV. It becomes −3.94 − (−7.38) + (−1.68) = 1.76 eV when fixed by the rival phases. The first start shown for this charge has a formation energy lower by 0.333 eV, and that one counts.

##### Its transition levels

Its lowest states cross where E_F = (−4.89 − (−4.93))/1 = 0.04 eV, from +2 to +1 and E_F = (−4.27 − (−4.89))/1 = 0.62 eV, from +1 to 0. This leaves out charge −1, for which no run reached a usable energy, and which could add a level or replace one.

#### The Sc-on-Fe antisite, on site Fe1

##### Charge +2, started with one Tl oxidised by two

VASP printed this energy after each step of the relaxation, in eV, and then these last iterations.

```
   1 F= -.25736018E+04 E0= -.25736006E+04  d E =-.241823E-02  mag=    -4.9761
   1 F= -.25747012E+04 E0= -.25746985E+04  d E =-.538223E-02  mag=    -5.1079
   1 F= -.25749220E+04 E0= -.25749205E+04  d E =-.291921E-02  mag=    -4.9310
   1 F= -.25749733E+04 E0= -.25749725E+04  d E =-.153057E-02  mag=    -4.9623
   1 F= -.25749897E+04 E0= -.25749894E+04  d E =-.670289E-03  mag=    -4.9841
   1 F= -.25749976E+04 E0= -.25749972E+04  d E =-.693474E-03  mag=    -4.9852
   1 F= -.25748998E+04 E0= -.25748996E+04  d E =-.453031E-03  mag=     5.0088
   1 F= -.25749925E+04 E0= -.25749907E+04  d E =-.352770E-02  mag=     4.9969
   1 F= -.25750002E+04 E0= -.25749989E+04  d E =-.252595E-02  mag=     5.0383
   1 F= -.25747716E+04 E0= -.25747696E+04  d E =-.404553E-02  mag=     5.1029
   1 F= -.25750025E+04 E0= -.25750019E+04  d E =-.127351E-02  mag=     5.0315
   1 F= -.25750073E+04 E0= -.25750068E+04  d E =-.114738E-02  mag=     5.0245
   1 F= -.25749389E+04 E0= -.25749388E+04  d E =-.210505E-03  mag=     5.0047
   1 F= -.25750073E+04 E0= -.25750070E+04  d E =-.611512E-03  mag=     5.0160

       N       E                     dE             d eps       ncg     rms          rms(c)
...
DAV:  14    -0.257499869803E+04   -0.42864E-03   -0.11478E-01  2432   0.874E-01    0.671E-01
DAV:  15    -0.257500297722E+04   -0.42792E-02   -0.29288E-02  2312   0.390E-01    0.530E-01
DAV:  16    -0.257500547493E+04   -0.24977E-02   -0.15262E-02  2552   0.276E-01    0.364E-01
DAV:  17    -0.257500665710E+04   -0.11822E-02   -0.10443E-02  2424   0.299E-01    0.284E-01
DAV:  18    -0.257500716785E+04   -0.51075E-03   -0.50094E-03  2168   0.144E-01    0.184E-01
DAV:  19    -0.257500733290E+04   -0.16505E-03   -0.84784E-04  1328   0.754E-02
   1 F= -.25750073E+04 E0= -.25750070E+04  d E =-.611512E-03  mag=     5.0160

  free  energy   TOTEN  =     -2575.00733290 eV
  energy  without entropy=    -2575.00672138  energy(sigma->0) =    -2575.00702714
```

It started from the atoms of charge 0, with that cation's neighbours drawn in. In 14 steps F fell by 1.41 eV, E0 ended at −2575.0070 eV, and the largest force ended at 0.029 eV/Å. The cell's moment is 5.01 μB, against 0.00 without the defect. The relaxation and the second sampling of k took 192 min of wall time on 16 CPU cores.

Its atoms are Cl 1 to 8, Sc 9 to 13, Fe 14 to 16, Br 17 to 64 and Tl 65 to 96. These are the relaxed atoms nearest to the defect, and any others that moved far, with the moments that VASP found in their spheres.

| Atom | From the defect (Å) | Offset x, y, z (Å) | Moved (Å) | Moment (μB) |
|---|---|---|---|---|
| Sc11 (the defect's) | 0.00 | 0.00 0.00 0.00 | 0.06 | 0.00 |
| Br57 | 2.63 | 2.16 1.44 0.42 | 0.11 | 0.00 |
| Br55 | 2.64 | 1.48 −1.72 −1.35 | 0.05 | 0.01 |
| Br27 | 2.65 | −1.44 1.58 1.57 | 0.17 | 0.01 |
| Br26 | 2.66 | −2.08 −1.46 −0.81 | 0.15 | 0.04 |
| Br22 | 2.67 | −0.45 1.50 −2.17 | 0.10 | 0.00 |
| Br20 | 2.68 | 0.24 −1.61 2.13 | 0.11 | 0.00 |
| Tl84 | 4.19 | 3.55 −1.16 1.91 | 0.02 | 0.00 |
| Tl83 | 4.31 | −0.46 −1.28 −4.09 | 0.07 | 0.00 |
| Tl68 | 4.34 | −3.71 −1.30 1.84 | 0.20 | 0.13 |
| Tl78 | 4.34 | −0.27 −4.34 0.08 | 0.11 | 0.00 |
| Tl86 | 4.36 | 3.20 0.60 −2.90 | 0.05 | 0.01 |
| Tl79 | 4.49 | −2.62 3.57 −0.74 | 0.06 | 0.01 |
| Tl76 | 4.59 | 1.06 3.65 2.58 | 0.06 | 0.00 |

On the way, 1 of the magnetic ions' moments turned over, so this energy also has that change of spin order in it.

VASP's levels round the last filled one were these, in eV.

```
 spin component 1
 k-point     1 :       0.2300   -0.1050   -0.2500
  band No.  band energies     occupation
    440       0.9323      1.00000
    441       0.9691      1.00000
    442       1.0004      1.00000
    443       1.0380      1.00000
    444       1.0641      1.00000
    445       1.0848      0.99950
    446       1.1656      0.00776
    447       2.7448      0.00000
    448       2.7613      0.00000
    449       2.7885      0.00000
    450       2.8071      0.00000
    451       2.8525      0.00000
 spin component 2
 k-point     1 :       0.2300   -0.1050   -0.2500
  band No.  band energies     occupation
    435       0.9285      1.00000
    436       0.9551      1.00000
    437       1.0035      1.00000
    438       1.0158      1.00000
    439       1.0657      1.00000
    440       1.0968      0.99275
    441       1.2081      0.00000
    442       2.6974      0.00000
    443       2.7341      0.00000
    444       2.7442      0.00000
    445       2.7485      0.00000
    446       2.7663      0.00000
```

The mean potential at the atoms differs from the perfect cell's so that +0.012 eV is added to each, and the perfect cell's highest filled level, 1.111 eV, is taken away. The shares are from VASP's projections on the atoms.

| Spin | Band | Level (eV) | Filling | Atoms spanned | Largest shares |
|---|---|---|---|---|---|
| up | 445 | −0.01 | 1.00 | 47.8 | Tl68 5%, Br38 4%, Br63 4% |
| up | 446 | 0.07 | 0.01 | 34.6 | Tl88 8%, Tl72 6%, Br62 6% |
| down | 440 | 0.00 | 0.99 | 45.1 | Tl88 6%, Br62 5%, Tl72 5% |
| down | 441 | 0.11 | 0.00 | 14.7 | Tl68 19%, Br40 12%, Br33 8% |

The orbital that holds the hole, or part of it, spans 34.6 atoms and lies near the valence band's edge, so the hole has gone to the band. From this start the defect doesn't localise that carrier, so this isn't counted as a charge state of its own. The carrier is taken as free, which leaves out any weaker binding.

##### Charge +1

VASP printed this energy after each step of the relaxation, in eV, and then these last iterations.

```
   1 F= -.25727553E+04 E0= -.25727522E+04  d E =-.618773E-02  mag=    -5.7758
   1 F= -.25738321E+04 E0= -.25738302E+04  d E =-.257383E+04  mag=    -5.8958
   2 F= -.25738691E+04 E0= -.25738677E+04  d E =-.257387E+04  mag=    -5.9048
   3 F= -.25738777E+04 E0= -.25738764E+04  d E =-.257388E+04  mag=    -5.9163
   4 F= -.25738793E+04 E0= -.25738782E+04  d E =-.257388E+04  mag=    -5.9245
   5 F= -.25738771E+04 E0= -.25738760E+04  d E =-.257388E+04  mag=    -5.9353
   6 F= -.25738783E+04 E0= -.25738773E+04  d E =-.257388E+04  mag=    -5.9337
   7 F= -.25738762E+04 E0= -.25738750E+04  d E =-.257388E+04  mag=    -5.9217
   8 F= -.25738807E+04 E0= -.25738795E+04  d E =-.257388E+04  mag=    -5.9281
   9 F= -.25738814E+04 E0= -.25738803E+04  d E =-.257388E+04  mag=    -5.9302
  10 F= -.25738815E+04 E0= -.25738803E+04  d E =-.257388E+04  mag=    -5.9278
   1 F= -.25738817E+04 E0= -.25738805E+04  d E =-.226447E-02  mag=    -5.9279

       N       E                     dE             d eps       ncg     rms          rms(c)
...
DAV:   3    -0.257389731376E+04    0.42014E-01   -0.46321E-02  2512   0.669E-01    0.834E-01
DAV:   4    -0.257388059343E+04    0.16720E-01   -0.91462E-02  2296   0.735E-01    0.323E-01
DAV:   5    -0.257388272614E+04   -0.21327E-02   -0.27807E-02  2336   0.267E-01    0.342E-01
DAV:   6    -0.257388240375E+04    0.32239E-03   -0.26593E-03  1984   0.113E-01    0.232E-01
DAV:   7    -0.257388181392E+04    0.58983E-03   -0.11345E-03  1488   0.108E-01    0.130E-01
DAV:   8    -0.257388167431E+04    0.13961E-03   -0.13049E-03  1552   0.836E-02
   1 F= -.25738817E+04 E0= -.25738805E+04  d E =-.226447E-02  mag=    -5.9279

  free  energy   TOTEN  =     -2573.88167431 eV
  energy  without entropy=    -2573.87940984  energy(sigma->0) =    -2573.88054208
```

It started from the perfect crystal's positions, with the bonds round one or two ions bent to hold the extra charge, slightly shaken. In 12 steps F fell by 1.13 eV, E0 ended at −2573.8805 eV, and the largest force ended at 0.018 eV/Å. The cell's moment is −5.93 μB, against 0.00 without the defect. The relaxation and the second sampling of k took 67 min of wall time on 16 CPU cores.

Its atoms are Cl 1 to 8, Sc 9 to 13, Fe 14 to 16, Br 17 to 64 and Tl 65 to 96. These are the relaxed atoms nearest to the defect, and any others that moved far, with the moments that VASP found in their spheres.

| Atom | From the defect (Å) | Offset x, y, z (Å) | Moved (Å) | Moment (μB) |
|---|---|---|---|---|
| Sc11 (the defect's) | 0.00 | 0.00 0.00 0.00 | 0.04 | 0.00 |
| Br55 | 2.64 | 1.52 −1.73 −1.30 | 0.07 | 0.00 |
| Br57 | 2.64 | 2.18 1.43 0.45 | 0.09 | −0.01 |
| Br26 | 2.64 | −2.04 −1.43 −0.89 | 0.11 | 0.00 |
| Br27 | 2.65 | −1.41 1.61 1.57 | 0.15 | −0.01 |
| Br22 | 2.68 | −0.40 1.54 −2.15 | 0.08 | 0.00 |
| Br20 | 2.68 | 0.21 −1.61 2.14 | 0.11 | −0.01 |
| Tl84 | 4.21 | 3.56 −1.17 1.91 | 0.01 | −0.01 |
| Tl68 | 4.23 | −3.59 −1.19 1.90 | 0.06 | −0.02 |
| Tl83 | 4.25 | −0.47 −1.27 −4.03 | 0.04 | 0.00 |
| Tl78 | 4.33 | −0.35 −4.31 0.09 | 0.03 | 0.00 |
| Tl86 | 4.34 | 3.22 0.61 −2.85 | 0.03 | 0.00 |
| Tl79 | 4.49 | −2.62 3.58 −0.73 | 0.05 | 0.00 |
| Tl76 | 4.60 | 1.04 3.64 2.61 | 0.02 | 0.00 |

VASP's levels round the last filled one were these, in eV.

```
 spin component 1
 k-point     1 :       0.2300   -0.1050   -0.2500
  band No.  band energies     occupation
    435       0.9510      1.00000
    436       0.9680      1.00000
    437       1.0162      1.00000
    438       1.0407      1.00000
    439       1.0696      0.99999
    440       1.0819      0.99961
    441       1.1548      0.03633
    442       2.7143      0.00000
    443       2.7165      0.00000
    444       2.7279      0.00000
    445       2.7392      0.00000
    446       2.7431      0.00000
 spin component 2
 k-point     1 :       0.2300   -0.1050   -0.2500
  band No.  band energies     occupation
    441       0.9393      1.00000
    442       0.9881      1.00000
    443       1.0044      1.00000
    444       1.0613      1.00000
    445       1.0685      0.99999
    446       1.1039      0.96408
    447       2.7488      0.00000
    448       2.7559      0.00000
    449       2.7874      0.00000
    450       2.8153      0.00000
    451       2.8659      0.00000
    452       4.3210      0.00000
```

The mean potential at the atoms differs from the perfect cell's so that −0.004 eV is added to each, and the perfect cell's highest filled level, 1.111 eV, is taken away. The shares are from VASP's projections on the atoms.

| Spin | Band | Level (eV) | Filling | Atoms spanned | Largest shares |
|---|---|---|---|---|---|
| up | 440 | −0.03 | 1.00 | 51.1 | Tl68 5%, Br37 4%, Br63 4% |
| up | 441 | 0.04 | 0.04 | 44.7 | Tl88 5%, Tl72 5%, Br40 4% |
| down | 446 | −0.01 | 0.96 | 48.3 | Tl88 4%, Br40 4%, Br62 4% |
| down | 447 | 1.63 | 0.00 | 1.7 | Fe15 76%, Br46 7%, Br44 7% |

The orbital that holds the hole, or part of it, spans 44.7 atoms and lies near the valence band's edge, so the hole has gone to the band. From this start the defect doesn't localise that carrier, so this isn't counted as a charge state of its own. The carrier is taken as free, which leaves out any weaker binding.

##### Charge 0

VASP printed this energy after each step of the relaxation, in eV, and then these last iterations.

```
   1 F= -.25725048E+04 E0= -.25725048E+04  d E =-.137502E-14  mag=    -5.0000
   1 F= -.25726855E+04 E0= -.25726855E+04  d E =-.257269E+04  mag=    -4.9960
   2 F= -.25727347E+04 E0= -.25727347E+04  d E =-.257273E+04  mag=    -4.9997
   3 F= -.25727372E+04 E0= -.25727372E+04  d E =-.257274E+04  mag=    -5.0006
   4 F= -.25727361E+04 E0= -.25727361E+04  d E =-.257274E+04  mag=    -4.9999
   5 F= -.25727366E+04 E0= -.25727366E+04  d E =-.257274E+04  mag=    -4.9993
   6 F= -.25727204E+04 E0= -.25727204E+04  d E =-.257272E+04  mag=    -5.0005
   7 F= -.25727394E+04 E0= -.25727394E+04  d E =-.257274E+04  mag=    -4.9994
   8 F= -.25727395E+04 E0= -.25727395E+04  d E =-.257274E+04  mag=    -4.9999
   9 F= -.25727389E+04 E0= -.25727389E+04  d E =-.257274E+04  mag=    -5.0002
  10 F= -.25727391E+04 E0= -.25727391E+04  d E =-.257274E+04  mag=    -5.0000
  11 F= -.25727391E+04 E0= -.25727391E+04  d E =-.257274E+04  mag=    -4.9999
  12 F= -.25727378E+04 E0= -.25727378E+04  d E =-.257274E+04  mag=    -4.9998
   1 F= -.25727412E+04 E0= -.25727412E+04  d E =-.580705E-20  mag=    -5.0000

       N       E                     dE             d eps       ncg     rms          rms(c)
...
DAV:   5    -0.257275465584E+04   -0.45103E-02   -0.20795E-01  2584   0.702E-01    0.758E-01
DAV:   6    -0.257275346938E+04    0.11865E-02   -0.15970E-02  2368   0.241E-01    0.637E-01
DAV:   7    -0.257274777751E+04    0.56919E-02   -0.37929E-03  2184   0.204E-01    0.406E-01
DAV:   8    -0.257274116058E+04    0.66169E-02   -0.14299E-02  2288   0.413E-01    0.194E-01
DAV:   9    -0.257274130782E+04   -0.14724E-03   -0.11539E-02  2184   0.165E-01    0.171E-01
DAV:  10    -0.257274124928E+04    0.58544E-04   -0.14881E-03  1768   0.617E-02
   1 F= -.25727412E+04 E0= -.25727412E+04  d E =-.580705E-20  mag=    -5.0000

  free  energy   TOTEN  =     -2572.74124928 eV
  energy  without entropy=    -2572.74124928  energy(sigma->0) =    -2572.74124928
```

At this charge every ion could keep its nominal one. It started from PET-MAD's structure, slightly shaken. In 14 steps F fell by 0.24 eV, E0 ended at −2572.7413 eV, and the largest force ended at 0.039 eV/Å. The cell's moment is −5.00 μB, against 0.00 without the defect. The relaxation and the second sampling of k took 62 min of wall time on 16 CPU cores.

Its atoms are Cl 1 to 8, Sc 9 to 13, Fe 14 to 16, Br 17 to 64 and Tl 65 to 96. These are the relaxed atoms nearest to the defect, and any others that moved far, with the moments that VASP found in their spheres.

| Atom | From the defect (Å) | Offset x, y, z (Å) | Moved (Å) | Moment (μB) |
|---|---|---|---|---|
| Sc11 (the defect's) | 0.00 | 0.00 0.00 0.00 | 0.04 | 0.00 |
| Br57 | 2.64 | 2.17 1.43 0.45 | 0.10 | 0.00 |
| Br55 | 2.64 | 1.52 −1.72 −1.30 | 0.06 | 0.00 |
| Br26 | 2.64 | −2.04 −1.42 −0.90 | 0.10 | 0.00 |
| Br27 | 2.64 | −1.40 1.61 1.56 | 0.14 | 0.00 |
| Br22 | 2.68 | −0.39 1.54 −2.15 | 0.08 | 0.00 |
| Br20 | 2.68 | 0.21 −1.62 2.13 | 0.09 | 0.00 |
| Tl68 | 4.22 | −3.56 −1.18 1.93 | 0.03 | 0.00 |
| Tl84 | 4.22 | 3.57 −1.16 1.93 | 0.01 | 0.00 |
| Tl83 | 4.24 | −0.48 −1.29 −4.01 | 0.02 | 0.00 |
| Tl78 | 4.33 | −0.34 −4.31 0.10 | 0.03 | 0.00 |
| Tl86 | 4.35 | 3.22 0.61 −2.86 | 0.04 | 0.00 |
| Tl79 | 4.49 | −2.61 3.57 −0.74 | 0.04 | 0.00 |
| Tl76 | 4.62 | 1.04 3.64 2.64 | 0.05 | 0.00 |

VASP's levels round the last filled one were these, in eV.

```
 spin component 1
 k-point     1 :       0.2300   -0.1050   -0.2500
  band No.  band energies     occupation
    436       0.9572      1.00000
    437       1.0189      1.00000
    438       1.0393      1.00000
    439       1.0580      1.00000
    440       1.0746      1.00000
    441       1.1266      1.00000
    442       2.7327      0.00000
    443       2.7378      0.00000
    444       2.7484      0.00000
    445       2.7610      0.00000
    446       2.7634      0.00000
    447       2.7810      0.00000
 spin component 2
 k-point     1 :       0.2300   -0.1050   -0.2500
  band No.  band energies     occupation
    441       0.9541      1.00000
    442       1.0083      1.00000
    443       1.0250      1.00000
    444       1.0708      1.00000
    445       1.0765      1.00000
    446       1.1197      1.00000
    447       2.7411      0.00000
    448       2.7489      0.00000
    449       2.7807      0.00000
    450       2.8072      0.00000
    451       2.8608      0.00000
    452       4.3000      0.00000
```

The mean potential at the atoms differs from the perfect cell's so that −0.020 eV is added to each, and the perfect cell's highest filled level, 1.111 eV, is taken away. The shares are from VASP's projections on the atoms.

| Spin | Band | Level (eV) | Filling | Atoms spanned | Largest shares |
|---|---|---|---|---|---|
| up | 441 | 0.00 | 1.00 | 47.3 | Tl88 5%, Br40 4%, Br62 4% |
| up | 442 | 1.60 | 0.00 | 2.7 | Fe16 50%, Fe14 33%, Br42 4% |
| down | 446 | −0.01 | 1.00 | 44.7 | Tl88 5%, Br62 4%, Tl72 4% |
| down | 447 | 1.61 | 0.00 | 1.7 | Fe15 76%, Br46 7%, Br44 7% |

E_defect − E_perfect = −2572.7413 − (−2569.5917) = −3.150 eV.

With the second sampling of k the same atoms gave this.

```
   1 F= -.25726638E+04 E0= -.25726638E+04  d E =-.408611E-19  mag=    -5.0000
```

There the difference is −2572.6638 − (−2569.5137) = −3.150 eV. The error bar is √(0.001² + 0.006²), which is rounded to 0.01 eV.

Against the pure elements, with E_F = 0, E_f = −3.150 − (−11.085) + (−12.375) = −4.44 ± 0.01 eV. It becomes −4.44 − (−7.38) + (−2.89) = 0.05 eV when fixed by the rival phases.

##### Charge −1

VASP printed this energy after each step of the relaxation, in eV, and then these last iterations.

```
   1 F= -.25704337E+04 E0= -.25704337E+04  d E =-.167234E-49  mag=    -4.0067
   1 F= -.25708143E+04 E0= -.25708143E+04  d E =-.257081E+04  mag=    -4.0000
   2 F= -.25708411E+04 E0= -.25708411E+04  d E =-.257084E+04  mag=    -4.0000
   3 F= -.25708497E+04 E0= -.25708497E+04  d E =-.257085E+04  mag=    -4.0000
   4 F= -.25708521E+04 E0= -.25708521E+04  d E =-.257085E+04  mag=    -4.0000
   5 F= -.25708533E+04 E0= -.25708533E+04  d E =-.257085E+04  mag=    -4.0000
   6 F= -.25708539E+04 E0= -.25708539E+04  d E =-.257085E+04  mag=    -4.0000
   7 F= -.25708548E+04 E0= -.25708548E+04  d E =-.257085E+04  mag=    -4.0000
   8 F= -.25708557E+04 E0= -.25708557E+04  d E =-.257086E+04  mag=    -4.0000
   9 F= -.25708457E+04 E0= -.25708457E+04  d E =-.257085E+04  mag=    -4.0000
  10 F= -.25708552E+04 E0= -.25708552E+04  d E =-.257086E+04  mag=    -4.0000
  11 F= -.25708496E+04 E0= -.25708496E+04  d E =-.257085E+04  mag=    -4.0000
  12 F= -.25708568E+04 E0= -.25708568E+04  d E =-.257086E+04  mag=    -4.0000
   1 F= -.25708571E+04 E0= -.25708571E+04  d E =-.111207E-11  mag=    -4.0000

       N       E                     dE             d eps       ncg     rms          rms(c)
...
DAV:   5    -0.257086643014E+04   -0.10715E-01   -0.20944E-01  2688   0.799E-01    0.771E-01
DAV:   6    -0.257086479951E+04    0.16306E-02   -0.18742E-02  2384   0.252E-01    0.583E-01
DAV:   7    -0.257085949352E+04    0.53060E-02   -0.49874E-03  2384   0.252E-01    0.262E-01
DAV:   8    -0.257085741400E+04    0.20795E-02   -0.91196E-03  2272   0.229E-01    0.133E-01
DAV:   9    -0.257085726954E+04    0.14447E-03   -0.32889E-03  1984   0.108E-01    0.133E-01
DAV:  10    -0.257085711345E+04    0.15609E-03   -0.60285E-04  1288   0.583E-02
   1 F= -.25708571E+04 E0= -.25708571E+04  d E =-.111207E-11  mag=    -4.0000

  free  energy   TOTEN  =     -2570.85711345 eV
  energy  without entropy=    -2570.85711345  energy(sigma->0) =    -2570.85711345
```

It has 1 electron more than the nominal charges would give. It started from the perfect crystal's positions, with the bonds round one or two ions bent to hold the extra charge, slightly shaken. In 14 steps F fell by 0.42 eV, E0 ended at −2570.8571 eV, and the largest force ended at 0.038 eV/Å. The cell's moment is −4.00 μB, against 0.00 without the defect. The relaxation and the second sampling of k took 107 min of wall time on 16 CPU cores.

Its atoms are Cl 1 to 8, Sc 9 to 13, Fe 14 to 16, Br 17 to 64 and Tl 65 to 96. These are the relaxed atoms nearest to the defect, and any others that moved far, with the moments that VASP found in their spheres.

| Atom | From the defect (Å) | Offset x, y, z (Å) | Moved (Å) | Moment (μB) |
|---|---|---|---|---|
| Sc11 (the defect's) | 0.00 | 0.00 0.00 0.00 | 0.04 | 0.00 |
| Br57 | 2.64 | 2.18 1.42 0.45 | 0.09 | 0.00 |
| Br27 | 2.64 | −1.41 1.60 1.56 | 0.14 | 0.00 |
| Br55 | 2.64 | 1.52 −1.73 −1.30 | 0.06 | 0.00 |
| Br26 | 2.65 | −2.04 −1.43 −0.89 | 0.10 | 0.00 |
| Br20 | 2.68 | 0.21 −1.62 2.12 | 0.09 | 0.00 |
| Br22 | 2.68 | −0.39 1.54 −2.16 | 0.09 | 0.00 |
| Tl84 | 4.22 | 3.56 −1.19 1.94 | 0.03 | 0.00 |
| Tl68 | 4.23 | −3.57 −1.20 1.93 | 0.04 | 0.00 |
| Tl83 | 4.26 | −0.49 −1.30 −4.03 | 0.04 | 0.00 |
| Tl86 | 4.34 | 3.21 0.62 −2.86 | 0.04 | 0.00 |
| Tl78 | 4.34 | −0.35 −4.33 0.10 | 0.04 | 0.00 |
| Tl79 | 4.50 | −2.62 3.59 −0.73 | 0.06 | 0.00 |
| Tl76 | 4.66 | 1.05 3.68 2.65 | 0.08 | 0.00 |
| Fe16 | 10.55 | 2.67 7.89 6.48 | 0.03 | −3.68 |

VASP's levels round the last filled one were these, in eV.

```
 spin component 1
 k-point     1 :       0.2300   -0.1050   -0.2500
  band No.  band energies     occupation
    437       1.0141      1.00000
    438       1.0387      1.00000
    439       1.0599      1.00000
    440       1.0753      1.00000
    441       1.1285      1.00000
    442       1.5215      1.00000
    443       2.7411      0.00000
    444       2.7440      0.00000
    445       2.7761      0.00000
    446       2.7961      0.00000
    447       2.8480      0.00000
    448       4.2913      0.00000
 spin component 2
 k-point     1 :       0.2300   -0.1050   -0.2500
  band No.  band energies     occupation
    441       1.0065      1.00000
    442       1.0391      1.00000
    443       1.0590      1.00000
    444       1.0875      1.00000
    445       1.1068      1.00000
    446       1.1477      1.00000
    447       2.7244      0.00000
    448       2.7300      0.00000
    449       2.7618      0.00000
    450       2.7900      0.00000
    451       2.8442      0.00000
    452       4.2947      0.00000
```

The mean potential at the atoms differs from the perfect cell's so that −0.054 eV is added to each, and the perfect cell's highest filled level, 1.111 eV, is taken away. The shares are from VASP's projections on the atoms.

| Spin | Band | Level (eV) | Filling | Atoms spanned | Largest shares |
|---|---|---|---|---|---|
| up | 442 | 0.36 | 1.00 | 1.7 | Fe16 77%, Br30 4%, Br48 3% |
| up | 443 | 1.58 | 0.00 | 1.2 | Fe14 92% |
| down | 446 | −0.02 | 1.00 | 35.8 | Tl72 7%, Tl88 5%, Br48 5% |
| down | 447 | 1.56 | 0.00 | 1.7 | Fe15 77%, Br46 7%, Br44 7% |

The extra carrier sits on Fe16, 10.6 Å away, so this state is a polaron at a distance from the defect, and a nearer ion might bind it more strongly.

VASP's potentials at the atoms were these, in eV.

```
       1 -96.3575       2 -96.3450       3 -96.3458       4 -96.3546       5 -96.3405
       6 -96.3643       7 -96.3488       8 -96.3383       9 -53.9175      10 -53.9362
      11 -53.9269      12 -53.9095      13 -53.9211      14 -55.3565      15 -55.3709
      16 -52.5861      17 -67.8198      18 -67.8318      19 -67.8028      20 -67.8113
      21 -67.8041      22 -67.8333      23 -67.8428      24 -67.8382      25 -67.7418
      26 -67.8275      27 -67.9225      28 -67.7758      29 -67.5736      30 -67.5287
      31 -67.8754      32 -67.8772      33 -67.8958      34 -67.8929      35 -67.8929
      36 -67.9924      37 -67.3860      38 -67.3242      39 -67.3470      40 -67.3042
      41 -67.8023      42 -67.5114      43 -67.8178      44 -67.8682      45 -67.7840
      46 -67.8797      47 -67.8287      48 -67.4764      49 -67.7645      50 -67.9065
      51 -67.9949      52 -67.7584      53 -67.8792      54 -67.8904      55 -67.7849
      56 -67.8808      57 -67.8214      58 -67.5850      59 -67.9001      60 -67.6872
      61 -67.3629      62 -67.3364      63 -67.3778      64 -67.2957      65 -92.3552
      66 -92.4363      67 -92.4548      68 -92.3296      69 -92.3376      70 -92.4587
      71 -92.3943      72 -92.2554      73 -92.5345      74 -92.6403      75 -92.5693
      76 -92.5782      77 -92.4850      78 -92.5209      79 -92.5509      80 -92.5145
      81 -92.2990      82 -92.4499      83 -92.4608      84 -92.3536      85 -92.3511
      86 -92.5107      87 -92.4539      88 -92.2617      89 -92.5845      90 -92.5178
      91 -92.5904      92 -92.6330      93 -92.4703      94 -92.5033      95 -92.5318
      96 -92.4316
```

Fe16, 10.6 Å away, lies 2.8 V from the far atoms' median, and its moment has gone from −4.04 to −3.68 μB, so it holds a carrier. So the alignment leaves out Br29, Br30, Fe16, Br42, Br48, Br58 and Br60.

The point-charge model gives +0.090 eV for the images. Beyond 7.11 Å the 45 remaining far atoms' potentials differ from the model's by −0.031 V, with a scatter of 0.031 V. So E_corr = 0.090 − (−1)(−0.031) = +0.059 eV.

E_defect − E_perfect = −2570.8571 − (−2569.5917) = −1.265 eV.

With the second sampling of k the same atoms gave this.

```
   1 F= -.25707811E+04 E0= -.25707811E+04  d E =-.525160E-40  mag=    -4.0006
```

There the difference is −2570.7811 − (−2569.5137) = −1.267 eV. The error bar is √(0.002² + 0.031² + 0.001²), which is rounded to 0.03 eV.

Against the pure elements, with E_F = 0, E_f = −1.265 + (0.059) − (−11.085) + (−12.375) + (−1)(1.107) = −3.60 ± 0.03 eV. It becomes −3.60 − (−7.38) + (−2.89) = 0.89 eV when fixed by the rival phases.

##### Its transition levels

Its lowest states cross where E_F = (−3.60 − (−4.44))/1 = 0.84 eV, from 0 to −1.

#### The Tl vacancy, on site Tl7

##### Charge +1, started with one Tl oxidised by two

VASP printed this energy after each step of the relaxation, in eV, and then these last iterations.

```
   1 F= -.25121194E+04 E0= -.25121161E+04  d E =-.655396E-02  mag=     1.9769
   1 F= -.25142448E+04 E0= -.25142385E+04  d E =-.125283E-01  mag=     0.6894
   1 F= -.25150770E+04 E0= -.25150760E+04  d E =-.217044E-02  mag=     0.0507
   1 F= -.25152354E+04 E0= -.25152326E+04  d E =-.557662E-02  mag=    -0.2353
   1 F= -.25152834E+04 E0= -.25152824E+04  d E =-.186837E-02  mag=     0.0593
   1 F= -.25153025E+04 E0= -.25153015E+04  d E =-.192566E-02  mag=     0.0589
   1 F= -.25153147E+04 E0= -.25153137E+04  d E =-.186422E-02  mag=     0.0557
   1 F= -.25153207E+04 E0= -.25153199E+04  d E =-.175214E-02  mag=     0.0446
   1 F= -.25151841E+04 E0= -.25151820E+04  d E =-.429472E-02  mag=    -0.0108
   1 F= -.25153263E+04 E0= -.25153255E+04  d E =-.160538E-02  mag=     0.0331
   1 F= -.25153283E+04 E0= -.25153275E+04  d E =-.155634E-02  mag=     0.0307
   1 F= -.25151621E+04 E0= -.25151608E+04  d E =-.251702E-02  mag=     0.0832
   1 F= -.25153255E+04 E0= -.25153246E+04  d E =-.180228E-02  mag=     0.0447
   1 F= -.25153300E+04 E0= -.25153292E+04  d E =-.160680E-02  mag=     0.0392
   1 F= -.25153266E+04 E0= -.25153248E+04  d E =-.366218E-02  mag=    -0.0070

       N       E                     dE             d eps       ncg     rms          rms(c)
...
DAV:  31    -0.251532301103E+04   -0.29693E-02   -0.51558E-03  1624   0.116E-01    0.248E-01
DAV:  32    -0.251532434218E+04   -0.13311E-02   -0.44042E-03  1800   0.862E-02    0.206E-01
DAV:  33    -0.251532536400E+04   -0.10218E-02   -0.15823E-03  1408   0.593E-02    0.175E-01
DAV:  34    -0.251532619650E+04   -0.83251E-03   -0.20981E-03  1792   0.758E-02    0.118E-01
DAV:  35    -0.251532653378E+04   -0.33727E-03   -0.15385E-03  1576   0.751E-02    0.577E-02
DAV:  36    -0.251532663297E+04   -0.99195E-04   -0.10377E-03  1456   0.501E-02
   1 F= -.25153266E+04 E0= -.25153248E+04  d E =-.366218E-02  mag=    -0.0070

  free  energy   TOTEN  =     -2515.32663297 eV
  energy  without entropy=    -2515.32297079  energy(sigma->0) =    -2515.32480188
```

It started from the atoms of charge −1, with that cation's neighbours drawn in. In 15 steps F fell by 3.21 eV, E0 ended at −2515.3248 eV, and the largest force ended at 0.081 eV/Å. The cell's moment is −0.01 μB, against 0.00 without the defect. The relaxation and the second sampling of k took 319 min of wall time on 16 CPU cores.

Its atoms are Cl 1 to 8, Sc 9 to 12, Fe 13 to 16, Br 17 to 64 and Tl 65 to 95. These are the relaxed atoms nearest to the defect, and any others that moved far, with the moments that VASP found in their spheres.

| Atom | From the defect (Å) | Offset x, y, z (Å) | Moved (Å) | Moment (μB) |
|---|---|---|---|---|
| Br63 | 2.74 | 0.96 −0.21 2.56 | 0.58 | −0.18 |
| Br36 | 3.02 | −1.22 −1.89 −2.02 | 0.22 | −0.11 |
| Br32 | 3.20 | −1.11 2.09 −2.15 | 0.12 | 0.03 |
| Br30 | 3.38 | 2.42 −2.10 −1.09 | 0.12 | −0.13 |
| Br19 | 3.46 | −2.17 2.22 1.52 | 0.10 | 0.01 |
| Br25 | 3.48 | 2.43 2.24 −1.08 | 0.06 | 0.01 |
| Br18 | 3.52 | −2.49 −2.02 1.45 | 0.23 | −0.10 |
| Tl66 | 3.61 | 1.39 −2.85 1.73 | 0.38 | −0.18 |
| Tl67 | 3.68 | 1.18 2.92 1.90 | 0.31 | −0.02 |
| Fe14 | 4.37 | −2.64 −3.42 −0.66 | 0.14 | −4.04 |
| Sc9 | 4.54 | −2.51 3.72 −0.62 | 0.05 | 0.00 |
| Tl88 | 4.57 | −2.23 −0.03 3.99 | 0.18 | 0.00 |
| Br34 | 4.75 | −0.58 −4.70 0.30 | 0.26 | −0.14 |
| Tl74 | 4.77 | −3.50 0.12 −3.23 | 0.18 | 0.00 |

VASP's levels round the last filled one were these, in eV.

```
 spin component 1
 k-point     1 :       0.2300   -0.1050   -0.2500
  band No.  band energies     occupation
    430       0.7936      1.00000
    431       0.8235      1.00000
    432       0.8668      1.00000
    433       0.9015      1.00000
    434       0.9279      1.00000
    435       0.9758      0.99406
    436       1.3089      0.00000
    437       2.5526      0.00000
    438       2.5727      0.00000
    439       2.5922      0.00000
    440       2.6109      0.00000
    441       2.6215      0.00000
 spin component 2
 k-point     1 :       0.2300   -0.1050   -0.2500
  band No.  band energies     occupation
    430       0.8158      1.00000
    431       0.8309      1.00000
    432       0.8811      1.00000
    433       0.9150      1.00000
    434       0.9360      1.00000
    435       0.9892      0.94171
    436       1.0329      0.06424
    437       2.5774      0.00000
    438       2.5803      0.00000
    439       2.5959      0.00000
    440       2.6078      0.00000
    441       2.6192      0.00000
```

The mean potential at the atoms differs from the perfect cell's so that +0.144 eV is added to each, and the perfect cell's highest filled level, 1.111 eV, is taken away. The shares are from VASP's projections on the atoms.

| Spin | Band | Level (eV) | Filling | Atoms spanned | Largest shares |
|---|---|---|---|---|---|
| up | 435 | 0.01 | 0.99 | 41.1 | Tl68 6%, Br40 6%, Tl65 4% |
| up | 436 | 0.34 | 0.00 | 6.1 | Tl66 28%, Br63 24%, Br29 11% |
| down | 435 | 0.02 | 0.94 | 20 | Tl66 15%, Br63 11%, Br29 6% |
| down | 436 | 0.07 | 0.06 | 37.4 | Tl68 8%, Br40 7%, Tl65 4% |

The orbital that holds the hole, or part of it, spans 37.4 atoms and lies near the valence band's edge, so the hole has gone to the band. From this start the defect doesn't localise that carrier, so this isn't counted as a charge state of its own. The carrier is taken as free, which leaves out any weaker binding.

##### Charge 0

VASP printed this energy after each step of the relaxation, in eV, and then these last iterations.

```
   1 F= -.25135917E+04 E0= -.25135860E+04  d E =-.114279E-01  mag=    -0.1112
   1 F= -.25142356E+04 E0= -.25142333E+04  d E =-.251424E+04  mag=    -0.8717
   2 F= -.25142816E+04 E0= -.25142800E+04  d E =-.251428E+04  mag=    -0.8979
   3 F= -.25142935E+04 E0= -.25142921E+04  d E =-.251429E+04  mag=    -0.9074
   4 F= -.25142943E+04 E0= -.25142930E+04  d E =-.251429E+04  mag=    -0.9184
   5 F= -.25142928E+04 E0= -.25142916E+04  d E =-.251429E+04  mag=    -0.9259
   6 F= -.25142982E+04 E0= -.25142970E+04  d E =-.251430E+04  mag=    -0.9192
   7 F= -.25142993E+04 E0= -.25142980E+04  d E =-.251430E+04  mag=    -0.9150
   8 F= -.25142999E+04 E0= -.25142986E+04  d E =-.251430E+04  mag=    -0.9188
   9 F= -.25143009E+04 E0= -.25142997E+04  d E =-.251430E+04  mag=    -0.9195
  10 F= -.25143013E+04 E0= -.25143000E+04  d E =-.251430E+04  mag=    -0.9173
  11 F= -.25143022E+04 E0= -.25143009E+04  d E =-.251430E+04  mag=    -0.9181
  12 F= -.25143026E+04 E0= -.25143013E+04  d E =-.251430E+04  mag=    -0.9181
  13 F= -.25143025E+04 E0= -.25143013E+04  d E =-.251430E+04  mag=    -0.9191
   1 F= -.25143033E+04 E0= -.25143020E+04  d E =-.250881E-02  mag=    -0.9201

       N       E                     dE             d eps       ncg     rms          rms(c)
...
DAV:   3    -0.251431260913E+04    0.35376E-01   -0.53680E-02  2016   0.513E-01    0.828E-01
DAV:   4    -0.251430211865E+04    0.10490E-01   -0.92696E-02  2296   0.561E-01    0.319E-01
DAV:   5    -0.251430361554E+04   -0.14969E-02   -0.17531E-02  2024   0.207E-01    0.340E-01
DAV:   6    -0.251430365536E+04   -0.39826E-04   -0.22969E-03  1936   0.965E-02    0.204E-01
DAV:   7    -0.251430322311E+04    0.43225E-03   -0.13816E-03  1416   0.907E-02    0.103E-01
DAV:   8    -0.251430326255E+04   -0.39434E-04   -0.10536E-03  1576   0.619E-02
   1 F= -.25143033E+04 E0= -.25143020E+04  d E =-.250881E-02  mag=    -0.9201

  free  energy   TOTEN  =     -2514.30326255 eV
  energy  without entropy=    -2514.30075373  energy(sigma->0) =    -2514.30200814
```

It started from PET-MAD's structure, with the bonds round one or two ions bent to hold the extra charge, slightly shaken. In 15 steps F fell by 0.71 eV, E0 ended at −2514.3020 eV, and the largest force ended at 0.020 eV/Å. The cell's moment is −0.92 μB, against 0.00 without the defect. The relaxation and the second sampling of k took 85 min of wall time on 16 CPU cores.

Its atoms are Cl 1 to 8, Sc 9 to 12, Fe 13 to 16, Br 17 to 64 and Tl 65 to 95. These are the relaxed atoms nearest to the defect, and any others that moved far, with the moments that VASP found in their spheres.

| Atom | From the defect (Å) | Offset x, y, z (Å) | Moved (Å) | Moment (μB) |
|---|---|---|---|---|
| Br36 | 3.14 | −1.19 −2.01 −2.10 | 0.13 | −0.13 |
| Br63 | 3.15 | 0.99 0.05 2.99 | 0.10 | −0.04 |
| Br32 | 3.17 | −1.11 2.05 −2.15 | 0.09 | −0.01 |
| Br18 | 3.41 | −2.29 −2.11 1.39 | 0.08 | −0.11 |
| Br19 | 3.43 | −2.14 2.20 1.52 | 0.09 | 0.00 |
| Br25 | 3.47 | 2.43 2.23 −1.08 | 0.05 | −0.01 |
| Br30 | 3.48 | 2.43 −2.19 −1.19 | 0.03 | −0.13 |
| Tl66 | 3.59 | 1.24 −2.78 1.90 | 0.26 | −0.02 |
| Tl67 | 3.75 | 1.20 2.97 1.96 | 0.22 | 0.00 |
| Fe14 | 4.45 | −2.58 −3.55 −0.70 | 0.04 | −4.04 |
| Tl88 | 4.48 | −2.08 −0.06 3.97 | 0.12 | 0.00 |
| Sc9 | 4.52 | −2.51 3.70 −0.63 | 0.04 | 0.00 |
| Tl74 | 4.75 | −3.46 0.07 −3.25 | 0.19 | 0.00 |
| Tl89 | 4.78 | 3.45 0.09 −3.31 | 0.06 | 0.00 |

VASP's levels round the last filled one were these, in eV.

```
 spin component 1
 k-point     1 :       0.2300   -0.1050   -0.2500
  band No.  band energies     occupation
    430       0.8235      1.00000
    431       0.8420      1.00000
    432       0.8894      1.00000
    433       0.9154      1.00000
    434       0.9272      1.00000
    435       0.9624      0.99929
    436       1.0321      0.04110
    437       2.6019      0.00000
    438       2.6081      0.00000
    439       2.6220      0.00000
    440       2.6461      0.00000
    441       2.6635      0.00000
 spin component 2
 k-point     1 :       0.2300   -0.1050   -0.2500
  band No.  band energies     occupation
    431       0.8146      1.00000
    432       0.8611      1.00000
    433       0.8868      1.00000
    434       0.8985      1.00000
    435       0.9445      1.00000
    436       0.9829      0.95962
    437       2.5739      0.00000
    438       2.5852      0.00000
    439       2.5944      0.00000
    440       2.6053      0.00000
    441       2.6157      0.00000
    442       2.6279      0.00000
```

The mean potential at the atoms differs from the perfect cell's so that +0.126 eV is added to each, and the perfect cell's highest filled level, 1.111 eV, is taken away. The shares are from VASP's projections on the atoms.

| Spin | Band | Level (eV) | Filling | Atoms spanned | Largest shares |
|---|---|---|---|---|---|
| up | 435 | −0.02 | 1.00 | 36.6 | Br63 10%, Tl66 5%, Br37 4% |
| up | 436 | 0.05 | 0.04 | 48.3 | Br63 5%, Br64 4%, Tl72 4% |
| down | 436 | 0.00 | 0.96 | 51.1 | Tl68 4%, Br40 4%, Tl83 4% |
| down | 437 | 1.59 | 0.00 | 2.6 | Fe13 58%, Fe15 21%, Br22 5% |

The orbital that holds the hole, or part of it, spans 48.3 atoms and lies near the valence band's edge, so the hole has gone to the band. From this start the defect doesn't localise that carrier, so this isn't counted as a charge state of its own. The carrier is taken as free, which leaves out any weaker binding.

##### Charge −1

VASP printed this energy after each step of the relaxation, in eV, and then these last iterations.

```
   1 F= -.25130855E+04 E0= -.25130855E+04  d E =-.212732E-27  mag=     0.0000
   1 F= -.25132475E+04 E0= -.25132475E+04  d E =-.251325E+04  mag=    -0.0000
   2 F= -.25132683E+04 E0= -.25132683E+04  d E =-.251327E+04  mag=    -0.0000
   3 F= -.25132755E+04 E0= -.25132755E+04  d E =-.251328E+04  mag=    -0.0000
   4 F= -.25132739E+04 E0= -.25132739E+04  d E =-.251327E+04  mag=    -0.0000
   5 F= -.25132755E+04 E0= -.25132755E+04  d E =-.251328E+04  mag=    -0.0000
   6 F= -.25132709E+04 E0= -.25132709E+04  d E =-.251327E+04  mag=    -0.0000
   7 F= -.25132805E+04 E0= -.25132805E+04  d E =-.251328E+04  mag=    -0.0000
   8 F= -.25132765E+04 E0= -.25132765E+04  d E =-.251328E+04  mag=    -0.0000
   9 F= -.25132807E+04 E0= -.25132807E+04  d E =-.251328E+04  mag=    -0.0000
  10 F= -.25132744E+04 E0= -.25132744E+04  d E =-.251327E+04  mag=    -0.0000
  11 F= -.25132828E+04 E0= -.25132828E+04  d E =-.251328E+04  mag=    -0.0000
   1 F= -.25132838E+04 E0= -.25132838E+04  d E =-.162120E-13  mag=    -0.0000
   1 F= -.25127698E+04 E0= -.25127698E+04  d E =-.301735E-38  mag=     0.0000
   1 F= -.25132811E+04 E0= -.25132811E+04  d E =-.257655E-17  mag=    -0.0000

       N       E                     dE             d eps       ncg     rms          rms(c)
...
DAV:  17    -0.251327601765E+04   -0.27977E-05   -0.25141E-02  2496   0.420E-01    0.107E+00
DAV:  18    -0.251327763440E+04   -0.16168E-02   -0.15717E-02  1960   0.516E-01    0.482E-01
DAV:  19    -0.251328049723E+04   -0.28628E-02   -0.10273E-02  2288   0.282E-01    0.376E-01
DAV:  20    -0.251328075655E+04   -0.25932E-03   -0.38275E-03  1864   0.170E-01    0.179E-01
DAV:  21    -0.251328098405E+04   -0.22750E-03   -0.54514E-04  1128   0.689E-02    0.139E-01
DAV:  22    -0.251328108357E+04   -0.99521E-04   -0.69139E-04  1224   0.102E-01
   1 F= -.25132811E+04 E0= -.25132811E+04  d E =-.257655E-17  mag=    -0.0000

  free  energy   TOTEN  =     -2513.28108357 eV
  energy  without entropy=    -2513.28108357  energy(sigma->0) =    -2513.28108357
```

At this charge every ion could keep its nominal one. It started from the perfect crystal's positions, slightly shaken. In 15 steps F fell by 0.20 eV, E0 ended at −2513.2811 eV, and the largest force ended at 0.071 eV/Å. The cell's moment is 0.00 μB, against 0.00 without the defect. The relaxation and the second sampling of k took 89 min of wall time on 16 CPU cores.

Its atoms are Cl 1 to 8, Sc 9 to 12, Fe 13 to 16, Br 17 to 64 and Tl 65 to 95. These are the relaxed atoms nearest to the defect, and any others that moved far, with the moments that VASP found in their spheres.

| Atom | From the defect (Å) | Offset x, y, z (Å) | Moved (Å) | Moment (μB) |
|---|---|---|---|---|
| Br36 | 3.12 | −1.20 −1.99 −2.09 | 0.13 | −0.12 |
| Br32 | 3.15 | −1.14 2.03 −2.12 | 0.10 | 0.00 |
| Br63 | 3.18 | 0.99 0.06 3.02 | 0.09 | 0.00 |
| Br19 | 3.44 | −2.15 2.20 1.53 | 0.11 | 0.00 |
| Br18 | 3.44 | −2.33 −2.11 1.40 | 0.11 | −0.10 |
| Br25 | 3.46 | 2.43 2.22 −1.07 | 0.03 | 0.00 |
| Br30 | 3.48 | 2.42 −2.19 −1.19 | 0.02 | −0.11 |
| Tl66 | 3.60 | 1.21 −2.79 1.93 | 0.24 | 0.00 |
| Tl67 | 3.78 | 1.19 2.97 2.00 | 0.19 | 0.00 |
| Fe14 | 4.45 | −2.60 −3.54 −0.71 | 0.03 | −4.04 |
| Tl88 | 4.47 | −2.06 −0.06 3.96 | 0.12 | 0.00 |
| Sc9 | 4.52 | −2.52 3.69 −0.63 | 0.03 | 0.00 |
| Tl74 | 4.75 | −3.45 0.07 −3.26 | 0.18 | 0.00 |
| Tl89 | 4.80 | 3.47 0.07 −3.31 | 0.05 | 0.00 |

VASP's levels round the last filled one were these, in eV.

```
 spin component 1
 k-point     1 :       0.2300   -0.1050   -0.2500
  band No.  band energies     occupation
    431       0.8306      1.00000
    432       0.8823      1.00000
    433       0.9084      1.00000
    434       0.9215      1.00000
    435       0.9521      1.00000
    436       1.0052      1.00000
    437       2.6147      0.00000
    438       2.6226      0.00000
    439       2.6343      0.00000
    440       2.6588      0.00000
    441       2.6744      0.00000
    442       2.6887      0.00000
 spin component 2
 k-point     1 :       0.2300   -0.1050   -0.2500
  band No.  band energies     occupation
    431       0.8364      1.00000
    432       0.8763      1.00000
    433       0.9066      1.00000
    434       0.9110      1.00000
    435       0.9589      1.00000
    436       0.9939      1.00000
    437       2.5678      0.00000
    438       2.5844      0.00000
    439       2.5903      0.00000
    440       2.6031      0.00000
    441       2.6061      0.00000
    442       2.6207      0.00000
```

The mean potential at the atoms differs from the perfect cell's so that +0.109 eV is added to each, and the perfect cell's highest filled level, 1.111 eV, is taken away. The shares are from VASP's projections on the atoms.

| Spin | Band | Level (eV) | Filling | Atoms spanned | Largest shares |
|---|---|---|---|---|---|
| up | 436 | 0.00 | 1.00 | 49.9 | Br63 4%, Br64 4%, Br40 4% |
| up | 437 | 1.61 | 0.00 | 2.2 | Fe16 64%, Fe14 16%, Br42 5% |
| down | 436 | −0.01 | 1.00 | 51.5 | Br40 4%, Br64 4%, Tl68 4% |
| down | 437 | 1.57 | 0.00 | 2.5 | Fe13 58%, Fe15 24%, Br22 4% |

VASP's potentials at the atoms were these, in eV.

```
       1 -96.4586       2 -96.4384       3 -96.4297       4 -96.4427       5 -96.4366
       6 -96.4564       7 -96.4165       8 -96.4413       9 -53.9662      10 -54.0454
      11 -54.0162      12 -54.0355      13 -55.5198      14 -55.4368      15 -55.5113
      16 -55.4717      17 -67.9315      18 -67.8591      19 -67.7603      20 -67.9985
      21 -67.9019      22 -67.9945      23 -67.9383      24 -67.9421      25 -67.7637
      26 -68.0081      27 -68.1295      28 -67.8880      29 -67.9655      30 -67.9450
      31 -67.9823      32 -67.7609      33 -68.0132      34 -68.0091      35 -68.0313
      36 -67.9062      37 -67.5063      38 -67.4655      39 -67.5138      40 -67.4503
      41 -67.8807      42 -67.9501      43 -67.9380      44 -67.9589      45 -67.9145
      46 -67.9575      47 -67.8953      48 -67.9653      49 -67.8818      50 -68.0243
      51 -68.1112      52 -67.8743      53 -67.9248      54 -68.0066      55 -68.0095
      56 -68.0299      57 -68.0100      58 -67.9921      59 -67.9984      60 -68.1029
      61 -67.5174      62 -67.4818      63 -67.3447      64 -67.4082      65 -92.4884
      66 -92.4805      67 -92.4518      68 -92.4436      69 -92.4791      70 -92.6028
      71 -92.5629      72 -92.4383      73 -92.7418      74 -92.6834      75 -92.7528
      76 -92.7691      77 -92.6162      78 -92.6988      79 -92.6155      80 -92.4785
      81 -92.5978      82 -92.5794      83 -92.4562      84 -92.4825      85 -92.5813
      86 -92.5480      87 -92.4356      88 -92.6584      89 -92.7384      90 -92.7531
      91 -92.8051      92 -92.6700      93 -92.5839      94 -92.6927      95 -92.6563
```

The point-charge model gives +0.090 eV for the images. Beyond 7.11 Å the 43 far atoms' potentials differ from the model's by +0.100 V, with a scatter of 0.020 V. So E_corr = 0.090 − (−1)(0.100) = +0.190 eV.

E_defect − E_perfect = −2513.2811 − (−2569.5917) = 56.311 eV.

With the second sampling of k the same atoms gave this.

```
   1 F= -.25132046E+04 E0= -.25132046E+04  d E =-.385276E-13  mag=    -0.0000
```

There the difference is −2513.2046 − (−2569.5137) = 56.309 eV. The error bar is √(0.002² + 0.020² + 0.005²), which is rounded to 0.02 eV.

Against the pure elements, with E_F = 0, E_f = 56.311 + (0.190) + (−52.817) + (−1)(1.107) = 2.58 ± 0.02 eV. It becomes 2.58 + (−1.68) = 0.90 eV when fixed by the rival phases.

##### Its transition levels

Only charge −1 counts as a state of its own, so no level is found.

#### The Tl interstitial, from void 21

##### Charge +1

VASP printed this energy after each step of the relaxation, in eV, and then these last iterations.

```
   1 F= -.26255756E+04 E0= -.26255756E+04  d E =-.626281E-15  mag=     0.0000
   1 F= -.26256273E+04 E0= -.26256273E+04  d E =-.262563E+04  mag=    -0.0000
   2 F= -.26256388E+04 E0= -.26256388E+04  d E =-.262564E+04  mag=    -0.0000
   3 F= -.26256384E+04 E0= -.26256384E+04  d E =-.262564E+04  mag=    -0.0000
   4 F= -.26256398E+04 E0= -.26256398E+04  d E =-.262564E+04  mag=    -0.0000
   5 F= -.26256378E+04 E0= -.26256378E+04  d E =-.262564E+04  mag=    -0.0000
   6 F= -.26256416E+04 E0= -.26256416E+04  d E =-.262564E+04  mag=    -0.0000
   7 F= -.26256138E+04 E0= -.26256138E+04  d E =-.262561E+04  mag=    -0.0000
   8 F= -.26256453E+04 E0= -.26256453E+04  d E =-.262565E+04  mag=    -0.0000
   9 F= -.26256463E+04 E0= -.26256463E+04  d E =-.262565E+04  mag=    -0.0000
  10 F= -.26256461E+04 E0= -.26256461E+04  d E =-.262565E+04  mag=    -0.0000
  11 F= -.26256463E+04 E0= -.26256463E+04  d E =-.262565E+04  mag=    -0.0000
  12 F= -.26256439E+04 E0= -.26256439E+04  d E =-.262564E+04  mag=    -0.0000
  13 F= -.26256455E+04 E0= -.26256455E+04  d E =-.262565E+04  mag=    -0.0000
   1 F= -.26256455E+04 E0= -.26256455E+04  d E =-.320724E-53  mag=    -0.0000

       N       E                     dE             d eps       ncg     rms          rms(c)
DAV:   1    -0.262564551692E+04   -0.26256E+04   -0.33109E-04   976   0.684E-02    0.362E-02
DAV:   2    -0.262564552983E+04   -0.12908E-04   -0.23534E-04   952   0.384E-02    0.361E-02
DAV:   3    -0.262564553178E+04   -0.19553E-05   -0.70376E-05   944   0.266E-02    0.161E-02
DAV:   4    -0.262564553053E+04    0.12551E-05   -0.25854E-05   944   0.147E-02
   1 F= -.26256455E+04 E0= -.26256455E+04  d E =-.320724E-53  mag=    -0.0000

  free  energy   TOTEN  =     -2625.64553053 eV
  energy  without entropy=    -2625.64553053  energy(sigma->0) =    -2625.64553053
```

At this charge every ion could keep its nominal one. It started from PET-MAD's structure, slightly shaken. In 15 steps F fell by 0.07 eV, E0 ended at −2625.6455 eV, and the largest force ended at 0.045 eV/Å. The cell's moment is 0.00 μB, against 0.00 without the defect. The relaxation and the second sampling of k took 61 min of wall time on 16 CPU cores.

Its atoms are Cl 1 to 8, Sc 9 to 12, Fe 13 to 16, Br 17 to 64 and Tl 65 to 97. These are the relaxed atoms nearest to the defect, and any others that moved far, with the moments that VASP found in their spheres.

| Atom | From the defect (Å) | Offset x, y, z (Å) | Moved (Å) | Moment (μB) |
|---|---|---|---|---|
| Tl97 (the defect's) | 0.00 | 0.00 0.00 0.00 |  | −0.01 |
| Br40 | 3.07 | −2.25 0.01 −2.08 | 0.13 | 0.00 |
| Br32 | 3.18 | −1.82 2.03 1.63 | 0.07 | 0.00 |
| Br36 | 3.18 | −1.87 −2.00 1.61 | 0.05 | −0.08 |
| Br17 | 3.35 | 1.52 −2.67 −1.34 | 0.03 | 0.00 |
| Tl90 | 3.38 | 3.33 0.05 0.54 | 0.42 | 0.00 |
| Br20 | 3.42 | 1.52 2.76 −1.33 | 0.03 | 0.09 |
| Tl78 | 3.66 | 1.16 0.05 −3.47 | 0.30 | 0.00 |
| Br30 | 3.85 | 1.86 −2.16 2.59 | 0.08 | −0.10 |
| Br25 | 3.92 | 1.85 2.16 2.69 | 0.10 | 0.00 |
| Tl77 | 3.95 | −0.58 −0.01 3.91 | 0.08 | −0.01 |
| Tl68 | 4.29 | −2.31 3.30 −1.48 | 0.12 | 0.00 |
| Tl65 | 4.30 | −2.34 −3.27 −1.54 | 0.12 | 0.00 |
| Tl74 | 4.40 | −4.37 0.07 0.50 | 0.19 | 0.00 |

VASP's levels round the last filled one were these, in eV.

```
 spin component 1
 k-point     1 :       0.2300   -0.1050   -0.2500
  band No.  band energies     occupation
    443       1.0718      1.00000
    444       1.1210      1.00000
    445       1.1343      1.00000
    446       1.1551      1.00000
    447       1.1796      1.00000
    448       1.2237      1.00000
    449       2.7855      0.00000
    450       2.8102      0.00000
    451       2.8162      0.00000
    452       2.8280      0.00000
    453       2.8340      0.00000
    454       2.8426      0.00000
 spin component 2
 k-point     1 :       0.2300   -0.1050   -0.2500
  band No.  band energies     occupation
    443       1.0820      1.00000
    444       1.1175      1.00000
    445       1.1280      1.00000
    446       1.1627      1.00000
    447       1.1888      1.00000
    448       1.2219      1.00000
    449       2.8044      0.00000
    450       2.8276      0.00000
    451       2.8375      0.00000
    452       2.8535      0.00000
    453       2.8607      0.00000
    454       2.8728      0.00000
```

The mean potential at the atoms differs from the perfect cell's so that −0.105 eV is added to each, and the perfect cell's highest filled level, 1.111 eV, is taken away. The shares are from VASP's projections on the atoms.

| Spin | Band | Level (eV) | Filling | Atoms spanned | Largest shares |
|---|---|---|---|---|---|
| up | 448 | 0.01 | 1.00 | 37 | Br62 8%, Tl88 7%, Tl85 5% |
| up | 449 | 1.57 | 0.00 | 2.8 | Fe14 56%, Fe16 21%, Br53 5% |
| down | 448 | 0.01 | 1.00 | 38.2 | Br62 8%, Tl88 6%, Tl85 5% |
| down | 449 | 1.59 | 0.00 | 2.3 | Fe13 63%, Fe15 15%, Br22 6% |

VASP's potentials at the atoms were these, in eV.

```
       1 -96.2266       2 -96.2201       3 -96.2517       4 -96.2003       5 -96.2110
       6 -96.2506       7 -96.2854       8 -96.2155       9 -53.8185      10 -53.8136
      11 -53.8199      12 -53.7915      13 -55.2713      14 -55.2748      15 -55.2526
      16 -55.2780      17 -67.7827      18 -67.7584      19 -67.7172      20 -67.7780
      21 -67.6820      22 -67.7569      23 -67.6923      24 -67.7591      25 -67.6375
      26 -67.7606      27 -67.8722      28 -67.6593      29 -67.7723      30 -67.7602
      31 -67.7341      32 -67.9629      33 -67.7692      34 -67.7875      35 -67.7578
      36 -67.9896      37 -67.2126      38 -67.1908      39 -67.3709      40 -67.5248
      41 -67.6709      42 -67.7233      43 -67.6767      44 -67.7279      45 -67.6703
      46 -67.7329      47 -67.6908      48 -67.7413      49 -67.6435      50 -67.7776
      51 -67.8501      52 -67.6290      53 -67.8139      54 -67.7943      55 -67.7799
      56 -67.8659      57 -67.7592      58 -67.7640      59 -67.7572      60 -67.9620
      61 -67.2342      62 -67.1874      63 -67.3240      64 -67.2772      65 -92.2453
      66 -92.3312      67 -92.2984      68 -92.2012      69 -92.2076      70 -92.3166
      71 -92.2793      72 -92.1717      73 -92.5609      74 -92.6048      75 -92.4182
      76 -92.4724      77 -92.4877      78 -92.4838      79 -92.3686      80 -92.3036
      81 -92.2134      82 -92.3318      83 -92.2936      84 -92.1778      85 -92.1646
      86 -92.3174      87 -92.2715      88 -92.1350      89 -92.4836      90 -92.5153
      91 -92.4410      92 -92.4711      93 -92.4043      94 -92.3518      95 -92.3683
      96 -92.3319      97 -92.8574
```

The point-charge model gives +0.090 eV for the images. Beyond 7.11 Å the 43 far atoms' potentials differ from the model's by −0.098 V, with a scatter of 0.024 V. So E_corr = 0.090 − (+1)(−0.098) = +0.188 eV.

E_defect − E_perfect = −2625.6455 − (−2569.5917) = −56.054 eV.

With the second sampling of k the same atoms gave this.

```
   1 F= -.26255684E+04 E0= -.26255684E+04  d E =-.188755E-14  mag=    -0.0000
```

There the difference is −2625.5684 − (−2569.5137) = −56.055 eV. The error bar is √(0.001² + 0.024² + 0.007²), which is rounded to 0.03 eV.

Against the pure elements, with E_F = 0, E_f = −56.054 + (0.188) − (−52.817) + (+1)(1.107) = −1.94 ± 0.03 eV. It becomes −1.94 − (−1.68) = −0.26 eV when fixed by the rival phases.

##### Charge 0

VASP printed this energy after each step of the relaxation, in eV, and then these last iterations.

```
   1 F= -.26232154E+04 E0= -.26232154E+04  d E =-.501169E-23  mag=     1.0000
   1 F= -.26236134E+04 E0= -.26236134E+04  d E =-.262361E+04  mag=     1.0000
   2 F= -.26236458E+04 E0= -.26236458E+04  d E =-.262365E+04  mag=     1.0000
   3 F= -.26236541E+04 E0= -.26236541E+04  d E =-.262365E+04  mag=     1.0000
   4 F= -.26236554E+04 E0= -.26236554E+04  d E =-.262366E+04  mag=     1.0000
   5 F= -.26236587E+04 E0= -.26236587E+04  d E =-.262366E+04  mag=     1.0000
   6 F= -.26236627E+04 E0= -.26236627E+04  d E =-.262366E+04  mag=     1.0000
   7 F= -.26236654E+04 E0= -.26236654E+04  d E =-.262367E+04  mag=     1.0000
   8 F= -.26236453E+04 E0= -.26236453E+04  d E =-.262365E+04  mag=     1.0000
   9 F= -.26236688E+04 E0= -.26236688E+04  d E =-.262367E+04  mag=     1.0000
  10 F= -.26236674E+04 E0= -.26236674E+04  d E =-.262367E+04  mag=     1.0000
  11 F= -.26236701E+04 E0= -.26236701E+04  d E =-.262367E+04  mag=     1.0000
  12 F= -.26236684E+04 E0= -.26236684E+04  d E =-.262367E+04  mag=     1.0000
  13 F= -.26236743E+04 E0= -.26236743E+04  d E =-.262367E+04  mag=     1.0000
  14 F= -.26236736E+04 E0= -.26236736E+04  d E =-.262367E+04  mag=     1.0000
  15 F= -.26236725E+04 E0= -.26236725E+04  d E =-.262367E+04  mag=     1.0000
  16 F= -.26236705E+04 E0= -.26236705E+04  d E =-.262367E+04  mag=     1.0000
   1 F= -.26236720E+04 E0= -.26236720E+04  d E =-.803547E-20  mag=     1.0000

       N       E                     dE             d eps       ncg     rms          rms(c)
DAV:   1    -0.262367201963E+04   -0.26237E+04   -0.88570E-05  1000   0.177E-02    0.158E-02
DAV:   2    -0.262367202154E+04   -0.19107E-05   -0.21139E-05  1000   0.157E-02    0.925E-03
DAV:   3    -0.262367202249E+04   -0.95186E-06   -0.91352E-06   976   0.756E-03
   1 F= -.26236720E+04 E0= -.26236720E+04  d E =-.803547E-20  mag=     1.0000

  free  energy   TOTEN  =     -2623.67202249 eV
  energy  without entropy=    -2623.67202249  energy(sigma->0) =    -2623.67202249
```

It has 1 electron more than the nominal charges would give. It started from PET-MAD's structure, with the bonds round one or two ions bent to hold the extra charge, slightly shaken. In 18 steps F fell by 0.46 eV, E0 ended at −2623.6720 eV, and the largest force ended at 0.085 eV/Å. The cell's moment is 1.00 μB, against 0.00 without the defect. The relaxation and the second sampling of k took 180 min of wall time on 16 CPU cores.

Its atoms are Cl 1 to 8, Sc 9 to 12, Fe 13 to 16, Br 17 to 64 and Tl 65 to 97. These are the relaxed atoms nearest to the defect, and any others that moved far, with the moments that VASP found in their spheres.

| Atom | From the defect (Å) | Offset x, y, z (Å) | Moved (Å) | Moment (μB) |
|---|---|---|---|---|
| Tl97 (the defect's) | 0.00 | 0.00 0.00 0.00 |  | −0.01 |
| Br40 | 3.09 | −2.28 0.02 −2.09 | 0.16 | 0.00 |
| Br36 | 3.17 | −1.93 −1.97 1.56 | 0.09 | −0.07 |
| Br32 | 3.20 | −1.85 2.06 1.60 | 0.08 | 0.00 |
| Br17 | 3.34 | 1.51 −2.64 −1.39 | 0.04 | 0.00 |
| Tl90 | 3.36 | 3.32 0.05 0.50 | 0.43 | 0.00 |
| Br20 | 3.45 | 1.51 2.77 −1.37 | 0.04 | 0.09 |
| Tl78 | 3.69 | 1.13 0.08 −3.51 | 0.30 | 0.00 |
| Br30 | 3.72 | 1.81 −2.01 2.55 | 0.18 | −0.02 |
| Br25 | 3.89 | 1.83 2.19 2.64 | 0.10 | 0.00 |
| Tl77 | 3.90 | −0.58 −0.01 3.86 | 0.07 | 0.00 |
| Tl65 | 4.30 | −2.33 −3.25 −1.56 | 0.13 | 0.00 |
| Tl68 | 4.31 | −2.33 3.30 −1.52 | 0.10 | 0.00 |
| Tl74 | 4.43 | −4.41 0.06 0.47 | 0.21 | 0.00 |
| Fe16 | 6.11 | 3.94 −3.55 3.04 | 0.04 | −3.68 |

VASP's levels round the last filled one were these, in eV.

```
 spin component 1
 k-point     1 :       0.2300   -0.1050   -0.2500
  band No.  band energies     occupation
    444       1.1179      1.00000
    445       1.1436      1.00000
    446       1.1673      1.00000
    447       1.1801      1.00000
    448       1.2370      1.00000
    449       1.6330      1.00000
    450       2.8120      0.00000
    451       2.8195      0.00000
    452       2.8700      0.00000
    453       2.8892      0.00000
    454       2.9182      0.00000
    455       4.4038      0.00000
 spin component 2
 k-point     1 :       0.2300   -0.1050   -0.2500
  band No.  band energies     occupation
    443       1.1115      1.00000
    444       1.1388      1.00000
    445       1.1756      1.00000
    446       1.1873      1.00000
    447       1.2042      1.00000
    448       1.2555      1.00000
    449       2.7699      0.00000
    450       2.7881      0.00000
    451       2.7961      0.00000
    452       2.8103      0.00000
    453       2.8169      0.00000
    454       2.8331      0.00000
```

The mean potential at the atoms differs from the perfect cell's so that −0.139 eV is added to each, and the perfect cell's highest filled level, 1.111 eV, is taken away. The shares are from VASP's projections on the atoms.

| Spin | Band | Level (eV) | Filling | Atoms spanned | Largest shares |
|---|---|---|---|---|---|
| up | 449 | 0.38 | 1.00 | 1.6 | Fe16 79%, Br30 4%, Br48 3% |
| up | 450 | 1.56 | 0.00 | 1.7 | Fe14 75%, Br24 6%, Br18 5% |
| down | 448 | 0.01 | 1.00 | 30.4 | Tl88 7%, Tl72 7%, Br48 6% |
| down | 449 | 1.52 | 0.00 | 2.7 | Fe13 56%, Fe15 22%, Br22 5% |

E_defect − E_perfect = −2623.6720 − (−2569.5917) = −54.080 eV.

With the second sampling of k the same atoms gave this.

```
   1 F= -.26236007E+04 E0= -.26236007E+04  d E =-.736570E-17  mag=     1.0000
```

There the difference is −2623.6007 − (−2569.5137) = −54.087 eV. The error bar is √(0.007² + 0.008²), which is rounded to 0.01 eV.

Against the pure elements, with E_F = 0, E_f = −54.080 − (−52.817) = −1.26 ± 0.01 eV. It becomes −1.26 − (−1.68) = 0.42 eV when fixed by the rival phases.

##### Charge −1

VASP printed this energy after each step of the relaxation, in eV, and then these last iterations.

```
   1 F= -.26211540E+04 E0= -.26211540E+04  d E =-.757828E-12  mag=     0.0000
   1 F= -.26216327E+04 E0= -.26216327E+04  d E =-.262163E+04  mag=    -0.0000
   2 F= -.26216748E+04 E0= -.26216748E+04  d E =-.262167E+04  mag=    -0.0000
   3 F= -.26216833E+04 E0= -.26216833E+04  d E =-.262168E+04  mag=    -0.0000
   4 F= -.26216909E+04 E0= -.26216909E+04  d E =-.262169E+04  mag=     0.0000
   5 F= -.26216968E+04 E0= -.26216968E+04  d E =-.262170E+04  mag=    -0.0000
   6 F= -.26217058E+04 E0= -.26217058E+04  d E =-.262171E+04  mag=    -0.0000
   7 F= -.26217060E+04 E0= -.26217060E+04  d E =-.262171E+04  mag=    -0.0000
   8 F= -.26216866E+04 E0= -.26216866E+04  d E =-.262169E+04  mag=     0.0000
   9 F= -.26216995E+04 E0= -.26216995E+04  d E =-.262170E+04  mag=    -0.0000
  10 F= -.26214539E+04 E0= -.26214539E+04  d E =-.262145E+04  mag=    -0.0000
  11 F= -.26217053E+04 E0= -.26217053E+04  d E =-.262171E+04  mag=    -0.0000
  12 F= -.26216256E+04 E0= -.26216256E+04  d E =-.262163E+04  mag=    -0.0000
  13 F= -.26217025E+04 E0= -.26217025E+04  d E =-.262170E+04  mag=    -0.0000
   1 F= -.26217049E+04 E0= -.26217049E+04  d E =-.298697E-17  mag=    -0.0000

       N       E                     dE             d eps       ncg     rms          rms(c)
DAV:   1    -0.262170486043E+04   -0.26217E+04   -0.17405E-03  1032   0.677E-02    0.864E-02
DAV:   2    -0.262170487455E+04   -0.14126E-04   -0.31431E-04  1024   0.563E-02    0.835E-02
DAV:   3    -0.262170488390E+04   -0.93485E-05   -0.94865E-05   992   0.248E-02
   1 F= -.26217049E+04 E0= -.26217049E+04  d E =-.298697E-17  mag=    -0.0000

  free  energy   TOTEN  =     -2621.70488390 eV
  energy  without entropy=    -2621.70488390  energy(sigma->0) =    -2621.70488390
```

It has 2 electrons more than the nominal charges would give. It started from PET-MAD's structure, with the bonds round one or two ions bent to hold the extra charge, slightly shaken. In 15 steps F fell by 0.55 eV, E0 ended at −2621.7049 eV, and the largest force ended at 0.132 eV/Å. The cell's moment is 0.00 μB, against 0.00 without the defect. The relaxation and the second sampling of k took 291 min of wall time on 16 CPU cores.

Its atoms are Cl 1 to 8, Sc 9 to 12, Fe 13 to 16, Br 17 to 64 and Tl 65 to 97. These are the relaxed atoms nearest to the defect, and any others that moved far, with the moments that VASP found in their spheres.

| Atom | From the defect (Å) | Offset x, y, z (Å) | Moved (Å) | Moment (μB) |
|---|---|---|---|---|
| Tl97 (the defect's) | 0.00 | 0.00 0.00 0.00 |  | 0.00 |
| Br40 | 3.04 | −2.23 −0.01 −2.07 | 0.11 | 0.00 |
| Br36 | 3.15 | −1.82 −2.01 1.60 | 0.06 | −0.03 |
| Br32 | 3.19 | −1.82 2.03 1.64 | 0.10 | 0.00 |
| Br17 | 3.36 | 1.54 −2.69 −1.31 | 0.02 | 0.00 |
| Tl90 | 3.37 | 3.32 0.04 0.58 | 0.38 | 0.00 |
| Br20 | 3.42 | 1.59 2.73 −1.30 | 0.06 | 0.09 |
| Tl78 | 3.65 | 1.17 0.03 −3.45 | 0.29 | 0.00 |
| Br30 | 3.91 | 1.88 −2.19 2.64 | 0.05 | −0.10 |
| Br25 | 3.94 | 1.86 2.14 2.74 | 0.08 | 0.00 |
| Tl77 | 3.98 | −0.59 −0.06 3.94 | 0.09 | 0.00 |
| Tl65 | 4.30 | −2.31 −3.30 −1.49 | 0.15 | 0.00 |
| Tl68 | 4.38 | −2.45 3.31 −1.50 | 0.26 | 0.00 |
| Tl74 | 4.39 | −4.35 0.04 0.54 | 0.20 | 0.00 |

VASP's levels round the last filled one were these, in eV.

```
 spin component 1
 k-point     1 :       0.2300   -0.1050   -0.2500
  band No.  band energies     occupation
    444       1.1414      1.00000
    445       1.1600      1.00000
    446       1.1873      1.00000
    447       1.2084      1.00000
    448       1.2565      1.00000
    449       1.5850      1.00000
    450       2.7965      0.00000
    451       2.8044      0.00000
    452       2.8341      0.00000
    453       2.8515      0.00000
    454       2.9065      0.00000
    455       4.3865      0.00000
 spin component 2
 k-point     1 :       0.2300   -0.1050   -0.2500
  band No.  band energies     occupation
    444       1.1458      1.00000
    445       1.1550      1.00000
    446       1.1973      1.00000
    447       1.2243      1.00000
    448       1.2492      1.00000
    449       1.6220      1.00000
    450       2.7851      0.00000
    451       2.7969      0.00000
    452       2.8431      0.00000
    453       2.8638      0.00000
    454       2.9142      0.00000
    455       4.3896      0.00000
```

The mean potential at the atoms differs from the perfect cell's so that −0.173 eV is added to each, and the perfect cell's highest filled level, 1.111 eV, is taken away. The shares are from VASP's projections on the atoms.

| Spin | Band | Level (eV) | Filling | Atoms spanned | Largest shares |
|---|---|---|---|---|---|
| up | 449 | 0.30 | 1.00 | 1.6 | Fe14 78%, Br54 6%, Br24 3% |
| up | 450 | 1.51 | 0.00 | 1.2 | Fe16 92% |
| down | 449 | 0.34 | 1.00 | 1.6 | Fe15 80%, Br33 4%, Br44 3% |
| down | 450 | 1.50 | 0.00 | 1.6 | Fe13 78%, Br22 7%, Br20 6% |

VASP's potentials at the atoms were these, in eV.

```
       1 -96.2393       2 -96.2519       3 -96.2916       4 -96.2422       5 -96.2503
       6 -96.2879       7 -96.3237       8 -96.2555       9 -53.8575      10 -53.8565
      11 -53.8487      12 -53.8229      13 -55.2987      14 -52.5236      15 -52.4659
      16 -55.2922      17 -67.7849      18 -67.4469      19 -67.7941      20 -67.8154
      21 -67.7104      22 -67.7869      23 -67.7907      24 -67.3813      25 -67.7008
      26 -67.8097      27 -67.9157      28 -67.6897      29 -67.8389      30 -67.8214
      31 -67.5019      32 -67.9991      33 -67.4214      34 -67.4788      35 -67.8180
      36 -67.8322      37 -67.2126      38 -67.2432      39 -67.4181      40 -67.5524
      41 -67.6969      42 -67.7664      43 -67.7605      44 -67.3647      45 -67.6876
      46 -67.3912      47 -67.7707      48 -67.7740      49 -67.6994      50 -67.4668
      51 -67.5811      52 -67.6754      53 -67.5613      54 -67.4160      55 -67.8239
      56 -67.8960      57 -67.7975      58 -67.7968      59 -67.7731      60 -67.9994
      61 -67.2657      62 -67.1764      63 -67.3211      64 -67.3005      65 -92.2703
      66 -92.3583      67 -92.3010      68 -92.2152      69 -92.2977      70 -92.3629
      71 -92.3459      72 -92.2155      73 -92.6016      74 -92.5242      75 -92.4263
      76 -92.5523      77 -92.4931      78 -92.5754      79 -92.3907      80 -92.3130
      81 -92.2899      82 -92.3627      83 -92.3729      84 -92.1919      85 -92.1677
      86 -92.3244      87 -92.2742      88 -92.1417      89 -92.4821      90 -92.5809
      91 -92.4786      92 -92.3827      93 -92.4313      94 -92.3453      95 -92.3573
      96 -92.4077      97 -92.8895
```

Fe15, 8.0 Å away, lies 2.8 V from the far atoms' median, and its moment has gone from 4.04 to 3.68 μB, so it holds a carrier. So the alignment leaves out Br33, Fe15, Br46, Br50 and Br51. Fe14, 5.8 Å away, lies 2.7 V from the far atoms' median, and its moment has gone from −4.04 to −3.68 μB, so it holds a carrier. So the alignment leaves out Br53.

The point-charge model gives +0.090 eV for the images. Beyond 7.11 Å the 37 remaining far atoms' potentials differ from the model's by −0.137 V, with a scatter of 0.051 V. So E_corr = 0.090 − (−1)(−0.137) = −0.047 eV.

E_defect − E_perfect = −2621.7049 − (−2569.5917) = −52.113 eV.

With the second sampling of k the same atoms gave this.

```
   1 F= -.26216333E+04 E0= -.26216333E+04  d E =-.793356E-18  mag=    -0.0000
```

There the difference is −2621.6333 − (−2569.5137) = −52.120 eV. The error bar is √(0.006² + 0.051² + 0.007²), which is rounded to 0.05 eV.

Against the pure elements, with E_F = 0, E_f = −52.113 + (−0.047) − (−52.817) + (−1)(1.107) = −0.45 ± 0.05 eV. It becomes −0.45 − (−1.68) = 1.23 eV when fixed by the rival phases.

##### Its transition levels

Its lowest states cross where E_F = (−1.26 − (−1.94))/1 = 0.68 eV, from +1 to 0 and E_F = (−0.45 − (−1.26))/1 = 0.81 eV, from 0 to −1.

#### The Tl-on-Sc antisite, on site Sc1

##### Charge +1

VASP printed this energy after each step of the relaxation, in eV, and then these last iterations.

```
   1 F= -.26031939E+04 E0= -.26031908E+04  d E =-.626783E-02  mag=     0.8289
   1 F= -.26062241E+04 E0= -.26062208E+04  d E =-.260622E+04  mag=     0.7579
   2 F= -.26065966E+04 E0= -.26065929E+04  d E =-.260660E+04  mag=     0.6307
   3 F= -.26066732E+04 E0= -.26066701E+04  d E =-.260667E+04  mag=     0.7342
   4 F= -.26066787E+04 E0= -.26066761E+04  d E =-.260668E+04  mag=     0.8183
   5 F= -.26066799E+04 E0= -.26066777E+04  d E =-.260668E+04  mag=     0.8187
   6 F= -.26066771E+04 E0= -.26066747E+04  d E =-.260668E+04  mag=     0.8221
   7 F= -.26066805E+04 E0= -.26066785E+04  d E =-.260668E+04  mag=     0.8903
   8 F= -.26066785E+04 E0= -.26066763E+04  d E =-.260668E+04  mag=     0.8286
   9 F= -.26066816E+04 E0= -.26066792E+04  d E =-.260668E+04  mag=     0.8266
  10 F= -.26066814E+04 E0= -.26066792E+04  d E =-.260668E+04  mag=     0.8548
  11 F= -.26066825E+04 E0= -.26066804E+04  d E =-.260668E+04  mag=     0.8560
  12 F= -.26066807E+04 E0= -.26066785E+04  d E =-.260668E+04  mag=     0.8391
   1 F= -.26066828E+04 E0= -.26066808E+04  d E =-.407587E-02  mag=     0.8672

       N       E                     dE             d eps       ncg     rms          rms(c)
...
DAV:   4    -0.260667983509E+04    0.64527E-01   -0.27941E-01  2128   0.109E+00    0.669E-01
DAV:   5    -0.260668642893E+04   -0.65938E-02   -0.11427E-01  2544   0.510E-01    0.657E-01
DAV:   6    -0.260668546530E+04    0.96363E-03   -0.81881E-03  2232   0.225E-01    0.444E-01
DAV:   7    -0.260668311014E+04    0.23552E-02   -0.64818E-03  2232   0.189E-01    0.198E-01
DAV:   8    -0.260668301692E+04    0.93217E-04   -0.46579E-03  1664   0.135E-01    0.153E-01
DAV:   9    -0.260668284073E+04    0.17619E-03   -0.59030E-04  1176   0.642E-02
   1 F= -.26066828E+04 E0= -.26066808E+04  d E =-.407587E-02  mag=     0.8672

  free  energy   TOTEN  =     -2606.68284073 eV
  energy  without entropy=    -2606.67876486  energy(sigma->0) =    -2606.68080280
```

It started from the perfect crystal's positions, with the bonds round one or two ions bent to hold the extra charge, slightly shaken. In 14 steps F fell by 3.49 eV, E0 ended at −2606.6808 eV, and the largest force ended at 0.049 eV/Å. The cell's moment is 0.87 μB, against 0.00 without the defect. The relaxation and the second sampling of k took 65 min of wall time on 16 CPU cores.

Its atoms are Cl 1 to 8, Sc 9 to 11, Fe 12 to 15, Br 16 to 63 and Tl 64 to 96. These are the relaxed atoms nearest to the defect, and any others that moved far, with the moments that VASP found in their spheres.

| Atom | From the defect (Å) | Offset x, y, z (Å) | Moved (Å) | Moment (μB) |
|---|---|---|---|---|
| Tl64 (the defect's) | 0.00 | 0.00 0.00 0.00 | 0.10 | 0.00 |
| Cl7 | 2.63 | −1.53 1.71 1.29 | 0.10 | 0.00 |
| Cl1 | 2.64 | 2.01 1.47 0.88 | 0.13 | 0.00 |
| Br48 | 2.75 | −2.26 −1.52 −0.38 | 0.10 | 0.01 |
| Br18 | 2.77 | 0.48 −1.56 2.24 | 0.08 | 0.00 |
| Br31 | 2.77 | 1.41 −1.70 −1.67 | 0.21 | 0.02 |
| Br20 | 2.78 | −0.20 1.65 −2.22 | 0.18 | 0.02 |
| Tl69 | 4.15 | 3.51 1.15 −1.89 | 0.05 | 0.02 |
| Tl86 | 4.18 | 0.31 1.33 3.95 | 0.06 | 0.01 |
| Tl85 | 4.20 | −3.58 1.14 −1.87 | 0.07 | 0.01 |
| Tl80 | 4.31 | 0.27 4.30 −0.12 | 0.04 | 0.00 |
| Tl83 | 4.39 | −3.32 −0.54 2.82 | 0.03 | 0.01 |
| Tl77 | 4.52 | 2.53 −3.68 0.69 | 0.04 | 0.00 |
| Tl74 | 4.69 | −1.16 −3.67 −2.68 | 0.10 | 0.00 |

VASP's levels round the last filled one were these, in eV.

```
 spin component 1
 k-point     1 :       0.2300   -0.1050   -0.2500
  band No.  band energies     occupation
    438       0.9690      1.00000
    439       1.0358      1.00000
    440       1.0515      1.00000
    441       1.0738      1.00000
    442       1.0969      1.00000
    443       1.1416      0.93512
    444       2.6872      0.00000
    445       2.7538      0.00000
    446       2.7645      0.00000
    447       2.7679      0.00000
    448       2.7843      0.00000
    449       2.7917      0.00000
 spin component 2
 k-point     1 :       0.2300   -0.1050   -0.2500
  band No.  band energies     occupation
    437       0.9763      1.00000
    438       0.9870      1.00000
    439       1.0405      1.00000
    440       1.0469      1.00000
    441       1.1030      0.99999
    442       1.1291      0.99171
    443       1.1835      0.07318
    444       2.7003      0.00000
    445       2.7370      0.00000
    446       2.7553      0.00000
    447       2.7616      0.00000
    448       2.7683      0.00000
```

The mean potential at the atoms differs from the perfect cell's so that −0.014 eV is added to each, and the perfect cell's highest filled level, 1.111 eV, is taken away. The shares are from VASP's projections on the atoms.

| Spin | Band | Level (eV) | Filling | Atoms spanned | Largest shares |
|---|---|---|---|---|---|
| up | 443 | 0.02 | 0.94 | 47 | Tl88 4%, Tl72 4%, Br63 4% |
| up | 444 | 1.56 | 0.00 | 6.9 | Tl64 24%, Fe15 24%, Fe13 11% |
| down | 442 | 0.00 | 0.99 | 50.8 | Br61 4%, Br60 4%, Br38 4% |
| down | 443 | 0.06 | 0.07 | 34.2 | Tl68 10%, Br39 7%, Br37 4% |

The orbital that holds the hole, or part of it, spans 34.2 atoms and lies near the valence band's edge, so the hole has gone to the band. From this start the defect doesn't localise that carrier, so this isn't counted as a charge state of its own. The carrier is taken as free, which leaves out any weaker binding.

##### Charge 0

VASP printed this energy after each step of the relaxation, in eV, and then these last iterations.

```
   1 F= -.26034974E+04 E0= -.26034974E+04  d E =-.302251E-41  mag=     0.0001
   1 F= -.26052610E+04 E0= -.26052610E+04  d E =-.260526E+04  mag=     0.0087
   2 F= -.26054630E+04 E0= -.26054630E+04  d E =-.260546E+04  mag=     0.0039
   3 F= -.26055087E+04 E0= -.26055087E+04  d E =-.260551E+04  mag=    -0.0090
   4 F= -.26055136E+04 E0= -.26055136E+04  d E =-.260551E+04  mag=     0.0011
   5 F= -.26055142E+04 E0= -.26055142E+04  d E =-.260551E+04  mag=     0.0002
   1 F= -.26055145E+04 E0= -.26055145E+04  d E =-.129856E-62  mag=     0.0000

       N       E                     dE             d eps       ncg     rms          rms(c)
...
DAV:   4    -0.260550425820E+04    0.53048E-01   -0.54414E-01  1960   0.123E+00    0.987E-01
DAV:   5    -0.260551895388E+04   -0.14696E-01   -0.15488E-01  2528   0.618E-01    0.936E-01
DAV:   6    -0.260551893883E+04    0.15044E-04   -0.11507E-02  2288   0.221E-01    0.556E-01
DAV:   7    -0.260551424112E+04    0.46977E-02   -0.15187E-02  1880   0.238E-01    0.302E-01
DAV:   8    -0.260551468389E+04   -0.44277E-03   -0.81750E-03  2016   0.145E-01    0.122E-01
DAV:   9    -0.260551452477E+04    0.15912E-03   -0.60613E-04  1232   0.642E-02
   1 F= -.26055145E+04 E0= -.26055145E+04  d E =-.129856E-62  mag=     0.0000

  free  energy   TOTEN  =     -2605.51452477 eV
  energy  without entropy=    -2605.51452477  energy(sigma->0) =    -2605.51452477
```

It has 2 holes more than the nominal charges would give. It started from PET-MAD's structure, with the bonds round one or two ions bent to hold the extra charge, slightly shaken. In 7 steps F fell by 2.02 eV, E0 ended at −2605.5145 eV, and the largest force ended at 0.035 eV/Å. The cell's moment is 0.00 μB, against 0.00 without the defect. The relaxation and the second sampling of k took 52 min of wall time on 16 CPU cores.

Its atoms are Cl 1 to 8, Sc 9 to 11, Fe 12 to 15, Br 16 to 63 and Tl 64 to 96. These are the relaxed atoms nearest to the defect, and any others that moved far, with the moments that VASP found in their spheres.

| Atom | From the defect (Å) | Offset x, y, z (Å) | Moved (Å) | Moment (μB) |
|---|---|---|---|---|
| Tl64 (the defect's) | 0.00 | 0.00 0.00 0.00 | 0.08 | 0.00 |
| Cl7 | 2.62 | −1.51 1.71 1.29 | 0.11 | 0.00 |
| Cl1 | 2.64 | 2.02 1.46 0.89 | 0.13 | 0.00 |
| Br48 | 2.75 | −2.26 −1.52 −0.40 | 0.11 | 0.00 |
| Br31 | 2.76 | 1.41 −1.73 −1.63 | 0.16 | 0.00 |
| Br18 | 2.77 | 0.47 −1.58 2.23 | 0.08 | 0.00 |
| Br20 | 2.77 | −0.22 1.67 −2.20 | 0.14 | 0.00 |
| Tl69 | 4.13 | 3.48 1.13 −1.91 | 0.03 | 0.00 |
| Tl86 | 4.16 | 0.35 1.33 3.92 | 0.07 | 0.00 |
| Tl85 | 4.22 | −3.59 1.14 −1.91 | 0.04 | 0.00 |
| Tl80 | 4.34 | 0.31 4.33 −0.13 | 0.03 | 0.00 |
| Tl83 | 4.36 | −3.28 −0.56 2.82 | 0.03 | 0.00 |
| Tl77 | 4.56 | 2.56 −3.70 0.70 | 0.05 | −0.01 |
| Tl74 | 4.68 | −1.11 −3.64 −2.72 | 0.08 | 0.00 |

VASP's levels round the last filled one were these, in eV.

```
 spin component 1
 k-point     1 :       0.2300   -0.1050   -0.2500
  band No.  band energies     occupation
    438       0.9785      1.00000
    439       1.0525      1.00000
    440       1.0584      1.00000
    441       1.0850      1.00000
    442       1.1125      1.00000
    443       1.1526      1.00000
    444       2.6883      0.00000
    445       2.7453      0.00000
    446       2.7538      0.00000
    447       2.7584      0.00000
    448       2.7731      0.00000
    449       2.7808      0.00000
 spin component 2
 k-point     1 :       0.2300   -0.1050   -0.2500
  band No.  band energies     occupation
    438       0.9807      1.00000
    439       1.0343      1.00000
    440       1.0422      1.00000
    441       1.0995      1.00000
    442       1.1198      1.00000
    443       1.1507      1.00000
    444       2.7149      0.00000
    445       2.7537      0.00000
    446       2.7703      0.00000
    447       2.7744      0.00000
    448       2.7877      0.00000
    449       2.7940      0.00000
```

The mean potential at the atoms differs from the perfect cell's so that −0.030 eV is added to each, and the perfect cell's highest filled level, 1.111 eV, is taken away. The shares are from VASP's projections on the atoms.

| Spin | Band | Level (eV) | Filling | Atoms spanned | Largest shares |
|---|---|---|---|---|---|
| up | 443 | 0.01 | 1.00 | 46 | Tl68 5%, Br39 5%, Br63 4% |
| up | 444 | 1.55 | 0.00 | 6.4 | Fe15 30%, Tl64 20%, Fe13 12% |
| down | 443 | 0.01 | 1.00 | 43.2 | Tl68 6%, Br39 5%, Br36 4% |
| down | 444 | 1.57 | 0.00 | 7.5 | Tl64 24%, Fe14 18%, Fe12 16% |

E_defect − E_perfect = −2605.5145 − (−2569.5917) = −35.923 eV.

With the second sampling of k the same atoms gave this.

```
   1 F= -.26054329E+04 E0= -.26054329E+04  d E =-.115122E-11  mag=     0.0000
```

There the difference is −2605.4329 − (−2569.5137) = −35.919 eV. The error bar is √(0.004² + 0.003²), which is rounded to 0.01 eV.

Against the pure elements, with E_F = 0, E_f = −35.923 + (−11.085) − (−52.817) = 5.81 ± 0.01 eV. It becomes 5.81 + (−7.38) − (−1.68) = 0.11 eV when fixed by the rival phases.

Another start, started with one Tl oxidised by two, ended at nearly the same energy, in 93 min of wall time on 16 CPU cores.

```
1 F= -.26055143E+04 E0= -.26055143E+04  d E =-.407749E-64  mag=     0.0000
```

##### Charge −1

VASP printed this energy after each step of the relaxation, in eV, and then these last iterations.

```
   1 F= -.26018299E+04 E0= -.26018299E+04  d E =-.707058E-18  mag=    -0.9978
   1 F= -.26033312E+04 E0= -.26033312E+04  d E =-.260333E+04  mag=    -1.0009
   2 F= -.26035605E+04 E0= -.26035605E+04  d E =-.260356E+04  mag=    -0.9996
   3 F= -.26035974E+04 E0= -.26035974E+04  d E =-.260360E+04  mag=    -1.0001
   4 F= -.26036047E+04 E0= -.26036047E+04  d E =-.260360E+04  mag=    -0.9999
   5 F= -.26036072E+04 E0= -.26036072E+04  d E =-.260361E+04  mag=    -1.0001
   1 F= -.26036086E+04 E0= -.26036086E+04  d E =-.645638E-17  mag=    -1.0000
   1 F= -.26035606E+04 E0= -.26035606E+04  d E =-.263171E-11  mag=    -1.0118
   1 F= -.26036088E+04 E0= -.26036088E+04  d E =-.118959E-28  mag=    -1.0002

       N       E                     dE             d eps       ncg     rms          rms(c)
...
DAV:  14    -0.260361243846E+04    0.54875E-03   -0.22396E-02  2344   0.332E-01    0.346E-01
DAV:  15    -0.260361209347E+04    0.34499E-03   -0.21280E-03  1792   0.114E-01    0.266E-01
DAV:  16    -0.260361031767E+04    0.17758E-02   -0.20793E-03  1784   0.167E-01    0.193E-01
DAV:  17    -0.260360869458E+04    0.16231E-02   -0.76304E-03  2376   0.298E-01    0.166E-01
DAV:  18    -0.260360885433E+04   -0.15975E-03   -0.38049E-03  1712   0.949E-02    0.107E-01
DAV:  19    -0.260360877123E+04    0.83096E-04   -0.40202E-04  1144   0.686E-02
   1 F= -.26036088E+04 E0= -.26036088E+04  d E =-.118959E-28  mag=    -1.0002

  free  energy   TOTEN  =     -2603.60877123 eV
  energy  without entropy=    -2603.60877123  energy(sigma->0) =    -2603.60877123
```

It has 1 hole more than the nominal charges would give. It started from the perfect crystal's positions, with the bonds round one or two ions bent to hold the extra charge, slightly shaken. In 9 steps F fell by 1.78 eV, E0 ended at −2603.6088 eV, and the largest force ended at 0.039 eV/Å. The cell's moment is −1.00 μB, against 0.00 without the defect. The relaxation and the second sampling of k took 149 min of wall time on 16 CPU cores.

Its atoms are Cl 1 to 8, Sc 9 to 11, Fe 12 to 15, Br 16 to 63 and Tl 64 to 96. These are the relaxed atoms nearest to the defect, and any others that moved far, with the moments that VASP found in their spheres.

| Atom | From the defect (Å) | Offset x, y, z (Å) | Moved (Å) | Moment (μB) |
|---|---|---|---|---|
| Tl64 (the defect's) | 0.00 | 0.00 0.00 0.00 | 0.09 | 0.00 |
| Cl7 | 2.62 | −1.51 1.69 1.31 | 0.09 | 0.00 |
| Cl1 | 2.64 | 2.01 1.47 0.88 | 0.12 | 0.00 |
| Br31 | 2.74 | 1.38 −1.70 −1.65 | 0.17 | 0.00 |
| Br48 | 2.75 | −2.26 −1.54 −0.34 | 0.13 | 0.00 |
| Br20 | 2.78 | −0.24 1.69 −2.19 | 0.13 | 0.00 |
| Br18 | 2.78 | 0.51 −1.58 2.23 | 0.10 | 0.00 |
| Tl69 | 4.13 | 3.48 1.12 −1.91 | 0.01 | 0.00 |
| Tl86 | 4.19 | 0.43 1.30 3.96 | 0.08 | 0.00 |
| Tl85 | 4.20 | −3.58 1.11 −1.90 | 0.03 | 0.00 |
| Tl80 | 4.33 | 0.30 4.31 −0.12 | 0.03 | 0.00 |
| Tl83 | 4.42 | −3.35 −0.51 2.84 | 0.06 | 0.00 |
| Tl77 | 4.54 | 2.56 −3.68 0.70 | 0.04 | −0.01 |
| Tl74 | 4.67 | −1.15 −3.60 −2.74 | 0.11 | 0.00 |
| Fe14 | 7.11 | −2.75 0.70 −6.52 | 0.05 | 3.68 |

VASP's levels round the last filled one were these, in eV.

```
 spin component 1
 k-point     1 :       0.2300   -0.1050   -0.2500
  band No.  band energies     occupation
    438       1.0464      1.00000
    439       1.0685      1.00000
    440       1.0887      1.00000
    441       1.1040      1.00000
    442       1.1484      1.00000
    443       1.1841      1.00000
    444       2.6635      0.00000
    445       2.7235      0.00000
    446       2.7267      0.00000
    447       2.7377      0.00000
    448       2.7501      0.00000
    449       2.7572      0.00000
 spin component 2
 k-point     1 :       0.2300   -0.1050   -0.2500
  band No.  band energies     occupation
    439       1.0274      1.00000
    440       1.0521      1.00000
    441       1.0974      1.00000
    442       1.1303      1.00000
    443       1.1650      1.00000
    444       1.5370      1.00000
    445       2.7125      0.00000
    446       2.7710      0.00000
    447       2.7874      0.00000
    448       2.8115      0.00000
    449       2.8336      0.00000
    450       2.8791      0.00000
```

The mean potential at the atoms differs from the perfect cell's so that −0.064 eV is added to each, and the perfect cell's highest filled level, 1.111 eV, is taken away. The shares are from VASP's projections on the atoms.

| Spin | Band | Level (eV) | Filling | Atoms spanned | Largest shares |
|---|---|---|---|---|---|
| up | 443 | 0.01 | 1.00 | 34.7 | Tl68 8%, Br32 6%, Br43 5% |
| up | 444 | 1.49 | 0.00 | 6 | Fe15 32%, Tl64 20%, Fe13 10% |
| down | 444 | 0.36 | 1.00 | 1.6 | Fe14 79%, Br32 5%, Br43 4% |
| down | 445 | 1.54 | 0.00 | 6 | Tl64 34%, Fe12 15%, Br31 9% |

But the nominal charges don't describe this state. The highest filled orbital is led by Fe14, where an electron's potential energy has changed by +2.8 eV, so that ion has been reduced.

VASP's potentials at the atoms were these, in eV.

```
       1 -96.3520       2 -96.3245       3 -96.3154       4 -96.3333       5 -96.2951
       6 -96.3390       7 -96.3504       8 -96.3233       9 -53.9107      10 -53.8864
      11 -53.8819      12 -55.3259      13 -55.3553      14 -52.5363      15 -55.3696
      16 -67.7941      17 -67.8346      18 -67.9552      19 -67.7979      20 -67.9769
      21 -67.7896      22 -67.7963      23 -67.8310      24 -67.7438      25 -67.8463
      26 -67.9485      27 -67.7415      28 -67.8666      29 -67.8964      30 -67.6166
      31 -68.0851      32 -67.4464      33 -67.8823      34 -67.8752      35 -67.9557
      36 -67.3371      37 -67.2883      38 -67.3597      39 -67.3020      40 -67.7806
      41 -67.8655      42 -67.7971      43 -67.4269      44 -67.7596      45 -67.4885
      46 -67.8024      47 -67.8597      48 -67.9500      49 -67.5015      50 -67.7079
      51 -67.7472      52 -67.8579      53 -67.8650      54 -67.8364      55 -67.8688
      56 -67.8637      57 -67.9002      58 -67.8650      59 -67.9947      60 -67.3599
      61 -67.2726      62 -67.3450      63 -67.3391      64 -93.5529      65 -92.3462
      66 -92.4618      67 -92.3370      68 -92.1797      69 -92.3393      70 -92.4154
      71 -92.4464      72 -92.3045      73 -92.5543      74 -92.5529      75 -92.5196
      76 -92.6185      77 -92.5272      78 -92.4860      79 -92.4536      80 -92.4811
      81 -92.3453      82 -92.4843      83 -92.4062      84 -92.2195      85 -92.3018
      86 -92.3970      87 -92.4202      88 -92.3037      89 -92.6054      90 -92.6352
      91 -92.5709      92 -92.5155      93 -92.5477      94 -92.4116      95 -92.4397
      96 -92.4701
```

Fe14, 7.1 Å away, lies 2.8 V from the far atoms' median, and its moment has gone from 4.04 to 3.68 μB, so it holds a carrier. So the alignment leaves out Br30 and Fe14.

The point-charge model gives +0.090 eV for the images. Beyond 7.11 Å the 50 remaining far atoms' potentials differ from the model's by −0.048 V, with a scatter of 0.022 V. So E_corr = 0.090 − (−1)(−0.048) = +0.042 eV.

E_defect − E_perfect = −2603.6088 − (−2569.5917) = −34.017 eV.

With the second sampling of k the same atoms gave this.

```
   1 F= -.26035288E+04 E0= -.26035288E+04  d E =-.724691E-17  mag=    -1.0006
```

There the difference is −2603.5289 − (−2569.5137) = −34.015 eV. The error bar is √(0.002² + 0.022² + 0.002²), which is rounded to 0.02 eV.

Against the pure elements, with E_F = 0, E_f = −34.017 + (0.042) + (−11.085) − (−52.817) + (−1)(1.107) = 6.65 ± 0.02 eV. It becomes 6.65 + (−7.38) − (−1.68) = 0.95 eV when fixed by the rival phases.

##### Charge −2

VASP printed this energy after each step of the relaxation, in eV, and then these last iterations.

```
   1 F= -.26008094E+04 E0= -.26008094E+04  d E =-.111686E-59  mag=     0.0000
   1 F= -.26015935E+04 E0= -.26015935E+04  d E =-.260159E+04  mag=     0.0000
   2 F= -.26016474E+04 E0= -.26016474E+04  d E =-.260165E+04  mag=     0.0000
   3 F= -.26016586E+04 E0= -.26016586E+04  d E =-.260166E+04  mag=     0.0000
   4 F= -.26016702E+04 E0= -.26016702E+04  d E =-.260167E+04  mag=     0.0000
   5 F= -.26016635E+04 E0= -.26016635E+04  d E =-.260166E+04  mag=     0.0000
   6 F= -.26016732E+04 E0= -.26016732E+04  d E =-.260167E+04  mag=     0.0000
   7 F= -.26015681E+04 E0= -.26015681E+04  d E =-.260157E+04  mag=     0.0000
   1 F= -.26016750E+04 E0= -.26016750E+04  d E =-.961114E-15  mag=     0.0000

       N       E                     dE             d eps       ncg     rms          rms(c)
DAV:   1    -0.260167493431E+04   -0.26017E+04   -0.12513E-03  1016   0.864E-02    0.724E-02
DAV:   2    -0.260167495398E+04   -0.19679E-04   -0.24032E-04   960   0.505E-02    0.482E-02
DAV:   3    -0.260167496486E+04   -0.10880E-04   -0.10360E-04   960   0.321E-02
   1 F= -.26016750E+04 E0= -.26016750E+04  d E =-.961114E-15  mag=     0.0000

  free  energy   TOTEN  =     -2601.67496486 eV
  energy  without entropy=    -2601.67496486  energy(sigma->0) =    -2601.67496486
```

At this charge every ion could keep its nominal one. It started from the perfect crystal's positions, slightly shaken. In 9 steps F fell by 0.87 eV, E0 ended at −2601.6750 eV, and the largest force ended at 0.119 eV/Å. The cell's moment is 0.00 μB, against 0.00 without the defect. The relaxation and the second sampling of k took 301 min of wall time on 16 CPU cores.

Its atoms are Cl 1 to 8, Sc 9 to 11, Fe 12 to 15, Br 16 to 63 and Tl 64 to 96. These are the relaxed atoms nearest to the defect, and any others that moved far, with the moments that VASP found in their spheres.

| Atom | From the defect (Å) | Offset x, y, z (Å) | Moved (Å) | Moment (μB) |
|---|---|---|---|---|
| Tl64 (the defect's) | 0.00 | 0.00 0.00 0.00 | 0.05 | 0.00 |
| Cl7 | 2.60 | −1.52 1.68 1.29 | 0.12 | 0.00 |
| Cl1 | 2.63 | 2.02 1.44 0.88 | 0.13 | 0.00 |
| Br48 | 2.76 | −2.26 −1.53 −0.40 | 0.11 | 0.00 |
| Br31 | 2.76 | 1.41 −1.73 −1.62 | 0.13 | 0.00 |
| Br20 | 2.77 | −0.23 1.66 −2.21 | 0.13 | 0.00 |
| Br18 | 2.78 | 0.48 −1.60 2.22 | 0.08 | 0.00 |
| Tl69 | 4.13 | 3.49 1.07 −1.94 | 0.02 | 0.00 |
| Tl86 | 4.20 | 0.25 1.26 4.00 | 0.13 | 0.00 |
| Tl85 | 4.22 | −3.60 1.08 −1.92 | 0.01 | 0.00 |
| Tl80 | 4.38 | 0.32 4.37 −0.12 | 0.09 | 0.00 |
| Tl83 | 4.40 | −3.26 −0.58 2.90 | 0.11 | 0.00 |
| Tl77 | 4.57 | 2.50 −3.77 0.68 | 0.08 | 0.00 |
| Tl74 | 4.70 | −1.09 −3.71 −2.68 | 0.09 | 0.00 |
| Fe12 | 7.39 | −2.82 0.65 6.80 | 0.03 | 3.68 |

VASP's levels round the last filled one were these, in eV.

```
 spin component 1
 k-point     1 :       0.2300   -0.1050   -0.2500
  band No.  band energies     occupation
    439       1.0630      1.00000
    440       1.0973      1.00000
    441       1.1237      1.00000
    442       1.1414      1.00000
    443       1.1688      1.00000
    444       1.5347      1.00000
    445       2.6830      0.00000
    446       2.7442      0.00000
    447       2.7692      0.00000
    448       2.7810      0.00000
    449       2.7986      0.00000
    450       2.8685      0.00000
 spin component 2
 k-point     1 :       0.2300   -0.1050   -0.2500
  band No.  band energies     occupation
    439       1.0698      1.00000
    440       1.1001      1.00000
    441       1.1209      1.00000
    442       1.1416      1.00000
    443       1.1623      1.00000
    444       1.5715      1.00000
    445       2.7031      0.00000
    446       2.7431      0.00000
    447       2.7490      0.00000
    448       2.7826      0.00000
    449       2.7982      0.00000
    450       2.8538      0.00000
```

The mean potential at the atoms differs from the perfect cell's so that −0.099 eV is added to each, and the perfect cell's highest filled level, 1.111 eV, is taken away. The shares are from VASP's projections on the atoms.

| Spin | Band | Level (eV) | Filling | Atoms spanned | Largest shares |
|---|---|---|---|---|---|
| up | 444 | 0.33 | 1.00 | 1.5 | Fe13 80%, Br33 3%, Br53 3% |
| up | 445 | 1.47 | 0.00 | 5.1 | Fe15 34%, Tl64 25%, Br31 6% |
| down | 444 | 0.36 | 1.00 | 1.7 | Fe12 75%, Br26 3%, Br54 3% |
| down | 445 | 1.49 | 0.00 | 5.8 | Tl64 31%, Fe14 23%, Br31 8% |

But the nominal charges don't describe this state. The highest filled orbital is led by Fe12, where an electron's potential energy has changed by +2.7 eV, so that ion has been reduced.

VASP's potentials at the atoms were these, in eV.

```
       1 -96.3577       2 -96.3757       3 -96.3598       4 -96.3325       5 -96.3337
       6 -96.3365       7 -96.3683       8 -96.3424       9 -53.8922      10 -53.9187
      11 -53.9123      12 -52.5721      13 -52.5981      14 -55.3575      15 -55.3505
      16 -67.7784      17 -67.5809      18 -67.9780      19 -67.4746      20 -67.9655
      21 -67.4822      22 -67.8154      23 -67.5894      24 -67.7694      25 -67.6213
      26 -67.6138      27 -67.7730      28 -67.8748      29 -67.9003      30 -67.8721
      31 -68.1054      32 -67.8859      33 -67.5167      34 -67.8730      35 -67.6384
      36 -67.3606      37 -67.3055      38 -67.3434      39 -67.3154      40 -67.8324
      41 -67.8394      42 -67.8441      43 -67.8377      44 -67.8013      45 -67.8216
      46 -67.8538      47 -67.8429      48 -67.9704      49 -67.8900      50 -67.9855
      51 -67.7447      52 -67.4993      53 -67.4871      54 -67.5138      55 -67.8873
      56 -67.5917      57 -67.9048      58 -67.8915      59 -67.9806      60 -67.3443
      61 -67.2960      62 -67.3423      63 -67.3284      64 -93.5723      65 -92.3124
      66 -92.4889      67 -92.4332      68 -92.2660      69 -92.3106      70 -92.4808
      71 -92.4579      72 -92.2866      73 -92.6081      74 -92.5434      75 -92.6044
      76 -92.5648      77 -92.5173      78 -92.4258      79 -92.4775      80 -92.4273
      81 -92.3756      82 -92.4282      83 -92.3919      84 -92.2870      85 -92.4024
      86 -92.4143      87 -92.3869      88 -92.2870      89 -92.5520      90 -92.6120
      91 -92.4969      92 -92.6202      93 -92.4990      94 -92.5435      95 -92.5086
      96 -92.5332
```

Fe13, 7.3 Å away, lies 2.7 V from the far atoms' median, and its moment has gone from −4.04 to −3.69 μB, so it holds a carrier. So the alignment leaves out Fe13, Br23 and Br33. Fe12, 7.4 Å away, lies 2.7 V from the far atoms' median, and its moment has gone from 4.04 to 3.68 μB, so it holds a carrier. So the alignment leaves out Fe12, Br25 and Br56.

The point-charge model gives +0.360 eV for the images. Beyond 7.11 Å the 45 remaining far atoms' potentials differ from the model's by −0.070 V, with a scatter of 0.035 V. So E_corr = 0.360 − (−2)(−0.070) = +0.220 eV.

E_defect − E_perfect = −2601.6750 − (−2569.5917) = −32.083 eV.

With the second sampling of k the same atoms gave this.

```
   1 F= -.26016130E+04 E0= -.26016130E+04  d E =-.104206E-18  mag=     0.0000
```

There the difference is −2601.6130 − (−2569.5137) = −32.099 eV. The error bar is √(0.016² + 0.069² + 0.013²), which is rounded to 0.07 eV.

Against the pure elements, with E_F = 0, E_f = −32.083 + (0.220) + (−11.085) − (−52.817) + (−2)(1.107) = 7.65 ± 0.07 eV. It becomes 7.65 + (−7.38) − (−1.68) = 1.95 eV when fixed by the rival phases.

##### Its transition levels

Its lowest states cross where E_F = (6.65 − (5.81))/1 = 0.84 eV, from 0 to −1 and E_F = (7.65 − (6.65))/1 = 1.00 eV, from −1 to −2.

#### The Tl-on-Fe antisite, on site Fe1

##### Charge +1

VASP printed this energy after each step of the relaxation, in eV, and then these last iterations.

```
   1 F= -.26046401E+04 E0= -.26046369E+04  d E =-.659280E-02  mag=    -4.0678
   1 F= -.26091211E+04 E0= -.26091180E+04  d E =-.260912E+04  mag=    -5.8961
   2 F= -.26098989E+04 E0= -.26098969E+04  d E =-.260990E+04  mag=    -5.8783
   3 F= -.26100662E+04 E0= -.26100646E+04  d E =-.261007E+04  mag=    -5.9060
   4 F= -.26100844E+04 E0= -.26100830E+04  d E =-.261008E+04  mag=    -5.9154
   5 F= -.26100865E+04 E0= -.26100851E+04  d E =-.261009E+04  mag=    -5.9138
   6 F= -.26100875E+04 E0= -.26100861E+04  d E =-.261009E+04  mag=    -5.9202
   7 F= -.26100890E+04 E0= -.26100876E+04  d E =-.261009E+04  mag=    -5.9182
   8 F= -.26100867E+04 E0= -.26100855E+04  d E =-.261009E+04  mag=    -5.9168
   9 F= -.26100897E+04 E0= -.26100885E+04  d E =-.261009E+04  mag=    -5.9245
  10 F= -.26100805E+04 E0= -.26100791E+04  d E =-.261008E+04  mag=    -5.9170
  11 F= -.26100903E+04 E0= -.26100890E+04  d E =-.261009E+04  mag=    -5.9273
  12 F= -.26100903E+04 E0= -.26100892E+04  d E =-.261009E+04  mag=    -5.9390
   1 F= -.26100917E+04 E0= -.26100905E+04  d E =-.242244E-02  mag=    -5.9310

       N       E                     dE             d eps       ncg     rms          rms(c)
...
DAV:   4    -0.261008301289E+04    0.60983E-01   -0.39281E-01  2008   0.136E+00    0.742E-01
DAV:   5    -0.261009584810E+04   -0.12835E-01   -0.14171E-01  2512   0.605E-01    0.780E-01
DAV:   6    -0.261009498184E+04    0.86627E-03   -0.97065E-03  2384   0.208E-01    0.518E-01
DAV:   7    -0.261009180594E+04    0.31759E-02   -0.10668E-02  2088   0.243E-01    0.271E-01
DAV:   8    -0.261009187323E+04   -0.67291E-04   -0.65487E-03  1848   0.154E-01    0.113E-01
DAV:   9    -0.261009173177E+04    0.14146E-03   -0.74071E-04  1336   0.694E-02
   1 F= -.26100917E+04 E0= -.26100905E+04  d E =-.242244E-02  mag=    -5.9310

  free  energy   TOTEN  =     -2610.09173177 eV
  energy  without entropy=    -2610.08930934  energy(sigma->0) =    -2610.09052056
```

It started from the perfect crystal's positions, with the bonds round one or two ions bent to hold the extra charge, slightly shaken. In 14 steps F fell by 5.45 eV, E0 ended at −2610.0905 eV, and the largest force ended at 0.026 eV/Å. The cell's moment is −5.93 μB, against 0.00 without the defect. The relaxation and the second sampling of k took 104 min of wall time on 16 CPU cores.

Its atoms are Cl 1 to 8, Sc 9 to 12, Fe 13 to 15, Br 16 to 63 and Tl 64 to 96. These are the relaxed atoms nearest to the defect, and any others that moved far, with the moments that VASP found in their spheres.

| Atom | From the defect (Å) | Offset x, y, z (Å) | Moved (Å) | Moment (μB) |
|---|---|---|---|---|
| Tl64 (the defect's) | 0.00 | 0.00 0.00 0.00 | 0.07 | 0.00 |
| Br25 | 2.74 | −2.10 −1.47 −0.97 | 0.21 | 0.00 |
| Br56 | 2.74 | 2.26 1.50 0.42 | 0.19 | −0.01 |
| Br26 | 2.75 | −1.43 1.67 1.64 | 0.27 | −0.01 |
| Br54 | 2.75 | 1.58 −1.83 −1.33 | 0.17 | −0.01 |
| Br21 | 2.81 | −0.39 1.60 −2.27 | 0.19 | 0.00 |
| Br19 | 2.82 | 0.17 −1.71 2.23 | 0.26 | −0.01 |
| Tl84 | 4.17 | 3.53 −1.20 1.87 | 0.07 | −0.02 |
| Tl68 | 4.19 | −3.54 −1.19 1.90 | 0.03 | −0.01 |
| Tl83 | 4.27 | −0.45 −1.28 −4.04 | 0.03 | 0.00 |
| Tl86 | 4.34 | 3.19 0.61 −2.88 | 0.03 | 0.00 |
| Tl78 | 4.34 | −0.35 −4.33 0.06 | 0.05 | 0.00 |
| Tl79 | 4.49 | −2.60 3.58 −0.77 | 0.04 | −0.01 |
| Tl76 | 4.64 | 1.08 3.67 2.62 | 0.07 | −0.01 |

On the way, 2 of the magnetic ions' moments turned over, so this energy also has that change of spin order in it.

VASP's levels round the last filled one were these, in eV.

```
 spin component 1
 k-point     1 :       0.2300   -0.1050   -0.2500
  band No.  band energies     occupation
    436       0.9918      1.00000
    437       1.0167      1.00000
    438       1.0528      1.00000
    439       1.0732      1.00000
    440       1.1089      0.99999
    441       1.1308      0.99608
    442       1.1934      0.03838
    443       2.6866      0.00000
    444       2.7639      0.00000
    445       2.7761      0.00000
    446       2.7985      0.00000
    447       2.8082      0.00000
 spin component 2
 k-point     1 :       0.2300   -0.1050   -0.2500
  band No.  band energies     occupation
    442       0.9839      1.00000
    443       1.0402      1.00000
    444       1.0561      1.00000
    445       1.0885      1.00000
    446       1.1068      0.99999
    447       1.1427      0.96556
    448       2.7112      0.00000
    449       2.7744      0.00000
    450       2.7928      0.00000
    451       2.8084      0.00000
    452       2.8323      0.00000
    453       2.8839      0.00000
```

The mean potential at the atoms differs from the perfect cell's so that −0.033 eV is added to each, and the perfect cell's highest filled level, 1.111 eV, is taken away. The shares are from VASP's projections on the atoms.

| Spin | Band | Level (eV) | Filling | Atoms spanned | Largest shares |
|---|---|---|---|---|---|
| up | 441 | −0.01 | 1.00 | 48.5 | Br38 4%, Br36 4%, Tl84 4% |
| up | 442 | 0.05 | 0.04 | 40.4 | Tl88 7%, Br61 6%, Br37 4% |
| down | 447 | 0.00 | 0.97 | 46.6 | Tl72 4%, Tl88 4%, Br37 4% |
| down | 448 | 1.57 | 0.00 | 6.7 | Tl64 29%, Fe13 20%, Br56 8% |

The orbital that holds the hole, or part of it, spans 40.4 atoms and lies near the valence band's edge, so the hole has gone to the band. From this start the defect doesn't localise that carrier, so this isn't counted as a charge state of its own. The carrier is taken as free, which leaves out any weaker binding.

##### Charge 0, started with one Tl oxidised by two

VASP printed this energy after each step of the relaxation, in eV, and then these last iterations.

```
   1 F= -.26083647E+04 E0= -.26083647E+04  d E =-.726175E-19  mag=    -5.0000
   1 F= -.26088465E+04 E0= -.26088465E+04  d E =-.260885E+04  mag=    -5.0039
   2 F= -.26088970E+04 E0= -.26088970E+04  d E =-.260890E+04  mag=    -4.9993
   3 F= -.26089053E+04 E0= -.26089053E+04  d E =-.260891E+04  mag=    -5.0012
   4 F= -.26089051E+04 E0= -.26089051E+04  d E =-.260891E+04  mag=    -5.0011
   5 F= -.26089029E+04 E0= -.26089029E+04  d E =-.260890E+04  mag=    -5.0009
   6 F= -.26089065E+04 E0= -.26089065E+04  d E =-.260891E+04  mag=    -4.9992
   7 F= -.26089057E+04 E0= -.26089057E+04  d E =-.260891E+04  mag=    -4.9997
   8 F= -.26089083E+04 E0= -.26089083E+04  d E =-.260891E+04  mag=    -5.0007
   9 F= -.26089095E+04 E0= -.26089095E+04  d E =-.260891E+04  mag=    -4.9998
  10 F= -.26089100E+04 E0= -.26089100E+04  d E =-.260891E+04  mag=    -4.9996
  11 F= -.26089092E+04 E0= -.26089092E+04  d E =-.260891E+04  mag=    -5.0001
   1 F= -.26089104E+04 E0= -.26089104E+04  d E =-.300744E-20  mag=    -5.0000

       N       E                     dE             d eps       ncg     rms          rms(c)
...
DAV:   4    -0.260890831581E+04    0.20410E-01   -0.11897E-01  1952   0.666E-01    0.348E-01
DAV:   5    -0.260891143166E+04   -0.31158E-02   -0.38503E-02  2448   0.315E-01    0.435E-01
DAV:   6    -0.260891134633E+04    0.85336E-04   -0.31440E-03  1936   0.120E-01    0.262E-01
DAV:   7    -0.260891057708E+04    0.76925E-03   -0.18086E-03  1552   0.109E-01    0.186E-01
DAV:   8    -0.260891044220E+04    0.13488E-03   -0.23612E-03  1880   0.104E-01    0.733E-02
DAV:   9    -0.260891038987E+04    0.52331E-04   -0.53562E-04  1200   0.553E-02
   1 F= -.26089104E+04 E0= -.26089104E+04  d E =-.300744E-20  mag=    -5.0000

  free  energy   TOTEN  =     -2608.91038987 eV
  energy  without entropy=    -2608.91038987  energy(sigma->0) =    -2608.91038987
```

It has 2 holes more than the nominal charges would give. It started from the atoms of charge −1, with that cation's neighbours drawn in. In 13 steps F fell by 0.55 eV, E0 ended at −2608.9104 eV, and the largest force ended at 0.033 eV/Å. The cell's moment is −5.00 μB, against 0.00 without the defect. The relaxation and the second sampling of k took 63 min of wall time on 16 CPU cores.

Its atoms are Cl 1 to 8, Sc 9 to 12, Fe 13 to 15, Br 16 to 63 and Tl 64 to 96. These are the relaxed atoms nearest to the defect, and any others that moved far, with the moments that VASP found in their spheres.

| Atom | From the defect (Å) | Offset x, y, z (Å) | Moved (Å) | Moment (μB) |
|---|---|---|---|---|
| Tl64 (the defect's) | 0.00 | 0.00 0.00 0.00 | 0.07 | 0.00 |
| Br56 | 2.74 | 2.25 1.51 0.42 | 0.20 | 0.00 |
| Br25 | 2.75 | −2.10 −1.48 −0.97 | 0.20 | 0.00 |
| Br26 | 2.75 | −1.44 1.68 1.63 | 0.28 | 0.00 |
| Br54 | 2.75 | 1.57 −1.82 −1.34 | 0.16 | 0.00 |
| Br19 | 2.81 | 0.18 −1.72 2.21 | 0.25 | 0.00 |
| Br21 | 2.81 | −0.39 1.60 −2.28 | 0.19 | 0.00 |
| Tl84 | 4.19 | 3.55 −1.19 1.87 | 0.03 | 0.00 |
| Tl68 | 4.20 | −3.54 −1.19 1.91 | 0.03 | 0.00 |
| Tl83 | 4.27 | −0.47 −1.30 −4.04 | 0.03 | 0.00 |
| Tl86 | 4.33 | 3.17 0.62 −2.89 | 0.04 | 0.00 |
| Tl78 | 4.35 | −0.36 −4.34 0.06 | 0.04 | 0.00 |
| Tl79 | 4.50 | −2.61 3.57 −0.79 | 0.05 | 0.00 |
| Tl76 | 4.65 | 1.06 3.67 2.64 | 0.09 | 0.00 |

VASP's levels round the last filled one were these, in eV.

```
 spin component 1
 k-point     1 :       0.2300   -0.1050   -0.2500
  band No.  band energies     occupation
    437       1.0003      1.00000
    438       1.0629      1.00000
    439       1.0758      1.00000
    440       1.1017      1.00000
    441       1.1156      1.00000
    442       1.1634      1.00000
    443       2.6784      0.00000
    444       2.7661      0.00000
    445       2.7744      0.00000
    446       2.7870      0.00000
    447       2.7919      0.00000
    448       2.7962      0.00000
 spin component 2
 k-point     1 :       0.2300   -0.1050   -0.2500
  band No.  band energies     occupation
    442       1.0001      1.00000
    443       1.0528      1.00000
    444       1.0656      1.00000
    445       1.0993      1.00000
    446       1.1262      1.00000
    447       1.1573      1.00000
    448       2.6892      0.00000
    449       2.7950      0.00000
    450       2.7998      0.00000
    451       2.8344      0.00000
    452       2.8785      0.00000
    453       2.9221      0.00000
```

The mean potential at the atoms differs from the perfect cell's so that −0.049 eV is added to each, and the perfect cell's highest filled level, 1.111 eV, is taken away. The shares are from VASP's projections on the atoms.

| Spin | Band | Level (eV) | Filling | Atoms spanned | Largest shares |
|---|---|---|---|---|---|
| up | 442 | 0.00 | 1.00 | 46 | Tl88 5%, Br61 5%, Br37 4% |
| up | 443 | 1.52 | 0.00 | 7.7 | Tl64 28%, Fe15 13%, Fe13 11% |
| down | 447 | 0.00 | 1.00 | 44.6 | Tl88 5%, Br61 5%, Br37 4% |
| down | 448 | 1.53 | 0.00 | 6.3 | Tl64 33%, Fe14 14%, Br26 8% |

E_defect − E_perfect = −2608.9104 − (−2569.5917) = −39.319 eV.

With the second sampling of k the same atoms gave this.

```
   1 F= -.26088350E+04 E0= -.26088350E+04  d E =-.121434E-18  mag=    -5.0000
```

There the difference is −2608.8350 − (−2569.5137) = −39.321 eV. The error bar is √(0.003² + 0.005²), which is rounded to 0.01 eV.

Against the pure elements, with E_F = 0, E_f = −39.319 − (−52.817) + (−12.375) = 1.12 ± 0.01 eV. It becomes 1.12 − (−1.68) + (−2.89) = −0.09 eV when fixed by the rival phases.

Another start ended at nearly the same energy, in 85 min of wall time on 16 CPU cores.

```
1 F= -.26089077E+04 E0= -.26089077E+04  d E =-.140723E-11  mag=    -4.9971
```

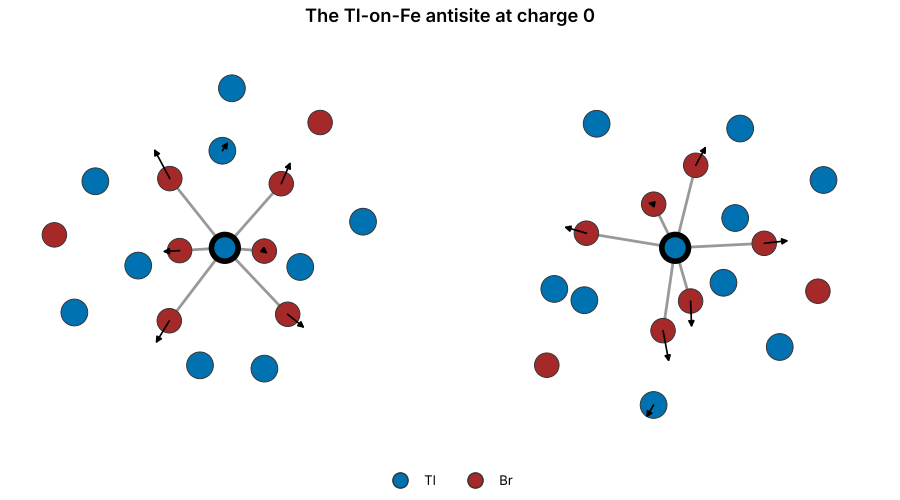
The relaxed atoms within 5.2 Å of the Tl-on-Fe antisite at charge 0, in two views. The defect's own atom has a thick black ring. An arrow starts at an atom's new place and shows the move that brought it there, 4 times enlarged, where that is over 0.1 Å.

##### Charge −1

VASP printed this energy after each step of the relaxation, in eV, and then these last iterations.

```
   1 F= -.26041787E+04 E0= -.26041787E+04  d E =-.338268E-32  mag=    -4.0000
   1 F= -.26066688E+04 E0= -.26066688E+04  d E =-.260667E+04  mag=    -4.0000
   2 F= -.26068923E+04 E0= -.26068923E+04  d E =-.260689E+04  mag=    -4.0000
   3 F= -.26069331E+04 E0= -.26069331E+04  d E =-.260693E+04  mag=    -4.0000
   4 F= -.26069433E+04 E0= -.26069433E+04  d E =-.260694E+04  mag=    -4.0000
   5 F= -.26069474E+04 E0= -.26069474E+04  d E =-.260695E+04  mag=    -4.0000
   6 F= -.26069265E+04 E0= -.26069265E+04  d E =-.260693E+04  mag=    -4.0000
   7 F= -.26069510E+04 E0= -.26069510E+04  d E =-.260695E+04  mag=    -4.0000
   8 F= -.26069511E+04 E0= -.26069511E+04  d E =-.260695E+04  mag=    -4.0000
   9 F= -.26069513E+04 E0= -.26069513E+04  d E =-.260695E+04  mag=    -4.0000
  10 F= -.26069234E+04 E0= -.26069234E+04  d E =-.260692E+04  mag=    -4.0000
  11 F= -.26069510E+04 E0= -.26069510E+04  d E =-.260695E+04  mag=    -4.0000
  12 F= -.26069414E+04 E0= -.26069414E+04  d E =-.260694E+04  mag=    -4.0000
   1 F= -.26069423E+04 E0= -.26069423E+04  d E =-.968574E-18  mag=    -4.0000

       N       E                     dE             d eps       ncg     rms          rms(c)
DAV:   1    -0.260694229395E+04   -0.26069E+04   -0.21750E-04  1008   0.221E-02    0.234E-02
DAV:   2    -0.260694229644E+04   -0.24934E-05   -0.33321E-05   988   0.182E-02    0.219E-02
DAV:   3    -0.260694229788E+04   -0.14375E-05   -0.11395E-05   992   0.838E-03
   1 F= -.26069423E+04 E0= -.26069423E+04  d E =-.968574E-18  mag=    -4.0000

  free  energy   TOTEN  =     -2606.94229788 eV
  energy  without entropy=    -2606.94229788  energy(sigma->0) =    -2606.94229788
```

It has 1 hole more than the nominal charges would give. It started from the perfect crystal's positions, with the bonds round one or two ions bent to hold the extra charge, slightly shaken. In 14 steps F fell by 2.76 eV, E0 ended at −2606.9423 eV, and the largest force ended at 0.220 eV/Å. The cell's moment is −4.00 μB, against 0.00 without the defect. The relaxation and the second sampling of k took 227 min of wall time on 16 CPU cores.

Its atoms are Cl 1 to 8, Sc 9 to 12, Fe 13 to 15, Br 16 to 63 and Tl 64 to 96. These are the relaxed atoms nearest to the defect, and any others that moved far, with the moments that VASP found in their spheres.

| Atom | From the defect (Å) | Offset x, y, z (Å) | Moved (Å) | Moment (μB) |
|---|---|---|---|---|
| Tl64 (the defect's) | 0.00 | 0.00 0.00 0.00 | 0.07 | 0.00 |
| Br56 | 2.75 | 2.26 1.51 0.42 | 0.19 | 0.00 |
| Br26 | 2.75 | −1.44 1.68 1.64 | 0.27 | 0.00 |
| Br25 | 2.75 | −2.10 −1.49 −0.96 | 0.22 | 0.00 |
| Br54 | 2.76 | 1.58 −1.82 −1.34 | 0.17 | 0.00 |
| Br19 | 2.81 | 0.19 −1.73 2.21 | 0.25 | 0.00 |
| Br21 | 2.81 | −0.40 1.60 −2.28 | 0.19 | 0.00 |
| Tl84 | 4.19 | 3.54 −1.20 1.89 | 0.05 | 0.00 |
| Tl68 | 4.20 | −3.53 −1.19 1.92 | 0.04 | 0.00 |
| Tl83 | 4.27 | −0.47 −1.31 −4.04 | 0.05 | 0.00 |
| Tl86 | 4.33 | 3.18 0.62 −2.88 | 0.04 | 0.00 |
| Tl78 | 4.36 | −0.35 −4.34 0.07 | 0.05 | 0.00 |
| Tl79 | 4.52 | −2.60 3.61 −0.76 | 0.08 | 0.00 |
| Tl76 | 4.69 | 1.08 3.70 2.67 | 0.12 | 0.00 |
| Fe15 | 10.54 | 2.66 7.90 6.45 | 0.03 | −3.69 |

VASP's levels round the last filled one were these, in eV.

```
 spin component 1
 k-point     1 :       0.2300   -0.1050   -0.2500
  band No.  band energies     occupation
    438       1.0652      1.00000
    439       1.0784      1.00000
    440       1.1153      1.00000
    441       1.1333      1.00000
    442       1.1915      1.00000
    443       1.6048      1.00000
    444       2.6571      0.00000
    445       2.7901      0.00000
    446       2.7978      0.00000
    447       2.8304      0.00000
    448       2.8494      0.00000
    449       2.8985      0.00000
 spin component 2
 k-point     1 :       0.2300   -0.1050   -0.2500
  band No.  band energies     occupation
    442       1.0613      1.00000
    443       1.0851      1.00000
    444       1.1126      1.00000
    445       1.1375      1.00000
    446       1.1591      1.00000
    447       1.1976      1.00000
    448       2.6456      0.00000
    449       2.7503      0.00000
    450       2.7549      0.00000
    451       2.7909      0.00000
    452       2.8328      0.00000
    453       2.8757      0.00000
```

The mean potential at the atoms differs from the perfect cell's so that −0.084 eV is added to each, and the perfect cell's highest filled level, 1.111 eV, is taken away. The shares are from VASP's projections on the atoms.

| Spin | Band | Level (eV) | Filling | Atoms spanned | Largest shares |
|---|---|---|---|---|---|
| up | 443 | 0.41 | 1.00 | 1.6 | Fe15 78%, Br59 5%, Br57 3% |
| up | 444 | 1.46 | 0.00 | 5.8 | Tl64 36%, Br26 9%, Br56 9% |
| down | 447 | 0.00 | 1.00 | 34.4 | Br59 7%, Tl88 6%, Tl81 5% |
| down | 448 | 1.45 | 0.00 | 6.3 | Tl64 33%, Fe14 14%, Br26 9% |

But the nominal charges don't describe this state. The highest filled orbital is led by Fe15, where an electron's potential energy has changed by +2.8 eV, so that ion has been reduced.

VASP's potentials at the atoms were these, in eV.

```
       1 -96.3362       2 -96.3080       3 -96.3262       4 -96.2724       5 -96.2994
       6 -96.3249       7 -96.3070       8 -96.3229       9 -53.8786      10 -53.8683
      11 -53.8832      12 -53.8741      13 -55.3060      14 -55.3429      15 -52.5458
      16 -67.7682      17 -67.7830      18 -67.8352      19 -67.8833      20 -67.7192
      21 -67.8801      22 -67.7681      23 -67.7915      24 -67.7133      25 -67.9831
      26 -68.0738      27 -67.7093      28 -67.4444      29 -67.4821      30 -67.8663
      31 -67.8622      32 -67.8753      33 -67.8527      34 -67.8430      35 -67.9435
      36 -67.3472      37 -67.2904      38 -67.2846      39 -67.2820      40 -67.7553
      41 -67.5277      42 -67.7959      43 -67.8544      44 -67.7451      45 -67.8586
      46 -67.7997      47 -67.5606      48 -67.7529      49 -67.8781      50 -67.9709
      51 -67.7125      52 -67.8321      53 -67.8435      54 -67.9067      55 -67.8656
      56 -67.9895      57 -67.4768      58 -67.8273      59 -67.5215      60 -67.3396
      61 -67.2926      62 -67.3382      63 -67.2677      64 -93.5523      65 -92.2940
      66 -92.3780      67 -92.4348      68 -92.3443      69 -92.3059      70 -92.4210
      71 -92.3231      72 -92.2107      73 -92.5274      74 -92.6021      75 -92.5149
      76 -92.5588      77 -92.4342      78 -92.4703      79 -92.5138      80 -92.4722
      81 -92.2318      82 -92.3771      83 -92.4392      84 -92.3614      85 -92.3213
      86 -92.5000      87 -92.4066      88 -92.1939      89 -92.5381      90 -92.4292
      91 -92.5436      92 -92.6070      93 -92.3994      94 -92.4595      95 -92.4996
      96 -92.4059
```

Fe15, 10.5 Å away, lies 2.8 V from the far atoms' median, and its moment has gone from −4.04 to −3.69 μB, so it holds a carrier. So the alignment leaves out Br28, Br29, Fe15, Br41, Br47, Br57 and Br59.

The point-charge model gives +0.090 eV for the images. Beyond 7.11 Å the 45 remaining far atoms' potentials differ from the model's by −0.076 V, with a scatter of 0.042 V. So E_corr = 0.090 − (−1)(−0.076) = +0.014 eV.

E_defect − E_perfect = −2606.9423 − (−2569.5917) = −37.351 eV.

With the second sampling of k the same atoms gave this.

```
   1 F= -.26068816E+04 E0= -.26068816E+04  d E =-.522362E-12  mag=    -4.0000
```

There the difference is −2606.8816 − (−2569.5137) = −37.368 eV. The error bar is √(0.017² + 0.042² + 0.015²), which is rounded to 0.05 eV.

Against the pure elements, with E_F = 0, E_f = −37.351 + (0.014) − (−52.817) + (−12.375) + (−1)(1.107) = 2.00 ± 0.05 eV. It becomes 2.00 − (−1.68) + (−2.89) = 0.79 eV when fixed by the rival phases.

##### Charge −2

VASP printed this energy after each step of the relaxation, in eV, and then these last iterations.

```
   1 F= -.26032835E+04 E0= -.26032835E+04  d E =-.288809E-19  mag=    -2.9989
   1 F= -.26033913E+04 E0= -.26033913E+04  d E =-.260339E+04  mag=    -9.0000
   2 F= -.26035390E+04 E0= -.26035390E+04  d E =-.260354E+04  mag=    -8.9999
   3 F= -.26035614E+04 E0= -.26035614E+04  d E =-.260356E+04  mag=    -8.9998
   4 F= -.26035682E+04 E0= -.26035682E+04  d E =-.260357E+04  mag=    -8.9992
   5 F= -.26035695E+04 E0= -.26035695E+04  d E =-.260357E+04  mag=    -9.0001
   6 F= -.26035725E+04 E0= -.26035725E+04  d E =-.260357E+04  mag=    -8.9998
   7 F= -.26035748E+04 E0= -.26035748E+04  d E =-.260357E+04  mag=    -9.0002
   1 F= -.26035760E+04 E0= -.26035760E+04  d E =-.490944E-38  mag=    -9.0000
   1 F= -.26035710E+04 E0= -.26035710E+04  d E =-.588955E-39  mag=    -9.0000
   1 F= -.26035813E+04 E0= -.26035813E+04  d E =-.136274E-40  mag=    -9.0000
   1 F= -.26032885E+04 E0= -.26032885E+04  d E =-.198495E-48  mag=    -6.9999
   1 F= -.26035846E+04 E0= -.26035846E+04  d E =-.300714E-38  mag=    -7.0001
   1 F= -.26049572E+04 E0= -.26049572E+04  d E =-.860517E-11  mag=    -3.0026
   1 F= -.26050435E+04 E0= -.26050435E+04  d E =-.260504E+04  mag=    -3.0000
   2 F= -.26050502E+04 E0= -.26050502E+04  d E =-.260505E+04  mag=    -3.0000
   3 F= -.26050510E+04 E0= -.26050510E+04  d E =-.260505E+04  mag=    -3.0000
   4 F= -.26050518E+04 E0= -.26050518E+04  d E =-.260505E+04  mag=    -3.0000
   5 F= -.26050521E+04 E0= -.26050521E+04  d E =-.260505E+04  mag=    -3.0000
   6 F= -.26050521E+04 E0= -.26050521E+04  d E =-.260505E+04  mag=    -3.0000
   7 F= -.26050526E+04 E0= -.26050526E+04  d E =-.260505E+04  mag=    -3.0000
   8 F= -.26050523E+04 E0= -.26050523E+04  d E =-.260505E+04  mag=    -3.0000
   9 F= -.26050526E+04 E0= -.26050526E+04  d E =-.260505E+04  mag=    -3.0000
   1 F= -.26050514E+04 E0= -.26050514E+04  d E =-.394935E-46  mag=    -3.0000
   1 F= -.26050534E+04 E0= -.26050534E+04  d E =-.125627E-45  mag=    -3.0000
   1 F= -.26050254E+04 E0= -.26050254E+04  d E =-.173773E-43  mag=    -3.0000
   1 F= -.26050533E+04 E0= -.26050533E+04  d E =-.348352E-49  mag=    -2.9997

       N       E                     dE             d eps       ncg     rms          rms(c)
...
DAV:  13    -0.260505164723E+04    0.12021E-01   -0.50959E-02  2480   0.757E-01    0.486E-01
DAV:  14    -0.260505374528E+04   -0.20981E-02   -0.46577E-02  2384   0.377E-01    0.303E-01
DAV:  15    -0.260505382899E+04   -0.83707E-04   -0.40410E-03  2080   0.140E-01    0.253E-01
DAV:  16    -0.260505328569E+04    0.54330E-03   -0.14621E-03  1744   0.149E-01    0.170E-01
DAV:  17    -0.260505324184E+04    0.43851E-04   -0.39646E-03  2216   0.186E-01    0.105E-01
DAV:  18    -0.260505329733E+04   -0.55489E-04   -0.14062E-03  1520   0.840E-02
   1 F= -.26050533E+04 E0= -.26050533E+04  d E =-.348352E-49  mag=    -2.9997

  free  energy   TOTEN  =     -2605.05329733 eV
  energy  without entropy=    -2605.05329733  energy(sigma->0) =    -2605.05329733
```

At this charge every ion could keep its nominal one. It started from the perfect crystal's positions, slightly shaken. In 27 steps F fell by 1.77 eV, E0 ended at −2605.0533 eV, and the largest force ended at 0.042 eV/Å. The cell's moment is −3.00 μB, against 0.00 without the defect. The last 14 of those steps, a run of their own, and the second sampling of k took 146 min of wall time on 16 CPU cores.

Its atoms are Cl 1 to 8, Sc 9 to 12, Fe 13 to 15, Br 16 to 63 and Tl 64 to 96. These are the relaxed atoms nearest to the defect, and any others that moved far, with the moments that VASP found in their spheres.

| Atom | From the defect (Å) | Offset x, y, z (Å) | Moved (Å) | Moment (μB) |
|---|---|---|---|---|
| Tl64 (the defect's) | 0.00 | 0.00 0.00 0.00 | 0.08 | 0.00 |
| Br56 | 2.74 | 2.26 1.50 0.41 | 0.19 | 0.00 |
| Br26 | 2.74 | −1.44 1.67 1.63 | 0.28 | 0.00 |
| Br25 | 2.75 | −2.10 −1.49 −0.97 | 0.21 | 0.00 |
| Br54 | 2.75 | 1.58 −1.84 −1.31 | 0.17 | 0.01 |
| Br21 | 2.81 | −0.39 1.59 −2.28 | 0.19 | 0.00 |
| Br19 | 2.81 | 0.17 −1.73 2.21 | 0.26 | 0.00 |
| Tl84 | 4.19 | 3.54 −1.23 1.87 | 0.08 | 0.00 |
| Tl68 | 4.21 | −3.55 −1.21 1.92 | 0.06 | 0.00 |
| Tl83 | 4.28 | −0.44 −1.32 −4.05 | 0.05 | 0.00 |
| Tl86 | 4.32 | 3.17 0.60 −2.87 | 0.05 | 0.00 |
| Tl78 | 4.38 | −0.40 −4.37 0.05 | 0.10 | 0.00 |
| Tl79 | 4.52 | −2.61 3.60 −0.78 | 0.08 | 0.00 |
| Tl76 | 4.71 | 1.09 3.73 2.65 | 0.15 | 0.00 |
| Fe13 | 10.83 | 2.79 7.87 −6.90 | 0.03 | −3.68 |

VASP's levels round the last filled one were these, in eV.

```
 spin component 1
 k-point     1 :       0.2300   -0.1050   -0.2500
  band No.  band energies     occupation
    439       1.0771      1.00000
    440       1.0902      1.00000
    441       1.1331      1.00000
    442       1.1806      1.00000
    443       1.5259      1.00000
    444       1.6270      1.00000
    445       2.6483      0.00000
    446       4.3389      0.00000
    447       4.3643      0.00000
    448       4.3786      0.00000
    449       4.3933      0.00000
    450       4.3989      0.00000
 spin component 2
 k-point     1 :       0.2300   -0.1050   -0.2500
  band No.  band energies     occupation
    442       1.0944      1.00000
    443       1.1162      1.00000
    444       1.1522      1.00000
    445       1.1651      1.00000
    446       1.1850      1.00000
    447       1.2215      1.00000
    448       2.6272      0.00000
    449       2.7369      0.00000
    450       2.7421      0.00000
    451       2.7727      0.00000
    452       2.8148      0.00000
    453       2.8655      0.00000
```

The mean potential at the atoms differs from the perfect cell's so that −0.118 eV is added to each, and the perfect cell's highest filled level, 1.111 eV, is taken away. The shares are from VASP's projections on the atoms.

| Spin | Band | Level (eV) | Filling | Atoms spanned | Largest shares |
|---|---|---|---|---|---|
| up | 443 | 0.30 | 1.00 | 2.5 | Fe15 59%, Fe13 25%, Br29 3% |
| up | 444 | 0.40 | 1.00 | 3.3 | Fe13 51%, Fe15 22%, Br35 3% |
| up | 445 | 1.42 | 0.00 | 5 | Tl64 39%, Br26 10%, Br56 10% |
| down | 447 | −0.01 | 1.00 | 34.8 | Br29 6%, Tl72 5%, Br35 5% |
| down | 448 | 1.40 | 0.00 | 6.2 | Tl64 33%, Fe14 13%, Br26 9% |

But the nominal charges don't describe this state. The highest filled orbital is led by Fe13, where an electron's potential energy has changed by +2.8 eV, so that ion has been reduced.

VASP's potentials at the atoms were these, in eV.

```
       1 -96.3630       2 -96.3114       3 -96.3871       4 -96.2917       5 -96.3207
       6 -96.3128       7 -96.3063       8 -96.3071       9 -53.9009      10 -53.8952
      11 -53.9141      12 -53.8983      13 -52.5135      14 -55.3510      15 -52.5165
      16 -67.7997      17 -67.4253      18 -67.8051      19 -67.9083      20 -67.7974
      21 -67.9166      22 -67.8077      23 -67.4051      24 -67.7501      25 -68.0146
      26 -68.1052      27 -67.7558      28 -67.5901      29 -67.4429      30 -67.8867
      31 -67.8840      32 -67.8984      33 -67.5808      34 -67.8583      35 -67.5879
      36 -67.3438      37 -67.2991      38 -67.3147      39 -67.2680      40 -67.7951
      41 -67.4718      42 -67.8203      43 -67.8824      44 -67.7946      45 -67.8911
      46 -67.8252      47 -67.4189      48 -67.7672      49 -67.9189      50 -67.9854
      51 -67.7279      52 -67.4677      53 -67.5640      54 -67.9428      55 -67.8822
      56 -68.0274      57 -67.5081      58 -67.8800      59 -67.6917      60 -67.3465
      61 -67.3184      62 -67.3464      63 -67.2429      64 -93.5993      65 -92.2573
      66 -92.3837      67 -92.4851      68 -92.3854      69 -92.3439      70 -92.4846
      71 -92.3500      72 -92.1932      73 -92.5449      74 -92.5463      75 -92.5470
      76 -92.5317      77 -92.3827      78 -92.5266      79 -92.5645      80 -92.3894
      81 -92.2731      82 -92.3555      83 -92.5107      84 -92.4119      85 -92.3691
      86 -92.5230      87 -92.3336      88 -92.1838      89 -92.5128      90 -92.5058
      91 -92.5315      92 -92.5732      93 -92.4184      94 -92.5013      95 -92.5182
      96 -92.4450
```

Fe13, 10.8 Å away, lies 2.8 V from the far atoms' median, and its moment has gone from −4.04 to −3.68 μB, so it holds a carrier. So the alignment leaves out Fe13, Br17, Br23, Br33, Br35, Br52 and Br53. Fe15, 10.5 Å away, lies 2.8 V from the far atoms' median, and its moment has gone from −4.04 to −3.68 μB, so it holds a carrier. So the alignment leaves out Br28, Br29, Fe15, Br41, Br47, Br57 and Br59.

The point-charge model gives +0.360 eV for the images. Beyond 7.11 Å the 38 remaining far atoms' potentials differ from the model's by −0.089 V, with a scatter of 0.067 V. So E_corr = 0.360 − (−2)(−0.089) = +0.182 eV.

E_defect − E_perfect = −2605.0533 − (−2569.5917) = −35.462 eV.

With the second sampling of k the same atoms gave this.

```
   1 F= -.26049641E+04 E0= -.26049641E+04  d E =-.193541E-26  mag=    -2.9962
```

There the difference is −2604.9641 − (−2569.5137) = −35.450 eV. The error bar is √(0.011² + 0.135² + 0.001²), which is rounded to 0.14 eV.

Against the pure elements, with E_F = 0, E_f = −35.462 + (0.182) − (−52.817) + (−12.375) + (−2)(1.107) = 2.95 ± 0.14 eV. It becomes 2.95 − (−1.68) + (−2.89) = 1.74 eV when fixed by the rival phases.

##### Its transition levels

Its lowest states cross where E_F = (2.00 − (1.12))/1 = 0.88 eV, from 0 to −1 and E_F = (2.95 − (2.00))/1 = 0.95 eV, from −1 to −2.

#### The Fe vacancy, on site Fe1

##### Charge +1

VASP printed this energy after each step of the relaxation, in eV, and then these last iterations.

```
   1 F= -.25512774E+04 E0= -.25512756E+04  d E =-.350889E-02  mag=    -1.0473
   1 F= -.25513381E+04 E0= -.25513375E+04  d E =-.255134E+04  mag=    -6.5705
   2 F= -.25519215E+04 E0= -.25519204E+04  d E =-.255192E+04  mag=    -6.8581
   3 F= -.25527861E+04 E0= -.25527835E+04  d E =-.255279E+04  mag=    -8.6444
   4 F= -.25528189E+04 E0= -.25528175E+04  d E =-.255282E+04  mag=    -8.8408
   5 F= -.25528850E+04 E0= -.25528840E+04  d E =-.255288E+04  mag=    -8.9733
   6 F= -.25529299E+04 E0= -.25529296E+04  d E =-.255293E+04  mag=    -8.9690
   7 F= -.25529448E+04 E0= -.25529444E+04  d E =-.255294E+04  mag=    -8.9797
   8 F= -.25529460E+04 E0= -.25529458E+04  d E =-.255295E+04  mag=    -8.9927
   9 F= -.25529728E+04 E0= -.25529727E+04  d E =-.255297E+04  mag=    -8.9951
  10 F= -.25530012E+04 E0= -.25530011E+04  d E =-.255300E+04  mag=    -8.9925
  11 F= -.25530533E+04 E0= -.25530532E+04  d E =-.255305E+04  mag=    -8.9910
  12 F= -.25530999E+04 E0= -.25530998E+04  d E =-.255310E+04  mag=    -8.9976
  13 F= -.25531193E+04 E0= -.25531193E+04  d E =-.255312E+04  mag=    -8.9959
  14 F= -.25531407E+04 E0= -.25531407E+04  d E =-.255314E+04  mag=    -8.9996
  15 F= -.25531511E+04 E0= -.25531511E+04  d E =-.255315E+04  mag=    -9.0040
  16 F= -.25531593E+04 E0= -.25531593E+04  d E =-.255316E+04  mag=    -8.9989
  17 F= -.25531628E+04 E0= -.25531628E+04  d E =-.255316E+04  mag=    -8.9969
  18 F= -.25531638E+04 E0= -.25531638E+04  d E =-.255316E+04  mag=    -8.9997
  19 F= -.25531678E+04 E0= -.25531678E+04  d E =-.255317E+04  mag=    -8.9991
  20 F= -.25531686E+04 E0= -.25531686E+04  d E =-.255317E+04  mag=    -8.9986
   1 F= -.25531696E+04 E0= -.25531696E+04  d E =-.531275E-13  mag=    -9.0000
   1 F= -.25530394E+04 E0= -.25530394E+04  d E =-.871878E-20  mag=    -8.9999
   1 F= -.25531709E+04 E0= -.25531709E+04  d E =-.550808E-12  mag=    -4.9998

       N       E                     dE             d eps       ncg     rms          rms(c)
...
DAV:  18    -0.255317492516E+04    0.21141E-02   -0.17718E-02  2304   0.265E-01    0.451E-01
DAV:  19    -0.255317345221E+04    0.14730E-02   -0.47317E-03  1944   0.131E-01    0.378E-01
DAV:  20    -0.255317235151E+04    0.11007E-02   -0.18180E-03  1856   0.940E-02    0.297E-01
DAV:  21    -0.255317068177E+04    0.16697E-02   -0.49175E-03  2240   0.192E-01    0.153E-01
DAV:  22    -0.255317083156E+04   -0.14979E-03   -0.59543E-03  2144   0.163E-01    0.122E-01
DAV:  23    -0.255317088844E+04   -0.56886E-04   -0.13700E-03  1504   0.719E-02
   1 F= -.25531709E+04 E0= -.25531709E+04  d E =-.550808E-12  mag=    -4.9998

  free  energy   TOTEN  =     -2553.17088844 eV
  energy  without entropy=    -2553.17088844  energy(sigma->0) =    -2553.17088844
```

It has 4 holes more than the nominal charges would give. It started from the perfect crystal's positions, with the bonds round one or two ions bent to hold the extra charge, slightly shaken. In 24 steps F fell by 1.89 eV, E0 ended at −2553.1709 eV, and the largest force ended at 0.063 eV/Å. The cell's moment is −5.00 μB, against 0.00 without the defect. The relaxation and the second sampling of k took 224 min of wall time on 16 CPU cores.

Its atoms are Cl 1 to 8, Sc 9 to 12, Fe 13 to 15, Br 16 to 63 and Tl 64 to 95. These are the relaxed atoms nearest to the defect, and any others that moved far, with the moments that VASP found in their spheres.

| Atom | From the defect (Å) | Offset x, y, z (Å) | Moved (Å) | Moment (μB) |
|---|---|---|---|---|
| Br54 | 2.30 | 1.16 −1.65 −1.10 | 0.36 | 0.32 |
| Br25 | 2.50 | −1.76 −1.50 −0.95 | 0.30 | 0.34 |
| Br26 | 2.66 | −1.19 1.30 2.00 | 0.60 | 0.17 |
| Br56 | 2.73 | 1.89 1.97 −0.10 | 0.84 | −0.32 |
| Br21 | 2.81 | −0.09 1.71 −2.23 | 0.34 | −0.31 |
| Tl83 | 3.30 | 2.74 −0.84 1.64 | 0.92 | 0.00 |
| Br19 | 3.54 | −0.05 −2.38 2.62 | 1.04 | −0.15 |
| Tl67 | 4.08 | −3.45 −1.19 1.83 | 0.16 | 0.01 |
| Tl78 | 4.11 | −2.37 3.31 −0.53 | 0.39 | 0.02 |
| Tl82 | 4.25 | −0.46 −1.21 −4.04 | 0.07 | −0.01 |
| Tl85 | 4.26 | 3.12 0.58 −2.85 | 0.10 | 0.01 |
| Tl77 | 4.46 | −0.40 −4.44 0.14 | 0.18 | 0.00 |
| Tl75 | 4.60 | 1.05 3.65 2.60 | 0.04 | −0.01 |
| Tl69 | 4.80 | −3.88 0.55 −2.76 | 0.11 | 0.01 |
| Br38 | 5.41 | −0.44 −4.29 −3.27 | 0.32 | 0.00 |
| Br63 | 5.51 | 3.25 −4.23 1.37 | 0.31 | −0.10 |
| Tl88 | 5.62 | 2.95 −4.31 −2.09 | 0.37 | 0.00 |
| Tl89 | 6.01 | 1.72 −4.25 3.88 | 0.09 | −0.20 |
| Br62 | 8.03 | 6.12 −4.25 −3.01 | 0.31 | 0.00 |

These pairs are much closer than any of their kind in the perfect crystal: Br–Br at 2.92 Å and Br–Br at 2.93 Å.

VASP's levels round the last filled one were these, in eV.

```
 spin component 1
 k-point     1 :       0.2300   -0.1050   -0.2500
  band No.  band energies     occupation
    430       0.8865      1.00000
    431       0.9329      1.00000
    432       0.9800      1.00000
    433       1.0042      1.00000
    434       1.0290      1.00000
    435       1.0918      1.00000
    436       1.3908      0.00000
    437       1.6248      0.00000
    438       2.5998      0.00000
    439       2.6291      0.00000
    440       2.6416      0.00000
    441       2.6611      0.00000
 spin component 2
 k-point     1 :       0.2300   -0.1050   -0.2500
  band No.  band energies     occupation
    435       0.9172      1.00000
    436       0.9258      1.00000
    437       0.9684      1.00000
    438       0.9951      1.00000
    439       1.0494      1.00000
    440       1.0795      1.00000
    441       1.4101      0.00000
    442       1.6682      0.00000
    443       2.6786      0.00000
    444       2.6990      0.00000
    445       2.7168      0.00000
    446       2.7234      0.00000
```

The mean potential at the atoms differs from the perfect cell's so that +0.096 eV is added to each, and the perfect cell's highest filled level, 1.111 eV, is taken away. The shares are from VASP's projections on the atoms.

| Spin | Band | Level (eV) | Filling | Atoms spanned | Largest shares |
|---|---|---|---|---|---|
| up | 435 | 0.08 | 1.00 | 24.7 | Tl68 12%, Br26 10%, Br37 5% |
| up | 436 | 0.38 | 0.00 | 6.7 | Tl89 28%, Br19 19%, Br63 12% |
| up | 437 | 0.61 | 0.00 | 3.1 | Br56 41%, Br21 39%, Tl90 3% |
| down | 440 | 0.07 | 1.00 | 14.5 | Tl89 18%, Br19 11%, Br29 9% |
| down | 441 | 0.40 | 0.00 | 6.1 | Tl68 31%, Br26 21%, Br37 10% |
| down | 442 | 0.65 | 0.00 | 3 | Br25 42%, Br54 40% |

VASP's potentials at the atoms were these, in eV.

```
       1 -96.5839       2 -96.3563       3 -96.4661       4 -96.4010       5 -96.4715
       6 -96.3928       7 -96.4047       8 -96.3219       9 -53.9591      10 -53.9736
      11 -54.0790      12 -53.9451      13 -55.4341      14 -55.4495      15 -55.4907
      16 -67.8839      17 -67.8896      18 -67.8866      19 -67.8483      20 -67.7781
      21 -68.1820      22 -67.8268      23 -67.8776      24 -68.1083      25 -68.1892
      26 -67.8878      27 -67.7394      28 -68.0308      29 -68.2033      30 -67.9521
      31 -67.9365      32 -67.9145      33 -67.9089      34 -67.9625      35 -68.0336
      36 -67.4743      37 -67.7890      38 -67.4288      39 -67.3449      40 -67.8136
      41 -67.9166      42 -67.9611      43 -67.8559      44 -68.1172      45 -67.8975
      46 -67.8796      47 -67.9231      48 -67.8488      49 -67.9037      50 -68.0193
      51 -67.7909      52 -67.9230      53 -67.9045      54 -68.1869      55 -68.1286
      56 -68.2317      57 -68.0477      58 -67.9012      59 -68.1179      60 -67.4461
      61 -67.3493      62 -67.4119      63 -67.7714      64 -92.3275      65 -92.5243
      66 -92.4790      67 -92.3350      68 -93.0103      69 -92.6208      70 -92.4175
      71 -92.4885      72 -92.6882      73 -92.6220      74 -92.6423      75 -92.6527
      76 -92.5968      77 -92.4161      78 -92.6833      79 -92.5046      80 -92.3739
      81 -92.4514      82 -92.5689      83 -92.5187      84 -92.3464      85 -92.5113
      86 -92.4713      87 -92.2825      88 -92.6699      89 -93.0513      90 -92.6334
      91 -92.6328      92 -92.5391      93 -92.5128      94 -92.4551      95 -92.6275
```

The point-charge model gives +0.090 eV for the images. Beyond 7.11 Å the 52 far atoms' potentials differ from the model's by +0.091 V, with a scatter of 0.066 V. So E_corr = 0.090 − (+1)(0.091) = −0.001 eV.

E_defect − E_perfect = −2553.1709 − (−2569.5917) = 16.421 eV.

With the second sampling of k the same atoms gave this.

```
   1 F= -.25531258E+04 E0= -.25531258E+04  d E =-.286862E-16  mag=    -5.0004
```

There the difference is −2553.1258 − (−2569.5137) = 16.388 eV. The error bar is √(0.033² + 0.066² + 0.002²), which is rounded to 0.08 eV.

Against the pure elements, with E_F = 0, E_f = 16.421 + (−0.001) + (−12.375) + (+1)(1.107) = 5.15 ± 0.08 eV. It becomes 5.15 + (−2.89) = 2.26 eV when fixed by the rival phases.

##### Charge 0, from the atoms of charge −1

VASP printed this energy after each step of the relaxation, in eV, and then these last iterations.

```
   1 F= -.25521807E+04 E0= -.25521782E+04  d E =-.504626E-02  mag=    -4.0187
   1 F= -.25522477E+04 E0= -.25522474E+04  d E =-.255225E+04  mag=    -3.9978
   2 F= -.25523190E+04 E0= -.25523190E+04  d E =-.255232E+04  mag=    -4.0000
   3 F= -.25523867E+04 E0= -.25523867E+04  d E =-.255239E+04  mag=    -4.0000
   4 F= -.25524402E+04 E0= -.25524402E+04  d E =-.255244E+04  mag=    -3.9999
   5 F= -.25524410E+04 E0= -.25524410E+04  d E =-.255244E+04  mag=    -4.0007
   6 F= -.25524693E+04 E0= -.25524693E+04  d E =-.255247E+04  mag=    -4.0002
   7 F= -.25524731E+04 E0= -.25524731E+04  d E =-.255247E+04  mag=    -3.9992
   8 F= -.25524782E+04 E0= -.25524782E+04  d E =-.255248E+04  mag=    -3.9992
   9 F= -.25524846E+04 E0= -.25524846E+04  d E =-.255248E+04  mag=    -4.0007
  10 F= -.25524871E+04 E0= -.25524871E+04  d E =-.255249E+04  mag=    -4.0001
  11 F= -.25524862E+04 E0= -.25524862E+04  d E =-.255249E+04  mag=    -3.9999
  12 F= -.25524888E+04 E0= -.25524888E+04  d E =-.255249E+04  mag=    -4.0001
  13 F= -.25524859E+04 E0= -.25524859E+04  d E =-.255249E+04  mag=    -4.0001
  14 F= -.25524914E+04 E0= -.25524914E+04  d E =-.255249E+04  mag=    -3.9999
  15 F= -.25524931E+04 E0= -.25524931E+04  d E =-.255249E+04  mag=    -3.9998
  16 F= -.25524937E+04 E0= -.25524937E+04  d E =-.255249E+04  mag=    -4.0000
  17 F= -.25524935E+04 E0= -.25524935E+04  d E =-.255249E+04  mag=    -3.9997
  18 F= -.25524943E+04 E0= -.25524943E+04  d E =-.255249E+04  mag=    -4.0004
  19 F= -.25524982E+04 E0= -.25524982E+04  d E =-.255250E+04  mag=    -3.9998
  20 F= -.25525018E+04 E0= -.25525018E+04  d E =-.255250E+04  mag=    -4.0001
  21 F= -.25525060E+04 E0= -.25525060E+04  d E =-.255251E+04  mag=    -4.0000
  22 F= -.25525018E+04 E0= -.25525018E+04  d E =-.255250E+04  mag=    -4.0000
  23 F= -.25525123E+04 E0= -.25525123E+04  d E =-.255251E+04  mag=    -4.0001
  24 F= -.25525114E+04 E0= -.25525114E+04  d E =-.255251E+04  mag=    -3.9999
  25 F= -.25525145E+04 E0= -.25525145E+04  d E =-.255251E+04  mag=    -4.0000
  26 F= -.25525107E+04 E0= -.25525107E+04  d E =-.255251E+04  mag=    -3.9999
  27 F= -.25525162E+04 E0= -.25525162E+04  d E =-.255252E+04  mag=    -3.9998
  28 F= -.25525143E+04 E0= -.25525143E+04  d E =-.255251E+04  mag=    -4.0000
   1 F= -.25525153E+04 E0= -.25525153E+04  d E =-.197426E-19  mag=    -4.0000
   1 F= -.25524911E+04 E0= -.25524911E+04  d E =-.159232E-28  mag=    -4.0000
   1 F= -.25525166E+04 E0= -.25525166E+04  d E =-.364049E-30  mag=    -3.9942

       N       E                     dE             d eps       ncg     rms          rms(c)
...
DAV:   9    -0.255252134115E+04   -0.87151E-02   -0.15232E-01  2584   0.674E-01    0.927E-01
DAV:  10    -0.255251954929E+04    0.17919E-02   -0.28695E-02  2408   0.262E-01    0.666E-01
DAV:  11    -0.255251734563E+04    0.22037E-02   -0.12484E-02  2376   0.208E-01    0.390E-01
DAV:  12    -0.255251632696E+04    0.10187E-02   -0.15656E-02  2448   0.252E-01    0.232E-01
DAV:  13    -0.255251669823E+04   -0.37127E-03   -0.72238E-03  1776   0.127E-01    0.237E-01
DAV:  14    -0.255251664352E+04    0.54702E-04   -0.15256E-03  1776   0.788E-02
   1 F= -.25525166E+04 E0= -.25525166E+04  d E =-.364049E-30  mag=    -3.9942

  free  energy   TOTEN  =     -2552.51664352 eV
  energy  without entropy=    -2552.51664352  energy(sigma->0) =    -2552.51664352
```

It has 3 holes more than the nominal charges would give. It started from an earlier relaxed structure of charge −1, whose atoms had ended in other places. In 32 steps F fell by 0.34 eV, E0 ended at −2552.5166 eV, and the largest force ended at 0.057 eV/Å. The cell's moment is −4.00 μB, against 0.00 without the defect. The relaxation and the second sampling of k took 188 min of wall time on 16 CPU cores.

Its atoms are Cl 1 to 8, Sc 9 to 12, Fe 13 to 15, Br 16 to 63 and Tl 64 to 95. These are the relaxed atoms nearest to the defect, and any others that moved far, with the moments that VASP found in their spheres.

| Atom | From the defect (Å) | Offset x, y, z (Å) | Moved (Å) | Moment (μB) |
|---|---|---|---|---|
| Br26 | 2.21 | −0.71 1.47 1.50 | 0.66 | 0.00 |
| Br54 | 2.22 | 1.11 −1.60 −1.07 | 0.41 | 0.30 |
| Br25 | 2.63 | −1.84 −1.57 −1.05 | 0.35 | 0.32 |
| Br21 | 3.01 | −0.41 1.63 −2.49 | 0.42 | 0.01 |
| Br56 | 3.34 | 2.55 2.15 0.16 | 0.95 | 0.00 |
| Tl83 | 3.35 | 2.67 −0.99 1.75 | 0.89 | 0.01 |
| Br19 | 3.37 | −0.14 −2.22 2.53 | 0.89 | 0.01 |
| Tl67 | 3.78 | −3.09 −1.14 1.85 | 0.49 | 0.01 |
| Tl85 | 3.87 | 2.60 0.63 −2.79 | 0.56 | 0.01 |
| Tl78 | 4.03 | −2.28 3.28 −0.54 | 0.48 | 0.01 |
| Tl82 | 4.34 | −0.48 −1.24 −4.13 | 0.14 | 0.00 |
| Tl77 | 4.40 | −0.40 −4.37 0.23 | 0.16 | 0.00 |
| Tl68 | 4.64 | −0.94 0.40 4.53 | 0.10 | 0.00 |
| Tl69 | 4.65 | −3.64 0.62 −2.83 | 0.31 | 0.01 |
| Tl88 | 5.56 | 2.85 −4.28 −2.11 | 0.45 | 0.00 |
| Tl94 | 5.81 | 4.83 3.17 −0.66 | 0.52 | 0.00 |
| Br36 | 6.11 | 3.74 3.65 −3.17 | 0.70 | 0.00 |
| Fe14 | 6.94 | −6.94 −0.14 0.22 | 0.32 | 4.03 |
| Br45 | 7.31 | 6.81 1.86 −1.91 | 0.39 | 0.04 |
| Br58 | 7.69 | 5.54 5.25 0.97 | 0.63 | 0.00 |
| Br62 | 7.97 | 6.09 −4.17 −2.99 | 0.34 | 0.00 |
| Tl74 | 9.11 | 6.86 3.53 −4.84 | 0.32 | 0.00 |

These pairs are much closer than any of their kind in the perfect crystal: Br–Br at 2.94 Å.

VASP's levels round the last filled one were these, in eV.

```
 spin component 1
 k-point     1 :       0.2300   -0.1050   -0.2500
  band No.  band energies     occupation
    431       0.9687      1.00000
    432       0.9828      1.00000
    433       1.0284      1.00000
    434       1.0681      1.00000
    435       1.0807      1.00000
    436       1.1634      1.00000
    437       2.0644      0.00000
    438       2.6453      0.00000
    439       2.6697      0.00000
    440       2.6788      0.00000
    441       2.6867      0.00000
    442       2.7088      0.00000
 spin component 2
 k-point     1 :       0.2300   -0.1050   -0.2500
  band No.  band energies     occupation
    435       0.9677      1.00000
    436       0.9934      1.00000
    437       1.0330      1.00000
    438       1.0653      1.00000
    439       1.0846      1.00000
    440       1.1726      1.00000
    441       1.6171      0.00000
    442       2.0351      0.00000
    443       2.5000      0.00000
    444       2.5249      0.00000
    445       2.5764      0.00000
    446       2.6580      0.00000
```

The mean potential at the atoms differs from the perfect cell's so that +0.089 eV is added to each, and the perfect cell's highest filled level, 1.111 eV, is taken away. The shares are from VASP's projections on the atoms.

| Spin | Band | Level (eV) | Filling | Atoms spanned | Largest shares |
|---|---|---|---|---|---|
| up | 436 | 0.14 | 1.00 | 17 | Br19 17%, Tl89 11%, Br29 6% |
| up | 437 | 1.04 | 0.00 | 5 | Tl94 36%, Br56 16%, Br58 13% |
| down | 440 | 0.15 | 1.00 | 14.3 | Br19 18%, Tl89 14%, Br29 6% |
| down | 441 | 0.59 | 0.00 | 3.2 | Br25 41%, Br54 38% |
| down | 442 | 1.01 | 0.00 | 5.8 | Tl94 33%, Br56 15%, Br58 12% |
| down | 443 | 1.48 | 0.00 | 1.6 | Fe14 78%, Br43 8%, Br45 3% |

E_defect − E_perfect = −2552.5166 − (−2569.5917) = 17.075 eV.

With the second sampling of k the same atoms gave this.

```
   1 F= -.25524635E+04 E0= -.25524635E+04  d E =-.320480E-30  mag=    -4.0000
```

There the difference is −2552.4635 − (−2569.5137) = 17.050 eV. The error bar is √(0.025² + 0.004²), which is rounded to 0.03 eV.

Against the pure elements, with E_F = 0, E_f = 17.075 + (−12.375) = 4.70 ± 0.03 eV. It becomes 4.70 + (−2.89) = 1.81 eV when fixed by the rival phases.

##### Charge 0, another start

VASP printed this energy after each step of the relaxation, in eV, and then these last iterations.

```
   1 F= -.25507811E+04 E0= -.25507799E+04  d E =-.229985E-02  mag=    -2.0416
   1 F= -.25516668E+04 E0= -.25516615E+04  d E =-.255167E+04  mag=    -5.3311
   2 F= -.25519114E+04 E0= -.25519105E+04  d E =-.255191E+04  mag=    -4.0228
   3 F= -.25519716E+04 E0= -.25519716E+04  d E =-.255197E+04  mag=    -4.0102
   4 F= -.25520843E+04 E0= -.25520843E+04  d E =-.255208E+04  mag=    -3.9669
   5 F= -.25521260E+04 E0= -.25521260E+04  d E =-.255213E+04  mag=    -4.0142
   6 F= -.25521519E+04 E0= -.25521519E+04  d E =-.255215E+04  mag=    -3.9998
   7 F= -.25521692E+04 E0= -.25521692E+04  d E =-.255217E+04  mag=    -3.9967
   8 F= -.25521706E+04 E0= -.25521706E+04  d E =-.255217E+04  mag=    -4.0039
   9 F= -.25521758E+04 E0= -.25521758E+04  d E =-.255218E+04  mag=    -4.0000
  10 F= -.25521780E+04 E0= -.25521780E+04  d E =-.255218E+04  mag=    -3.9951
  11 F= -.25521799E+04 E0= -.25521799E+04  d E =-.255218E+04  mag=    -3.9988
  12 F= -.25521838E+04 E0= -.25521838E+04  d E =-.255218E+04  mag=    -3.9927
  13 F= -.25521828E+04 E0= -.25521828E+04  d E =-.255218E+04  mag=    -3.9949
  14 F= -.25521807E+04 E0= -.25521807E+04  d E =-.255218E+04  mag=    -3.9979
  15 F= -.25521838E+04 E0= -.25521838E+04  d E =-.255218E+04  mag=    -3.9995
  16 F= -.25521803E+04 E0= -.25521803E+04  d E =-.255218E+04  mag=    -4.0002
  17 F= -.25521882E+04 E0= -.25521882E+04  d E =-.255219E+04  mag=    -4.0009
  18 F= -.25521884E+04 E0= -.25521884E+04  d E =-.255219E+04  mag=    -3.9994
   1 F= -.25521897E+04 E0= -.25521897E+04  d E =-.321803E-11  mag=    -4.0000

       N       E                     dE             d eps       ncg     rms          rms(c)
...
DAV:   4    -0.255218520910E+04    0.35745E-01   -0.26214E-01  1872   0.894E-01    0.476E-01
DAV:   5    -0.255219115256E+04   -0.59435E-02   -0.77522E-02  2320   0.416E-01    0.584E-01
DAV:   6    -0.255219109453E+04    0.58026E-04   -0.84737E-03  2008   0.170E-01    0.342E-01
DAV:   7    -0.255218989492E+04    0.11996E-02   -0.31166E-03  1704   0.133E-01    0.241E-01
DAV:   8    -0.255218968623E+04    0.20869E-03   -0.31285E-03  1744   0.114E-01    0.667E-02
DAV:   9    -0.255218967663E+04    0.96034E-05   -0.55678E-04  1136   0.604E-02
   1 F= -.25521897E+04 E0= -.25521897E+04  d E =-.321803E-11  mag=    -4.0000

  free  energy   TOTEN  =     -2552.18967663 eV
  energy  without entropy=    -2552.18967663  energy(sigma->0) =    -2552.18967663
```

It has 3 holes more than the nominal charges would give. It started from PET-MAD's structure, with the bonds round one or two ions bent to hold the extra charge, slightly shaken. In 20 steps F fell by 1.41 eV, E0 ended at −2552.1897 eV, and the largest force ended at 0.020 eV/Å. The cell's moment is −4.00 μB, against 0.00 without the defect. The relaxation and the second sampling of k took 111 min of wall time on 16 CPU cores.

Its atoms are Cl 1 to 8, Sc 9 to 12, Fe 13 to 15, Br 16 to 63 and Tl 64 to 95. These are the relaxed atoms nearest to the defect, and any others that moved far, with the moments that VASP found in their spheres.

| Atom | From the defect (Å) | Offset x, y, z (Å) | Moved (Å) | Moment (μB) |
|---|---|---|---|---|
| Br56 | 2.52 | 1.82 1.74 0.10 | 0.58 | 0.31 |
| Br54 | 2.70 | 1.54 −1.80 −1.29 | 0.16 | 0.01 |
| Br21 | 2.72 | −0.08 1.71 −2.11 | 0.34 | 0.30 |
| Br25 | 2.80 | −2.10 −1.57 −0.97 | 0.28 | −0.07 |
| Br19 | 3.08 | −0.19 −1.84 2.47 | 0.63 | 0.00 |
| Br26 | 3.14 | −1.66 1.68 2.07 | 0.67 | 0.07 |
| Tl83 | 3.37 | 2.81 −1.02 1.56 | 0.84 | 0.01 |
| Tl67 | 3.84 | −3.21 −1.23 1.72 | 0.43 | −0.14 |
| Tl82 | 3.95 | −0.42 −1.22 −3.73 | 0.26 | 0.01 |
| Tl77 | 4.11 | −0.26 −4.10 0.07 | 0.22 | 0.01 |
| Tl78 | 4.18 | −2.42 3.36 −0.57 | 0.31 | 0.02 |
| Tl85 | 4.25 | 3.17 0.51 −2.79 | 0.11 | 0.00 |
| Tl75 | 4.61 | 0.97 3.69 2.58 | 0.09 | 0.00 |
| Tl68 | 4.66 | −0.81 0.51 4.56 | 0.15 | 0.15 |
| Br24 | 6.44 | 0.33 −1.88 6.15 | 0.32 | 0.05 |

These pairs are much closer than any of their kind in the perfect crystal: Br–Br at 2.92 Å.

VASP's levels round the last filled one were these, in eV.

```
 spin component 1
 k-point     1 :       0.2300   -0.1050   -0.2500
  band No.  band energies     occupation
    431       0.9327      1.00000
    432       0.9397      1.00000
    433       0.9720      1.00000
    434       0.9935      1.00000
    435       1.0356      1.00000
    436       1.1343      1.00000
    437       1.3225      0.00000
    438       2.6438      0.00000
    439       2.6492      0.00000
    440       2.6682      0.00000
    441       2.6769      0.00000
    442       2.6798      0.00000
 spin component 2
 k-point     1 :       0.2300   -0.1050   -0.2500
  band No.  band energies     occupation
    435       0.9184      1.00000
    436       0.9483      1.00000
    437       0.9575      1.00000
    438       0.9936      1.00000
    439       1.0211      1.00000
    440       1.0872      1.00000
    441       1.3874      0.00000
    442       1.6325      0.00000
    443       2.7008      0.00000
    444       2.7227      0.00000
    445       2.7321      0.00000
    446       2.7487      0.00000
```

The mean potential at the atoms differs from the perfect cell's so that +0.083 eV is added to each, and the perfect cell's highest filled level, 1.111 eV, is taken away. The shares are from VASP's projections on the atoms.

| Spin | Band | Level (eV) | Filling | Atoms spanned | Largest shares |
|---|---|---|---|---|---|
| up | 436 | 0.11 | 1.00 | 18.9 | Tl68 15%, Br26 8%, Tl67 7% |
| up | 437 | 0.29 | 0.00 | 11.9 | Tl67 21%, Br25 10%, Br39 8% |
| down | 440 | 0.06 | 1.00 | 16.9 | Tl67 17%, Br25 9%, Br39 6% |
| down | 441 | 0.36 | 0.00 | 8.1 | Tl68 27%, Br26 15%, Br37 9% |
| down | 442 | 0.60 | 0.00 | 3.2 | Br56 40%, Br21 39%, Tl90 3% |

E_defect − E_perfect = −2552.1897 − (−2569.5917) = 17.402 eV.

With the second sampling of k the same atoms gave this.

```
   1 F= -.25521424E+04 E0= -.25521424E+04  d E =-.550660E-11  mag=    -3.9963
```

There the difference is −2552.1424 − (−2569.5137) = 17.371 eV. The error bar is √(0.031² + 0.006²), which is rounded to 0.03 eV.

Against the pure elements, with E_F = 0, E_f = 17.402 + (−12.375) = 5.03 ± 0.03 eV. It becomes 5.03 + (−2.89) = 2.14 eV when fixed by the rival phases. The first start shown for this charge has a formation energy lower by 0.327 eV, and that one counts.

##### Charge −1, started with one Tl oxidised by two

VASP printed this energy after each step of the relaxation, in eV, and then these last iterations.

```
   1 F= -.25493916E+04 E0= -.25493916E+04  d E =-.795993E-05  mag=    -5.0001
   1 F= -.25506093E+04 E0= -.25506093E+04  d E =-.126558E-06  mag=    -5.0000
   1 F= -.25509961E+04 E0= -.25509961E+04  d E =-.406495E-08  mag=    -4.9998
   1 F= -.25511948E+04 E0= -.25511948E+04  d E =-.218703E-20  mag=    -5.0001
   1 F= -.25513195E+04 E0= -.25513195E+04  d E =-.124399E-36  mag=    -4.9958
   1 F= -.25514537E+04 E0= -.25514537E+04  d E =-.483484E-47  mag=    -5.0002
   1 F= -.25515494E+04 E0= -.25515494E+04  d E =-.175633E-11  mag=    -5.0008
   1 F= -.25515925E+04 E0= -.25515925E+04  d E =-.257793E-55  mag=    -5.0000
   1 F= -.25516186E+04 E0= -.25516186E+04  d E =-.161375E-44  mag=    -5.0000
   1 F= -.25516361E+04 E0= -.25516361E+04  d E =-.289291E-30  mag=    -5.0000
   1 F= -.25516501E+04 E0= -.25516501E+04  d E =-.545022E-28  mag=    -5.0000
   1 F= -.25516623E+04 E0= -.25516623E+04  d E =-.305304E-31  mag=    -4.9988
   1 F= -.25516704E+04 E0= -.25516704E+04  d E =-.568855E-30  mag=    -5.0000
   1 F= -.25516735E+04 E0= -.25516735E+04  d E =-.128815E-38  mag=    -4.9999

       N       E                     dE             d eps       ncg     rms          rms(c)
...
DAV:  13    -0.255167693081E+04   -0.28091E-02   -0.42056E-02  2128   0.289E-01    0.464E-01
DAV:  14    -0.255167666014E+04    0.27067E-03   -0.31485E-03  2016   0.103E-01    0.460E-01
DAV:  15    -0.255167487445E+04    0.17857E-02   -0.20944E-03  1872   0.120E-01    0.334E-01
DAV:  16    -0.255167330416E+04    0.15703E-02   -0.11969E-02  2032   0.216E-01    0.164E-01
DAV:  17    -0.255167357306E+04   -0.26890E-03   -0.36095E-03  1856   0.965E-02    0.970E-02
DAV:  18    -0.255167351838E+04    0.54682E-04   -0.19871E-04  1008   0.458E-02
   1 F= -.25516735E+04 E0= -.25516735E+04  d E =-.128815E-38  mag=    -4.9999

  free  energy   TOTEN  =     -2551.67351838 eV
  energy  without entropy=    -2551.67351838  energy(sigma->0) =    -2551.67351838
```

It has 2 holes more than the nominal charges would give. It started from the atoms of charge −2, with that cation's neighbours drawn in. In 14 steps F fell by 2.28 eV, E0 ended at −2551.6735 eV, and the largest force ended at 0.046 eV/Å. The cell's moment is −5.00 μB, against 0.00 without the defect. The relaxation and the second sampling of k took 231 min of wall time on 16 CPU cores.

Its atoms are Cl 1 to 8, Sc 9 to 12, Fe 13 to 15, Br 16 to 63 and Tl 64 to 95. These are the relaxed atoms nearest to the defect, and any others that moved far, with the moments that VASP found in their spheres.

| Atom | From the defect (Å) | Offset x, y, z (Å) | Moved (Å) | Moment (μB) |
|---|---|---|---|---|
| Br56 | 2.73 | 2.37 1.20 0.65 | 0.35 | 0.00 |
| Br21 | 2.81 | −0.33 1.59 −2.29 | 0.24 | 0.00 |
| Br25 | 2.90 | −2.15 −1.64 −1.08 | 0.45 | 0.00 |
| Br54 | 2.93 | 1.44 −2.09 −1.47 | 0.50 | 0.00 |
| Br26 | 2.95 | −1.43 1.79 1.85 | 0.42 | 0.00 |
| Br19 | 3.00 | 0.37 −1.81 2.37 | 0.40 | 0.00 |
| Tl83 | 3.07 | 2.57 −1.43 0.86 | 1.52 | 0.00 |
| Tl67 | 3.79 | −3.19 −1.01 1.79 | 0.41 | 0.00 |
| Tl85 | 4.01 | 2.78 0.73 −2.79 | 0.43 | 0.00 |
| Tl82 | 4.15 | −0.61 −1.19 −3.93 | 0.13 | 0.00 |
| Tl78 | 4.20 | −2.35 3.41 −0.64 | 0.29 | 0.01 |
| Tl77 | 4.28 | −0.58 −4.24 0.03 | 0.26 | 0.00 |
| Tl75 | 4.52 | 0.93 3.52 2.68 | 0.16 | 0.00 |
| Tl69 | 4.74 | −3.80 0.57 −2.78 | 0.13 | 0.00 |
| Br63 | 5.47 | 3.49 −3.98 1.38 | 0.36 | 0.00 |

VASP's levels round the last filled one were these, in eV.

```
 spin component 1
 k-point     1 :       0.2300   -0.1050   -0.2500
  band No.  band energies     occupation
    431       0.9624      1.00000
    432       0.9810      1.00000
    433       1.0289      1.00000
    434       1.0696      1.00000
    435       1.0927      1.00000
    436       1.1950      1.00000
    437       2.2993      0.00000
    438       2.6191      0.00000
    439       2.6385      0.00000
    440       2.6525      0.00000
    441       2.6575      0.00000
    442       2.6672      0.00000
 spin component 2
 k-point     1 :       0.2300   -0.1050   -0.2500
  band No.  band energies     occupation
    436       0.9600      1.00000
    437       0.9902      1.00000
    438       1.0282      1.00000
    439       1.0735      1.00000
    440       1.0947      1.00000
    441       1.1894      1.00000
    442       2.2440      0.00000
    443       2.6399      0.00000
    444       2.6640      0.00000
    445       2.6839      0.00000
    446       2.7220      0.00000
    447       2.8054      0.00000
```

The mean potential at the atoms differs from the perfect cell's so that +0.072 eV is added to each, and the perfect cell's highest filled level, 1.111 eV, is taken away. The shares are from VASP's projections on the atoms.

| Spin | Band | Level (eV) | Filling | Atoms spanned | Largest shares |
|---|---|---|---|---|---|
| up | 436 | 0.16 | 1.00 | 14 | Br26 19%, Tl78 11%, Tl68 8% |
| up | 437 | 1.26 | 0.00 | 4.9 | Tl83 38%, Br56 14%, Br19 12% |
| down | 441 | 0.15 | 1.00 | 13.8 | Br26 19%, Tl78 11%, Tl68 9% |
| down | 442 | 1.21 | 0.00 | 6.1 | Tl83 32%, Fe14 12%, Br56 12% |

VASP's potentials at the atoms were these, in eV.

```
       1 -96.4044       2 -96.4139       3 -96.3981       4 -96.4300       5 -96.4088
       6 -96.4085       7 -96.3805       8 -96.4670       9 -53.9606      10 -53.9949
      11 -53.9395      12 -54.0088      13 -55.4524      14 -55.4379      15 -55.4363
      16 -67.8777      17 -67.9730      18 -67.8436      19 -68.1889      20 -67.7746
      21 -67.2391      22 -67.8839      23 -67.9661      24 -67.8368      25 -67.1421
      26 -67.1392      27 -67.7897      28 -67.9568      29 -67.9958      30 -68.0145
      31 -67.9260      32 -68.0794      33 -67.9685      34 -67.9100      35 -68.0626
      36 -67.4964      37 -67.4410      38 -67.3661      39 -67.3879      40 -67.8828
      41 -67.9236      42 -67.9008      43 -67.8850      44 -67.7671      45 -67.9180
      46 -67.9314      47 -67.9414      48 -67.8340      49 -68.3271      50 -68.0763
      51 -67.8755      52 -67.9468      53 -67.9542      54 -68.1703      55 -67.8364
      56 -68.2088      57 -67.9938      58 -67.9424      59 -68.0925      60 -67.3397
      61 -67.2616      62 -67.4822      63 -68.2745      64 -92.4300      65 -92.5778
      66 -92.4858      67 -92.2632      68 -92.2864      69 -92.4323      70 -92.5173
      71 -92.4112      72 -92.4993      73 -92.6479      74 -92.6596      75 -92.5637
      76 -92.6187      77 -92.4710      78 -92.4005      79 -92.5919      80 -92.6672
      81 -92.4960      82 -92.4030      83 -93.8691      84 -92.3008      85 -92.5359
      86 -92.5796      87 -92.3705      88 -92.7072      89 -92.5602      90 -92.4927
      91 -92.6667      92 -92.5370      93 -92.6918      94 -92.6384      95 -92.5672
```

The point-charge model gives +0.090 eV for the images. Beyond 7.11 Å the 51 far atoms' potentials differ from the model's by +0.048 V, with a scatter of 0.053 V. So E_corr = 0.090 − (−1)(0.048) = +0.138 eV.

E_defect − E_perfect = −2551.6735 − (−2569.5917) = 17.918 eV.

With the second sampling of k the same atoms gave this.

```
   1 F= -.25516110E+04 E0= -.25516110E+04  d E =-.453337E-40  mag=    -5.0000
```

There the difference is −2551.6110 − (−2569.5137) = 17.903 eV. The error bar is √(0.015² + 0.053² + 0.004²), which is rounded to 0.06 eV.

Against the pure elements, with E_F = 0, E_f = 17.918 + (0.138) + (−12.375) + (−1)(1.107) = 4.57 ± 0.06 eV. It becomes 4.57 + (−2.89) = 1.68 eV when fixed by the rival phases.

##### Charge −1, another start

VASP printed this energy after each step of the relaxation, in eV, and then these last iterations.

```
   1 F= -.25496492E+04 E0= -.25496492E+04  d E =-.120016E-09  mag=    -3.0002
   1 F= -.25503941E+04 E0= -.25503941E+04  d E =-.255039E+04  mag=    -5.0002
   2 F= -.25506185E+04 E0= -.25506185E+04  d E =-.255062E+04  mag=    -5.0000
   3 F= -.25507184E+04 E0= -.25507184E+04  d E =-.255072E+04  mag=    -5.0004
   4 F= -.25507887E+04 E0= -.25507886E+04  d E =-.255079E+04  mag=    -5.0003
   5 F= -.25508428E+04 E0= -.25508426E+04  d E =-.255084E+04  mag=    -4.9996
   6 F= -.25508886E+04 E0= -.25508883E+04  d E =-.255089E+04  mag=    -4.9996
   7 F= -.25509350E+04 E0= -.25509349E+04  d E =-.255094E+04  mag=    -4.9999
   8 F= -.25509764E+04 E0= -.25509764E+04  d E =-.255098E+04  mag=    -5.0006
   9 F= -.25510104E+04 E0= -.25510104E+04  d E =-.255101E+04  mag=    -4.9998
  10 F= -.25510239E+04 E0= -.25510239E+04  d E =-.255102E+04  mag=    -5.0000
  11 F= -.25510310E+04 E0= -.25510310E+04  d E =-.255103E+04  mag=    -5.0001
  12 F= -.25510336E+04 E0= -.25510336E+04  d E =-.255103E+04  mag=    -5.0001
  13 F= -.25510197E+04 E0= -.25510197E+04  d E =-.255102E+04  mag=    -5.0000
  14 F= -.25510361E+04 E0= -.25510361E+04  d E =-.255104E+04  mag=    -5.0000
  15 F= -.25510354E+04 E0= -.25510354E+04  d E =-.255104E+04  mag=    -5.0000
   1 F= -.25510369E+04 E0= -.25510369E+04  d E =-.413480E-17  mag=    -5.0000
   1 F= -.25493803E+04 E0= -.25493803E+04  d E =-.116860E-12  mag=    -0.9990
   1 F= -.25510255E+04 E0= -.25510255E+04  d E =-.679859E-17  mag=     6.9687

       N       E                     dE             d eps       ncg     rms          rms(c)
...
DAV:  20    -0.255100576837E+04   -0.19061E-01   -0.68233E-02  2328   0.553E-01    0.194E+00
DAV:  21    -0.255101967904E+04   -0.13911E-01   -0.21450E-02  2512   0.366E-01    0.122E+00
DAV:  22    -0.255102427394E+04   -0.45949E-02   -0.12031E-02  2240   0.275E-01    0.635E-01
DAV:  23    -0.255102517242E+04   -0.89848E-03   -0.85959E-03  2120   0.204E-01    0.388E-01
DAV:  24    -0.255102543732E+04   -0.26490E-03   -0.29085E-03  2024   0.121E-01    0.181E-01
DAV:  25    -0.255102545307E+04   -0.15758E-04   -0.10790E-03  1632   0.906E-02
   1 F= -.25510255E+04 E0= -.25510255E+04  d E =-.679859E-17  mag=     6.9687

  free  energy   TOTEN  =     -2551.02545307 eV
  energy  without entropy=    -2551.02545307  energy(sigma->0) =    -2551.02545307
```

It has 2 holes more than the nominal charges would give. It started from the perfect crystal's positions, with the bonds round one or two ions bent to hold the extra charge, slightly shaken. In 19 steps F fell by 1.38 eV, E0 ended at −2551.0255 eV, and the largest force ended at 0.077 eV/Å. The cell's moment is 7.00 μB, against 0.00 without the defect. The relaxation and the second sampling of k took 155 min of wall time on 16 CPU cores.

Its atoms are Cl 1 to 8, Sc 9 to 12, Fe 13 to 15, Br 16 to 63 and Tl 64 to 95. These are the relaxed atoms nearest to the defect, and any others that moved far, with the moments that VASP found in their spheres.

| Atom | From the defect (Å) | Offset x, y, z (Å) | Moved (Å) | Moment (μB) |
|---|---|---|---|---|
| Br54 | 2.21 | 1.08 −1.59 −1.09 | 0.42 | 0.30 |
| Br26 | 2.37 | −0.94 1.49 1.58 | 0.43 | 0.04 |
| Br25 | 2.68 | −1.88 −1.59 −1.06 | 0.37 | 0.32 |
| Br21 | 2.99 | −0.46 1.59 −2.49 | 0.43 | 0.01 |
| Br56 | 3.19 | 2.41 2.09 0.13 | 0.85 | 0.18 |
| Tl83 | 3.32 | 2.68 −0.97 1.69 | 0.91 | 0.01 |
| Br19 | 3.36 | −0.16 −2.21 2.52 | 0.87 | 0.02 |
| Tl67 | 3.79 | −3.15 −1.08 1.82 | 0.44 | 0.01 |
| Tl85 | 3.88 | 2.65 0.68 −2.74 | 0.52 | 0.01 |
| Tl78 | 4.07 | −2.31 3.30 −0.57 | 0.42 | 0.01 |
| Tl82 | 4.34 | −0.47 −1.22 −4.14 | 0.18 | 0.00 |
| Tl77 | 4.37 | −0.37 −4.35 0.22 | 0.12 | 0.00 |
| Tl75 | 4.61 | 1.03 3.63 2.65 | 0.03 | 0.00 |
| Tl68 | 4.68 | −0.91 0.40 4.58 | 0.07 | 0.00 |
| Tl88 | 5.54 | 2.87 −4.24 −2.10 | 0.46 | 0.00 |
| Tl94 | 5.92 | 4.75 3.46 −0.72 | 0.27 | 0.22 |
| Br62 | 8.02 | 6.11 −4.24 −3.01 | 0.31 | 0.01 |

On the way, 1 of the magnetic ions' moments turned over, so this energy also has that change of spin order in it.

These pairs are much closer than any of their kind in the perfect crystal: Br–Br at 2.96 Å.

VASP's levels round the last filled one were these, in eV.

```
 spin component 1
 k-point     1 :       0.2300   -0.1050   -0.2500
  band No.  band energies     occupation
    437       0.9689      1.00000
    438       1.0075      1.00000
    439       1.0309      1.00000
    440       1.0620      1.00000
    441       1.1154      1.00000
    442       1.1904      1.00000
    443       2.6256      0.00000
    444       2.6329      0.00000
    445       2.6690      0.00000
    446       2.6934      0.00000
    447       2.7288      0.00000
    448       4.2450      0.00000
 spin component 2
 k-point     1 :       0.2300   -0.1050   -0.2500
  band No.  band energies     occupation
    430       0.9557      1.00000
    431       0.9788      1.00000
    432       1.0045      1.00000
    433       1.0204      1.00000
    434       1.0693      1.00000
    435       1.1435      1.00000
    436       1.4735      0.00000
    437       1.5800      0.00000
    438       2.6207      0.00000
    439       2.6634      0.00000
    440       2.6684      0.00000
    441       2.6784      0.00000
```

The mean potential at the atoms differs from the perfect cell's so that +0.072 eV is added to each, and the perfect cell's highest filled level, 1.111 eV, is taken away. The shares are from VASP's projections on the atoms.

| Spin | Band | Level (eV) | Filling | Atoms spanned | Largest shares |
|---|---|---|---|---|---|
| up | 442 | 0.15 | 1.00 | 15.6 | Tl94 17%, Br56 11%, Br26 8% |
| up | 443 | 1.59 | 0.00 | 1.7 | Fe13 75%, Br17 7%, Br23 7% |
| down | 435 | 0.10 | 1.00 | 22.2 | Br19 13%, Tl89 8%, Tl68 8% |
| down | 436 | 0.43 | 0.00 | 7.6 | Tl94 27%, Br56 19%, Br36 8% |
| down | 437 | 0.54 | 0.00 | 4 | Br25 36%, Br54 34% |

VASP's potentials at the atoms were these, in eV.

```
       1 -96.3895       2 -96.4520       3 -96.4235       4 -96.4561       5 -96.4487
       6 -96.4356       7 -96.4341       8 -96.4293       9 -53.9810      10 -53.9765
      11 -54.0046      12 -54.0397      13 -55.4869      14 -55.4733      15 -55.4277
      16 -67.9023      17 -67.9583      18 -67.9185      19 -67.2888      20 -67.8413
      21 -67.3312      22 -67.8736      23 -67.9731      24 -67.7756      25 -68.1940
      26 -67.2248      27 -67.8309      28 -67.9626      29 -67.9690      30 -68.0019
      31 -67.9416      32 -67.9278      33 -67.9891      34 -67.9561      35 -68.0774
      36 -67.8121      37 -67.4085      38 -67.4148      39 -67.3914      40 -67.9609
      41 -67.9217      42 -67.9252      43 -67.9262      44 -67.9264      45 -68.1225
      46 -68.0308      47 -67.9428      48 -67.8755      49 -67.8941      50 -68.1641
      51 -67.7746      52 -67.9656      53 -67.9751      54 -68.1772      55 -67.8981
      56 -67.9183      57 -68.0046      58 -68.1811      59 -68.0722      60 -67.4250
      61 -67.3241      62 -67.4665      63 -67.3749      64 -92.4838      65 -92.6057
      66 -92.5099      67 -92.3214      68 -92.2627      69 -92.5262      70 -92.5080
      71 -92.4199      72 -92.7229      73 -92.7344      74 -92.6884      75 -92.4710
      76 -92.6536      77 -92.4096      78 -92.4311      79 -92.6514      80 -92.4955
      81 -92.5355      82 -92.4919      83 -92.4480      84 -92.3900      85 -92.4885
      86 -92.5457      87 -92.4540      88 -92.6248      89 -92.3752      90 -92.5121
      91 -92.7115      92 -92.6153      93 -92.5837      94 -93.0514      95 -92.6606
```

The point-charge model gives +0.090 eV for the images. Beyond 7.11 Å the 52 far atoms' potentials differ from the model's by +0.076 V, with a scatter of 0.052 V. So E_corr = 0.090 − (−1)(0.076) = +0.166 eV.

E_defect − E_perfect = −2551.0255 − (−2569.5917) = 18.566 eV.

With the second sampling of k the same atoms gave this.

```
   1 F= -.25509750E+04 E0= -.25509750E+04  d E =-.182829E-15  mag=     7.0000
```

There the difference is −2550.9750 − (−2569.5137) = 18.539 eV. The error bar is √(0.028² + 0.052² + 0.014²), which is rounded to 0.06 eV.

Against the pure elements, with E_F = 0, E_f = 18.566 + (0.166) + (−12.375) + (−1)(1.107) = 5.25 ± 0.06 eV. It becomes 5.25 + (−2.89) = 2.36 eV when fixed by the rival phases. The first start shown for this charge has a formation energy lower by 0.676 eV, and that one counts.

##### Charge −1, another start, from the atoms of charge 0

VASP printed this energy after each step of the relaxation, in eV, and then these last iterations.

```
   1 F= -.25507790E+04 E0= -.25507790E+04  d E =-.154857E-07  mag=    -3.0001
   1 F= -.25509330E+04 E0= -.25509330E+04  d E =-.255093E+04  mag=    -5.0022
   2 F= -.25509554E+04 E0= -.25509554E+04  d E =-.255096E+04  mag=    -4.9986
   3 F= -.25509654E+04 E0= -.25509654E+04  d E =-.255097E+04  mag=    -4.9994
   4 F= -.25509687E+04 E0= -.25509687E+04  d E =-.255097E+04  mag=    -5.0008
   5 F= -.25509304E+04 E0= -.25509304E+04  d E =-.255093E+04  mag=    -5.0012
   6 F= -.25509717E+04 E0= -.25509717E+04  d E =-.255097E+04  mag=    -5.0000
   7 F= -.25509749E+04 E0= -.25509749E+04  d E =-.255097E+04  mag=    -4.9998
   8 F= -.25509755E+04 E0= -.25509755E+04  d E =-.255098E+04  mag=    -4.9998
   9 F= -.25509766E+04 E0= -.25509766E+04  d E =-.255098E+04  mag=    -5.0002
  10 F= -.25509767E+04 E0= -.25509767E+04  d E =-.255098E+04  mag=    -4.9997
  11 F= -.25509774E+04 E0= -.25509774E+04  d E =-.255098E+04  mag=    -4.9998
  12 F= -.25509762E+04 E0= -.25509762E+04  d E =-.255098E+04  mag=    -5.0004
  13 F= -.25509783E+04 E0= -.25509783E+04  d E =-.255098E+04  mag=    -5.0001
  14 F= -.25509762E+04 E0= -.25509762E+04  d E =-.255098E+04  mag=    -4.9997
   1 F= -.25509789E+04 E0= -.25509789E+04  d E =-.995463E-11  mag=    -5.0000

       N       E                     dE             d eps       ncg     rms          rms(c)
...
DAV:   4    -0.255097579658E+04    0.70858E-01   -0.32702E-01  1912   0.108E+00    0.676E-01
DAV:   5    -0.255098248227E+04   -0.66857E-02   -0.12649E-01  2584   0.550E-01    0.694E-01
DAV:   6    -0.255098166482E+04    0.81745E-03   -0.64007E-03  2216   0.171E-01    0.489E-01
DAV:   7    -0.255097923417E+04    0.24307E-02   -0.57304E-03  2112   0.174E-01    0.221E-01
DAV:   8    -0.255097908169E+04    0.15248E-03   -0.50368E-03  1848   0.139E-01    0.159E-01
DAV:   9    -0.255097891589E+04    0.16580E-03   -0.85349E-04  1384   0.640E-02
   1 F= -.25509789E+04 E0= -.25509789E+04  d E =-.995463E-11  mag=    -5.0000

  free  energy   TOTEN  =     -2550.97891589 eV
  energy  without entropy=    -2550.97891589  energy(sigma->0) =    -2550.97891589
```

It has 2 holes more than the nominal charges would give. It started from an earlier relaxed structure of charge 0, whose atoms had ended in other places. In 16 steps F fell by 0.20 eV, E0 ended at −2550.9789 eV, and the largest force ended at 0.036 eV/Å. The cell's moment is −5.00 μB, against 0.00 without the defect. The relaxation and the second sampling of k took 84 min of wall time on 16 CPU cores.

Its atoms are Cl 1 to 8, Sc 9 to 12, Fe 13 to 15, Br 16 to 63 and Tl 64 to 95. These are the relaxed atoms nearest to the defect, and any others that moved far, with the moments that VASP found in their spheres.

| Atom | From the defect (Å) | Offset x, y, z (Å) | Moved (Å) | Moment (μB) |
|---|---|---|---|---|
| Br56 | 2.55 | 1.86 1.74 0.11 | 0.57 | −0.31 |
| Br21 | 2.68 | −0.08 1.69 −2.08 | 0.33 | −0.30 |
| Br54 | 2.69 | 1.55 −1.80 −1.25 | 0.16 | 0.00 |
| Br25 | 2.87 | −2.13 −1.61 −1.06 | 0.37 | 0.01 |
| Br19 | 3.11 | −0.12 −1.88 2.47 | 0.61 | 0.07 |
| Br26 | 3.12 | −1.62 1.79 1.97 | 0.61 | 0.13 |
| Tl83 | 3.42 | 2.85 −1.03 1.59 | 0.79 | −0.01 |
| Tl82 | 3.91 | −0.42 −1.25 −3.69 | 0.31 | −0.01 |
| Tl67 | 3.96 | −3.36 −1.14 1.77 | 0.27 | 0.01 |
| Tl77 | 4.02 | −0.36 −4.01 0.08 | 0.28 | 0.02 |
| Tl78 | 4.21 | −2.43 3.39 −0.58 | 0.28 | 0.04 |
| Tl85 | 4.25 | 3.16 0.52 −2.80 | 0.10 | 0.01 |
| Tl75 | 4.58 | 0.94 3.65 2.60 | 0.08 | −0.01 |
| Tl68 | 4.59 | −0.85 0.44 4.49 | 0.16 | 0.16 |

These pairs are much closer than any of their kind in the perfect crystal: Br–Br at 2.92 Å.

VASP's levels round the last filled one were these, in eV.

```
 spin component 1
 k-point     1 :       0.2300   -0.1050   -0.2500
  band No.  band energies     occupation
    431       0.9374      1.00000
    432       0.9675      1.00000
    433       1.0037      1.00000
    434       1.0232      1.00000
    435       1.0659      1.00000
    436       1.1425      1.00000
    437       1.6180      0.00000
    438       2.6176      0.00000
    439       2.6277      0.00000
    440       2.6414      0.00000
    441       2.6512      0.00000
    442       2.6559      0.00000
 spin component 2
 k-point     1 :       0.2300   -0.1050   -0.2500
  band No.  band energies     occupation
    436       0.9430      1.00000
    437       0.9622      1.00000
    438       0.9729      1.00000
    439       0.9971      1.00000
    440       1.0606      1.00000
    441       1.0867      1.00000
    442       1.3269      0.00000
    443       2.6905      0.00000
    444       2.7071      0.00000
    445       2.7333      0.00000
    446       2.7497      0.00000
    447       2.7953      0.00000
```

The mean potential at the atoms differs from the perfect cell's so that +0.068 eV is added to each, and the perfect cell's highest filled level, 1.111 eV, is taken away. The shares are from VASP's projections on the atoms.

| Spin | Band | Level (eV) | Filling | Atoms spanned | Largest shares |
|---|---|---|---|---|---|
| up | 436 | 0.10 | 1.00 | 23.8 | Tl68 12%, Br26 8%, Br19 7% |
| up | 437 | 0.57 | 0.00 | 3.2 | Br56 41%, Br21 39%, Tl83 3% |
| down | 441 | 0.04 | 1.00 | 21.1 | Tl67 10%, Br25 10%, Br54 8% |
| down | 442 | 0.28 | 0.00 | 10 | Tl68 23%, Br26 16%, Br19 9% |

VASP's potentials at the atoms were these, in eV.

```
       1 -96.4675       2 -96.4020       3 -96.4376       4 -96.3980       5 -96.3886
       6 -96.4117       7 -96.3715       8 -96.4024       9 -53.9463      10 -53.9663
      11 -54.0302      12 -54.0028      13 -55.4688      14 -55.4009      15 -55.4566
      16 -67.8567      17 -67.9452      18 -67.8965      19 -67.5773      20 -67.8001
      21 -68.1773      22 -67.8837      23 -67.9341      24 -68.0205      25 -67.3114
      26 -67.7419      27 -67.8332      28 -67.9659      29 -67.9999      30 -67.9645
      31 -67.9466      32 -67.9798      33 -67.9761      34 -67.9882      35 -68.0887
      36 -67.4755      37 -67.5896      38 -67.4649      39 -67.3832      40 -67.8849
      41 -67.9170      42 -67.9339      43 -67.8606      44 -68.0271      45 -67.9093
      46 -67.9118      47 -67.9366      48 -67.8162      49 -67.9596      50 -68.0481
      51 -67.8143      52 -67.9702      53 -67.9586      54 -67.3414      55 -67.9093
      56 -68.2389      57 -67.9989      58 -67.9541      59 -68.0496      60 -67.4985
      61 -67.3925      62 -67.4200      63 -67.3687      64 -92.4292      65 -92.5587
      66 -92.5253      67 -92.2471      68 -92.8392      69 -92.5453      70 -92.5022
      71 -92.4962      72 -92.5534      73 -92.6790      74 -92.7009      75 -92.6807
      76 -92.6480      77 -92.4118      78 -92.7331      79 -92.6254      80 -92.4436
      81 -92.5256      82 -92.4084      83 -92.3682      84 -92.3670      85 -92.5240
      86 -92.5759      87 -92.3949      88 -92.4948      89 -92.5759      90 -92.6932
      91 -92.7212      92 -92.5932      93 -92.6163      94 -92.5410      95 -92.6157
```

The point-charge model gives +0.090 eV for the images. Beyond 7.11 Å the 52 far atoms' potentials differ from the model's by +0.053 V, with a scatter of 0.033 V. So E_corr = 0.090 − (−1)(0.053) = +0.143 eV.

E_defect − E_perfect = −2550.9789 − (−2569.5917) = 18.613 eV.

With the second sampling of k the same atoms gave this.

```
   1 F= -.25509225E+04 E0= -.25509225E+04  d E =-.570156E-11  mag=    -5.0000
```

There the difference is −2550.9225 − (−2569.5137) = 18.591 eV. The error bar is √(0.022² + 0.033² + 0.006²), which is rounded to 0.04 eV.

Against the pure elements, with E_F = 0, E_f = 18.613 + (0.143) + (−12.375) + (−1)(1.107) = 5.27 ± 0.04 eV. It becomes 5.27 + (−2.89) = 2.38 eV when fixed by the rival phases. The first start shown for this charge has a formation energy lower by 0.700 eV, and that one counts.

##### Charge −2

VASP printed this energy after each step of the relaxation, in eV, and then these last iterations.

```
   1 F= -.25480508E+04 E0= -.25480506E+04  d E =-.435091E-03  mag=    -3.9987
   1 F= -.25492874E+04 E0= -.25492874E+04  d E =-.254929E+04  mag=    -4.0000
   2 F= -.25495728E+04 E0= -.25495728E+04  d E =-.254957E+04  mag=    -4.0000
   3 F= -.25496466E+04 E0= -.25496466E+04  d E =-.254965E+04  mag=    -3.9999
   4 F= -.25496962E+04 E0= -.25496962E+04  d E =-.254970E+04  mag=    -4.0001
   5 F= -.25497265E+04 E0= -.25497265E+04  d E =-.254973E+04  mag=    -4.0000
   6 F= -.25497350E+04 E0= -.25497350E+04  d E =-.254974E+04  mag=    -3.9999
   7 F= -.25497370E+04 E0= -.25497370E+04  d E =-.254974E+04  mag=    -3.9999
   8 F= -.25497486E+04 E0= -.25497486E+04  d E =-.254975E+04  mag=    -4.0000
   9 F= -.25497479E+04 E0= -.25497479E+04  d E =-.254975E+04  mag=    -4.0000
  10 F= -.25497552E+04 E0= -.25497552E+04  d E =-.254976E+04  mag=    -4.0000
  11 F= -.25497555E+04 E0= -.25497555E+04  d E =-.254976E+04  mag=    -4.0000
  12 F= -.25497605E+04 E0= -.25497605E+04  d E =-.254976E+04  mag=    -4.0000
  13 F= -.25497609E+04 E0= -.25497609E+04  d E =-.254976E+04  mag=    -4.0000
  14 F= -.25497622E+04 E0= -.25497622E+04  d E =-.254976E+04  mag=    -4.0000
  15 F= -.25497474E+04 E0= -.25497474E+04  d E =-.254975E+04  mag=    -4.0000
  16 F= -.25497629E+04 E0= -.25497629E+04  d E =-.254976E+04  mag=    -4.0000
   1 F= -.25497635E+04 E0= -.25497635E+04  d E =-.130102E-11  mag=    -4.0000
   1 F= -.25497039E+04 E0= -.25497039E+04  d E =-.962388E-11  mag=    -4.0003
   1 F= -.25497646E+04 E0= -.25497646E+04  d E =-.482097E-10  mag=    -6.0012

       N       E                     dE             d eps       ncg     rms          rms(c)
...
DAV:  10    -0.254977967689E+04    0.11641E-01   -0.52220E-02  2400   0.523E-01    0.120E+00
DAV:  11    -0.254976940755E+04    0.10269E-01   -0.49062E-02  2104   0.361E-01    0.763E-01
DAV:  12    -0.254976400421E+04    0.54033E-02   -0.38581E-02  2528   0.479E-01    0.340E-01
DAV:  13    -0.254976492645E+04   -0.92223E-03   -0.14518E-02  2048   0.215E-01    0.236E-01
DAV:  14    -0.254976471194E+04    0.21451E-03   -0.50911E-03  2136   0.156E-01    0.176E-01
DAV:  15    -0.254976464558E+04    0.66355E-04   -0.17987E-03  1704   0.125E-01
   1 F= -.25497646E+04 E0= -.25497646E+04  d E =-.482097E-10  mag=    -6.0012

  free  energy   TOTEN  =     -2549.76464558 eV
  energy  without entropy=    -2549.76464558  energy(sigma->0) =    -2549.76464558
```

It has 1 hole more than the nominal charges would give. It started from the perfect crystal's positions, with the bonds round one or two ions bent to hold the extra charge, slightly shaken. In 20 steps F fell by 1.71 eV, E0 ended at −2549.7647 eV, and the largest force ended at 0.036 eV/Å. The cell's moment is −6.00 μB, against 0.00 without the defect. The relaxation and the second sampling of k took 138 min of wall time on 16 CPU cores.

Its atoms are Cl 1 to 8, Sc 9 to 12, Fe 13 to 15, Br 16 to 63 and Tl 64 to 95. These are the relaxed atoms nearest to the defect, and any others that moved far, with the moments that VASP found in their spheres.

| Atom | From the defect (Å) | Offset x, y, z (Å) | Moved (Å) | Moment (μB) |
|---|---|---|---|---|
| Br54 | 2.35 | 1.18 −1.69 −1.12 | 0.33 | −0.23 |
| Br25 | 2.70 | −1.92 −1.59 −1.03 | 0.33 | −0.26 |
| Br56 | 2.86 | 2.17 1.85 0.29 | 0.50 | −0.01 |
| Br26 | 2.91 | −1.45 1.72 1.85 | 0.41 | −0.01 |
| Br21 | 2.98 | −0.53 1.58 −2.47 | 0.44 | −0.02 |
| Br19 | 3.21 | −0.11 −2.05 2.46 | 0.72 | −0.03 |
| Tl83 | 3.37 | 2.78 −0.95 1.64 | 0.85 | −0.01 |
| Tl85 | 3.78 | 2.64 0.74 −2.60 | 0.59 | −0.01 |
| Tl67 | 3.78 | −3.15 −1.06 1.81 | 0.43 | −0.03 |
| Tl78 | 4.17 | −2.39 3.36 −0.61 | 0.30 | 0.00 |
| Tl82 | 4.27 | −0.44 −1.23 −4.07 | 0.11 | 0.00 |
| Tl77 | 4.33 | −0.35 −4.31 0.22 | 0.10 | 0.00 |
| Tl75 | 4.50 | 0.96 3.54 2.60 | 0.12 | 0.00 |
| Tl69 | 4.75 | −3.78 0.59 −2.82 | 0.15 | −0.01 |
| Tl88 | 5.59 | 2.96 −4.26 −2.07 | 0.38 | −0.01 |

VASP's levels round the last filled one were these, in eV.

```
 spin component 1
 k-point     1 :       0.2300   -0.1050   -0.2500
  band No.  band energies     occupation
    431       0.9848      1.00000
    432       1.0095      1.00000
    433       1.0289      1.00000
    434       1.0694      1.00000
    435       1.1397      1.00000
    436       1.1996      1.00000
    437       1.3752      0.00000
    438       2.5900      0.00000
    439       2.6051      0.00000
    440       2.6152      0.00000
    441       2.6238      0.00000
    442       2.6348      0.00000
 spin component 2
 k-point     1 :       0.2300   -0.1050   -0.2500
  band No.  band energies     occupation
    437       0.9772      1.00000
    438       1.0086      1.00000
    439       1.0460      1.00000
    440       1.0692      1.00000
    441       1.1367      1.00000
    442       1.1912      1.00000
    443       2.6897      0.00000
    444       2.7032      0.00000
    445       2.7268      0.00000
    446       2.7394      0.00000
    447       2.7693      0.00000
    448       4.2415      0.00000
```

The mean potential at the atoms differs from the perfect cell's so that +0.056 eV is added to each, and the perfect cell's highest filled level, 1.111 eV, is taken away. The shares are from VASP's projections on the atoms.

| Spin | Band | Level (eV) | Filling | Atoms spanned | Largest shares |
|---|---|---|---|---|---|
| up | 436 | 0.15 | 1.00 | 22.6 | Br26 12%, Tl78 8%, Tl68 7% |
| up | 437 | 0.32 | 0.00 | 5 | Br25 32%, Br54 29%, Tl67 5% |
| down | 442 | 0.14 | 1.00 | 20.7 | Br26 13%, Tl68 8%, Tl78 7% |
| down | 443 | 1.64 | 0.00 | 1.2 | Fe14 90% |

VASP's potentials at the atoms were these, in eV.

```
       1 -96.4175       2 -96.4324       3 -96.4537       4 -96.4662       5 -96.4540
       6 -96.4534       7 -96.4066       8 -96.4320       9 -53.9805      10 -53.9911
      11 -54.0422      12 -53.9981      13 -55.4906      14 -55.4062      15 -55.4624
      16 -67.9222      17 -67.9946      18 -67.9261      19 -67.3607      20 -67.8321
      21 -67.3485      22 -67.9004      23 -67.9772      24 -67.8209      25 -68.0595
      26 -67.1592      27 -67.8496      28 -67.9968      29 -67.9933      30 -67.9637
      31 -67.9760      32 -67.9457      33 -68.0297      34 -67.9651      35 -68.1093
      36 -67.4949      37 -67.3923      38 -67.4531      39 -67.4322      40 -67.9221
      41 -67.9561      42 -67.9695      43 -67.8641      44 -67.9593      45 -67.8954
      46 -67.9301      47 -67.9671      48 -67.8907      49 -67.9194      50 -68.0386
      51 -67.8128      52 -68.0004      53 -68.0069      54 -68.0171      55 -67.9311
      56 -67.2199      57 -68.0262      58 -67.9571      59 -68.1008      60 -67.4502
      61 -67.3249      62 -67.4879      63 -67.3745      64 -92.4930      65 -92.6302
      66 -92.5379      67 -92.3500      68 -92.2838      69 -92.5581      70 -92.5649
      71 -92.4727      72 -92.7285      73 -92.7551      74 -92.6623      75 -92.4235
      76 -92.7102      77 -92.4814      78 -92.4607      79 -92.5995      80 -92.4864
      81 -92.5800      82 -92.4996      83 -92.3287      84 -92.4071      85 -92.4434
      86 -92.6179      87 -92.4290      88 -92.6378      89 -92.5017      90 -92.5368
      91 -92.7217      92 -92.6641      93 -92.5931      94 -92.3795      95 -92.6602
```

The point-charge model gives +0.360 eV for the images. Beyond 7.11 Å the 52 far atoms' potentials differ from the model's by +0.048 V, with a scatter of 0.037 V. So E_corr = 0.360 − (−2)(0.048) = +0.457 eV.

E_defect − E_perfect = −2549.7647 − (−2569.5917) = 19.827 eV.

With the second sampling of k the same atoms gave this.

```
   1 F= -.25497042E+04 E0= -.25497042E+04  d E =-.431061E-08  mag=    -6.0001
```

There the difference is −2549.7042 − (−2569.5137) = 19.809 eV. The error bar is √(0.018² + 0.074² + 0.002²), which is rounded to 0.08 eV.

Against the pure elements, with E_F = 0, E_f = 19.827 + (0.457) + (−12.375) + (−2)(1.107) = 5.70 ± 0.08 eV. It becomes 5.70 + (−2.89) = 2.80 eV when fixed by the rival phases.

##### Charge −3

VASP printed this energy after each step of the relaxation, in eV, and then these last iterations.

```
   1 F= -.25462570E+04 E0= -.25462570E+04  d E =-.113177E-11  mag=    -5.0000
   1 F= -.25479117E+04 E0= -.25479117E+04  d E =-.254791E+04  mag=    -4.9995
   2 F= -.25484038E+04 E0= -.25484038E+04  d E =-.254840E+04  mag=    -5.0018
   3 F= -.25485030E+04 E0= -.25485030E+04  d E =-.254850E+04  mag=    -5.0003
   4 F= -.25485411E+04 E0= -.25485411E+04  d E =-.254854E+04  mag=    -4.9995
   5 F= -.25485614E+04 E0= -.25485614E+04  d E =-.254856E+04  mag=    -5.0010
   6 F= -.25485590E+04 E0= -.25485590E+04  d E =-.254856E+04  mag=    -4.9997
   7 F= -.25485758E+04 E0= -.25485758E+04  d E =-.254858E+04  mag=    -4.9992
   8 F= -.25485733E+04 E0= -.25485733E+04  d E =-.254857E+04  mag=    -5.0011
   9 F= -.25485785E+04 E0= -.25485785E+04  d E =-.254858E+04  mag=    -4.9999
  10 F= -.25485827E+04 E0= -.25485827E+04  d E =-.254858E+04  mag=    -5.0001
  11 F= -.25485830E+04 E0= -.25485830E+04  d E =-.254858E+04  mag=    -5.0007
  12 F= -.25485808E+04 E0= -.25485808E+04  d E =-.254858E+04  mag=    -5.0001
  13 F= -.25485836E+04 E0= -.25485836E+04  d E =-.254858E+04  mag=    -5.0011
  14 F= -.25485751E+04 E0= -.25485751E+04  d E =-.254858E+04  mag=    -4.9996
  15 F= -.25485853E+04 E0= -.25485853E+04  d E =-.254859E+04  mag=    -4.9999
  16 F= -.25485831E+04 E0= -.25485831E+04  d E =-.254858E+04  mag=    -4.9997
  17 F= -.25485864E+04 E0= -.25485864E+04  d E =-.254859E+04  mag=    -5.0003
   1 F= -.25485857E+04 E0= -.25485857E+04  d E =-.191819E-21  mag=    -5.0000

       N       E                     dE             d eps       ncg     rms          rms(c)
...
DAV:   8    -0.254858733396E+04   -0.20872E-02   -0.35410E-02  2576   0.335E-01    0.275E-01
DAV:   9    -0.254858695086E+04    0.38310E-03   -0.27549E-03  2160   0.100E-01    0.224E-01
DAV:  10    -0.254858614533E+04    0.80553E-03   -0.92323E-04  1408   0.813E-02    0.172E-01
DAV:  11    -0.254858565849E+04    0.48684E-03   -0.59688E-03  2272   0.164E-01    0.119E-01
DAV:  12    -0.254858576944E+04   -0.11096E-03   -0.24759E-03  1728   0.790E-02    0.109E-01
DAV:  13    -0.254858574265E+04    0.26788E-04   -0.13616E-04  1008   0.343E-02
   1 F= -.25485857E+04 E0= -.25485857E+04  d E =-.191819E-21  mag=    -5.0000

  free  energy   TOTEN  =     -2548.58574265 eV
  energy  without entropy=    -2548.58574265  energy(sigma->0) =    -2548.58574265
```

At this charge every ion could keep its nominal one. It started from the perfect crystal's positions, slightly shaken. In 19 steps F fell by 2.33 eV, E0 ended at −2548.5857 eV, and the largest force ended at 0.030 eV/Å. The cell's moment is −5.00 μB, against 0.00 without the defect. The relaxation and the second sampling of k took 97 min of wall time on 16 CPU cores.

Its atoms are Cl 1 to 8, Sc 9 to 12, Fe 13 to 15, Br 16 to 63 and Tl 64 to 95. These are the relaxed atoms nearest to the defect, and any others that moved far, with the moments that VASP found in their spheres.

| Atom | From the defect (Å) | Offset x, y, z (Å) | Moved (Å) | Moment (μB) |
|---|---|---|---|---|
| Br54 | 2.69 | 1.54 −1.89 −1.15 | 0.27 | 0.01 |
| Br56 | 2.84 | 2.19 1.78 0.33 | 0.43 | 0.00 |
| Br21 | 2.91 | −0.52 1.61 −2.37 | 0.34 | 0.00 |
| Br25 | 2.92 | −2.13 −1.67 −1.10 | 0.45 | 0.00 |
| Br26 | 2.98 | −1.50 1.79 1.85 | 0.46 | 0.00 |
| Br19 | 3.17 | −0.08 −2.00 2.45 | 0.67 | 0.00 |
| Tl83 | 3.50 | 2.91 −1.00 1.67 | 0.71 | 0.00 |
| Tl85 | 3.80 | 2.71 0.67 −2.57 | 0.52 | 0.00 |
| Tl67 | 3.81 | −3.20 −1.08 1.78 | 0.39 | 0.00 |
| Tl82 | 3.98 | −0.39 −1.28 −3.74 | 0.26 | 0.00 |
| Tl77 | 4.09 | −0.39 −4.07 0.09 | 0.20 | 0.00 |
| Tl78 | 4.21 | −2.43 3.38 −0.62 | 0.27 | 0.00 |
| Tl75 | 4.46 | 0.94 3.52 2.56 | 0.15 | 0.00 |
| Tl68 | 4.71 | −0.90 0.39 4.61 | 0.05 | 0.00 |

VASP's levels round the last filled one were these, in eV.

```
 spin component 1
 k-point     1 :       0.2300   -0.1050   -0.2500
  band No.  band energies     occupation
    432       1.0411      1.00000
    433       1.0624      1.00000
    434       1.0777      1.00000
    435       1.1001      1.00000
    436       1.1471      1.00000
    437       1.2433      1.00000
    438       2.5583      0.00000
    439       2.5698      0.00000
    440       2.5814      0.00000
    441       2.5934      0.00000
    442       2.6040      0.00000
    443       2.6282      0.00000
 spin component 2
 k-point     1 :       0.2300   -0.1050   -0.2500
  band No.  band energies     occupation
    437       1.0302      1.00000
    438       1.0533      1.00000
    439       1.0845      1.00000
    440       1.1001      1.00000
    441       1.1499      1.00000
    442       1.2445      1.00000
    443       2.6983      0.00000
    444       2.7067      0.00000
    445       2.7483      0.00000
    446       2.7622      0.00000
    447       2.8218      0.00000
    448       4.2267      0.00000
```

The mean potential at the atoms differs from the perfect cell's so that +0.045 eV is added to each, and the perfect cell's highest filled level, 1.111 eV, is taken away. The shares are from VASP's projections on the atoms.

| Spin | Band | Level (eV) | Filling | Atoms spanned | Largest shares |
|---|---|---|---|---|---|
| up | 437 | 0.18 | 1.00 | 25.1 | Br26 9%, Tl68 7%, Br19 7% |
| up | 438 | 1.49 | 0.00 | 2.8 | Fe13 53%, Fe15 27%, Br17 5% |
| down | 442 | 0.18 | 1.00 | 25.2 | Br26 9%, Tl68 7%, Br19 7% |
| down | 443 | 1.63 | 0.00 | 1.2 | Fe14 92% |

VASP's potentials at the atoms were these, in eV.

```
       1 -96.4223       2 -96.4808       3 -96.4652       4 -96.4640       5 -96.4064
       6 -96.4559       7 -96.3724       8 -96.4903       9 -53.9749      10 -54.0000
      11 -54.0230      12 -54.0351      13 -55.5203      14 -55.3770      15 -55.4864
      16 -67.9083      17 -68.0267      18 -67.9102      19 -67.2546      20 -67.8455
      21 -67.2864      22 -67.9291      23 -68.0186      24 -67.8204      25 -67.2680
      26 -67.1254      27 -67.8982      28 -68.0253      29 -68.0215      30 -67.9528
      31 -67.9652      32 -67.9662      33 -68.0703      34 -67.9806      35 -68.1531
      36 -67.4702      37 -67.3823      38 -67.4292      39 -67.4222      40 -67.9740
      41 -67.9815      42 -67.9396      43 -67.8815      44 -67.9373      45 -67.9046
      46 -67.9644      47 -68.0005      48 -67.8754      49 -67.9190      50 -68.0560
      51 -67.8512      52 -68.0364      53 -68.0542      54 -67.2897      55 -67.9454
      56 -67.1948      57 -68.0601      58 -68.0138      59 -68.1184      60 -67.4217
      61 -67.3747      62 -67.4864      63 -67.3778      64 -92.5409      65 -92.6840
      66 -92.5350      67 -92.2253      68 -92.2938      69 -92.4696      70 -92.6145
      71 -92.5278      72 -92.5886      73 -92.7728      74 -92.7094      75 -92.4422
      76 -92.7188      77 -92.3163      78 -92.4595      79 -92.6529      80 -92.5280
      81 -92.6035      82 -92.3476      83 -92.2132      84 -92.4437      85 -92.4032
      86 -92.6834      87 -92.5062      88 -92.5559      89 -92.5316      90 -92.5545
      91 -92.7811      92 -92.6480      93 -92.6576      94 -92.4346      95 -92.6833
```

The point-charge model gives +0.810 eV for the images. Beyond 7.11 Å the 52 far atoms' potentials differ from the model's by +0.046 V, with a scatter of 0.039 V. So E_corr = 0.810 − (−3)(0.046) = +0.948 eV.

E_defect − E_perfect = −2548.5857 − (−2569.5917) = 21.006 eV.

With the second sampling of k the same atoms gave this.

```
   1 F= -.25485236E+04 E0= -.25485236E+04  d E =-.234521E-11  mag=    -5.0000
```

There the difference is −2548.5236 − (−2569.5137) = 20.990 eV. The error bar is √(0.016² + 0.118² + 0.002²), which is rounded to 0.12 eV.

Against the pure elements, with E_F = 0, E_f = 21.006 + (0.948) + (−12.375) + (−3)(1.107) = 6.26 ± 0.12 eV. It becomes 6.26 + (−2.89) = 3.37 eV when fixed by the rival phases.

##### Its transition levels

Its lowest states cross where E_F = (6.26 − (4.57))/2 = 0.84 eV, from −1 to −3.

#### The Fe interstitial, from void 9

##### Charge +2

VASP printed this energy after each step of the relaxation, in eV, and then these last iterations.

```
   1 F= -.25871530E+04 E0= -.25871530E+04  d E =-.746375E-13  mag=     3.9996
   1 F= -.25874745E+04 E0= -.25874745E+04  d E =-.258747E+04  mag=     4.0271
   2 F= -.25875496E+04 E0= -.25875496E+04  d E =-.258755E+04  mag=     4.0018
   3 F= -.25875963E+04 E0= -.25875963E+04  d E =-.258760E+04  mag=     3.9991
   4 F= -.25876140E+04 E0= -.25876140E+04  d E =-.258761E+04  mag=     3.9985
   5 F= -.25876206E+04 E0= -.25876206E+04  d E =-.258762E+04  mag=     3.9979
   6 F= -.25876029E+04 E0= -.25876029E+04  d E =-.258760E+04  mag=     3.9995
   7 F= -.25876252E+04 E0= -.25876252E+04  d E =-.258763E+04  mag=     3.9988
   8 F= -.25876279E+04 E0= -.25876279E+04  d E =-.258763E+04  mag=     4.0007
   1 F= -.25876303E+04 E0= -.25876303E+04  d E =-.243466E-63  mag=     4.0000
   1 F= -.25875435E+04 E0= -.25875435E+04  d E =-.544897E-16  mag=     3.9981
   1 F= -.25876322E+04 E0= -.25876322E+04  d E =-.584819E-14  mag=     3.9983

       N       E                     dE             d eps       ncg     rms          rms(c)
...
DAV:  16    -0.258763028147E+04   -0.37707E-02   -0.22213E-02  2288   0.385E-01    0.576E-01
DAV:  17    -0.258763057443E+04   -0.29295E-03   -0.71683E-03  2168   0.262E-01    0.361E-01
DAV:  18    -0.258763154517E+04   -0.97075E-03   -0.38350E-03  2080   0.196E-01    0.252E-01
DAV:  19    -0.258763192060E+04   -0.37542E-03   -0.54554E-03  2184   0.187E-01    0.162E-01
DAV:  20    -0.258763215791E+04   -0.23731E-03   -0.17345E-03  1640   0.886E-02    0.116E-01
DAV:  21    -0.258763216488E+04   -0.69657E-05   -0.30264E-04  1024   0.597E-02
   1 F= -.25876322E+04 E0= -.25876322E+04  d E =-.584819E-14  mag=     3.9983

  free  energy   TOTEN  =     -2587.63216488 eV
  energy  without entropy=    -2587.63216488  energy(sigma->0) =    -2587.63216488
```

It has 1 electron more than the nominal charges would give. It started from PET-MAD's structure, with the bonds round one or two ions bent to hold the extra charge, slightly shaken. In 12 steps F fell by 0.48 eV, E0 ended at −2587.6322 eV, and the largest force ended at 0.030 eV/Å. The cell's moment is 4.00 μB, against 0.00 without the defect. The relaxation and the second sampling of k took 116 min of wall time on 16 CPU cores.

Its atoms are Cl 1 to 8, Sc 9 to 12, Fe 13 to 17, Br 18 to 65 and Tl 66 to 97. These are the relaxed atoms nearest to the defect, and any others that moved far, with the moments that VASP found in their spheres.

| Atom | From the defect (Å) | Offset x, y, z (Å) | Moved (Å) | Moment (μB) |
|---|---|---|---|---|
| Fe17 (the defect's) | 0.00 | 0.00 0.00 0.00 |  | 3.68 |
| Br38 | 2.47 | 1.50 0.03 −1.96 | 0.97 | 0.05 |
| Br23 | 2.59 | −1.60 −1.89 −0.75 | 0.25 | 0.09 |
| Br53 | 2.60 | 0.92 1.87 1.56 | 0.34 | 0.03 |
| Br58 | 2.63 | 0.94 −1.85 1.61 | 0.41 | 0.09 |
| Br24 | 2.66 | −1.68 1.89 −0.83 | 0.23 | 0.02 |
| Tl96 | 3.82 | 3.78 −0.04 0.55 | 0.38 | 0.01 |
| Fe13 | 3.98 | −1.16 −3.56 1.37 | 0.10 | 4.04 |
| Sc10 | 4.04 | −1.25 3.62 1.28 | 0.13 | 0.00 |
| Tl80 | 4.13 | −4.08 −0.03 0.64 | 0.39 | 0.01 |
| Tl92 | 4.14 | −1.84 −0.12 −3.71 | 0.29 | 0.00 |
| Tl87 | 4.20 | 2.40 −3.07 −1.56 | 0.34 | 0.00 |
| Br28 | 4.20 | −2.44 −1.96 2.81 | 0.09 | 0.11 |
| Tl77 | 4.23 | −0.12 0.03 4.22 | 0.29 | 0.00 |
| Tl76 | 6.77 | 5.83 −0.11 −3.44 | 0.37 | 0.00 |

VASP's levels round the last filled one were these, in eV.

```
 spin component 1
 k-point     1 :       0.2300   -0.1050   -0.2500
  band No.  band energies     occupation
    442       1.0052      1.00000
    443       1.0242      1.00000
    444       1.0774      1.00000
    445       1.1113      1.00000
    446       1.1498      1.00000
    447       1.1805      1.00000
    448       2.8019      0.00000
    449       2.8095      0.00000
    450       2.8288      0.00000
    451       2.8447      0.00000
    452       2.8507      0.00000
    453       2.8574      0.00000
 spin component 2
 k-point     1 :       0.2300   -0.1050   -0.2500
  band No.  band energies     occupation
    438       1.0089      1.00000
    439       1.0328      1.00000
    440       1.0639      1.00000
    441       1.1186      1.00000
    442       1.1516      1.00000
    443       1.1671      1.00000
    444       2.5738      0.00000
    445       2.6307      0.00000
    446       2.6870      0.00000
    447       2.6957      0.00000
    448       2.7568      0.00000
    449       2.8162      0.00000
```

The mean potential at the atoms differs from the perfect cell's so that −0.044 eV is added to each, and the perfect cell's highest filled level, 1.111 eV, is taken away. The shares are from VASP's projections on the atoms.

| Spin | Band | Level (eV) | Filling | Atoms spanned | Largest shares |
|---|---|---|---|---|---|
| up | 447 | 0.03 | 1.00 | 38.3 | Tl89 7%, Br63 7%, Tl86 4% |
| up | 448 | 1.65 | 0.00 | 3.3 | Fe16 43%, Fe14 34%, Br43 4% |
| down | 443 | 0.01 | 1.00 | 34.5 | Br63 8%, Tl89 7%, Tl86 5% |
| down | 444 | 1.42 | 0.00 | 1.6 | Fe13 77%, Br27 6%, Br21 6% |
| down | 445 | 1.48 | 0.00 | 1.3 | Fe13 87%, Br21 3% |

VASP's potentials at the atoms were these, in eV.

```
       1 -96.2562       2 -96.2215       3 -96.2818       4 -96.4160       5 -96.2381
       6 -96.3801       7 -96.2147       8 -96.2771       9 -53.8212      10 -54.0006
      11 -53.8363      12 -53.8193      13 -55.4436      14 -55.2846      15 -55.2944
      16 -55.2837      17 -53.2170      18 -67.8303      19 -67.7578      20 -67.7145
      21 -67.9821      22 -67.6838      23 -68.2741      24 -68.2305      25 -67.7491
      26 -67.6373      27 -67.9948      28 -67.9475      29 -67.6953      30 -67.7991
      31 -67.7650      32 -67.7614      33 -67.7644      34 -67.8369      35 -67.8041
      36 -67.7926      37 -67.8747      38 -68.0310      39 -67.3294      40 -67.3096
      41 -67.2051      42 -67.6829      43 -67.7465      44 -67.6956      45 -67.7819
      46 -67.6920      47 -67.8491      48 -67.8075      49 -67.7526      50 -67.6386
      51 -67.8416      52 -67.9137      53 -68.2848      54 -67.7529      55 -67.7666
      56 -67.9258      57 -67.7844      58 -68.2395      59 -67.7855      60 -67.7926
      61 -67.8998      62 -67.3406      63 -67.3010      64 -67.2330      65 -67.2608
      66 -92.2143      67 -92.3392      68 -92.3360      69 -92.1893      70 -92.2219
      71 -92.3598      72 -92.3614      73 -92.1693      74 -92.4742      75 -92.4849
      76 -92.6215      77 -92.5556      78 -92.3787      79 -92.4661      80 -92.5003
      81 -92.5086      82 -92.3380      83 -92.4089      84 -92.3698      85 -92.2910
      86 -92.1738      87 -92.4280      88 -92.3700      89 -92.1242      90 -92.4285
      91 -92.4484      92 -92.5353      93 -92.4955      94 -92.4205      95 -92.2533
      96 -92.5062      97 -92.4368
```

The point-charge model gives +0.360 eV for the images. Beyond 7.11 Å the 44 far atoms' potentials differ from the model's by −0.042 V, with a scatter of 0.035 V. So E_corr = 0.360 − (+2)(−0.042) = +0.445 eV.

E_defect − E_perfect = −2587.6322 − (−2569.5917) = −18.040 eV.

With the second sampling of k the same atoms gave this.

```
   1 F= -.25875448E+04 E0= -.25875448E+04  d E =-.788642E-14  mag=     4.0000
```

There the difference is −2587.5448 − (−2569.5137) = −18.031 eV. The error bar is √(0.009² + 0.071² + 0.002²), which is rounded to 0.07 eV.

Against the pure elements, with E_F = 0, E_f = −18.040 + (0.445) − (−12.375) + (+2)(1.107) = −3.01 ± 0.07 eV. It becomes −3.01 − (−2.89) = −0.12 eV when fixed by the rival phases.

##### Charge +1

VASP printed this energy after each step of the relaxation, in eV, and then these last iterations.

```
   1 F= -.25852166E+04 E0= -.25852166E+04  d E =-.247163E-37  mag=     3.0039
   1 F= -.25856609E+04 E0= -.25856609E+04  d E =-.258566E+04  mag=     3.0682
   2 F= -.25857636E+04 E0= -.25857636E+04  d E =-.258576E+04  mag=     2.9961
   3 F= -.25858136E+04 E0= -.25858136E+04  d E =-.258581E+04  mag=     3.0010
   4 F= -.25858354E+04 E0= -.25858354E+04  d E =-.258584E+04  mag=     2.9990
   5 F= -.25858440E+04 E0= -.25858440E+04  d E =-.258584E+04  mag=     3.0001
   6 F= -.25858482E+04 E0= -.25858482E+04  d E =-.258585E+04  mag=     3.0012
   7 F= -.25858462E+04 E0= -.25858462E+04  d E =-.258585E+04  mag=     3.0019
   8 F= -.25858531E+04 E0= -.25858531E+04  d E =-.258585E+04  mag=     2.9997
   9 F= -.25858482E+04 E0= -.25858482E+04  d E =-.258585E+04  mag=     3.0009
  10 F= -.25858536E+04 E0= -.25858536E+04  d E =-.258585E+04  mag=     3.0000
   1 F= -.25858551E+04 E0= -.25858551E+04  d E =-.783258E-12  mag=     3.0000

       N       E                     dE             d eps       ncg     rms          rms(c)
...
DAV:   7    -0.258585532858E+04    0.16526E-01   -0.58411E-02  1896   0.485E-01    0.526E-01
DAV:   8    -0.258585582468E+04   -0.49610E-03   -0.26981E-02  2584   0.299E-01    0.208E-01
DAV:   9    -0.258585569881E+04    0.12587E-03   -0.34138E-03  1936   0.960E-02    0.198E-01
DAV:  10    -0.258585533028E+04    0.36853E-03   -0.44782E-04  1088   0.546E-02    0.150E-01
DAV:  11    -0.258585498407E+04    0.34621E-03   -0.39602E-03  2136   0.141E-01    0.114E-01
DAV:  12    -0.258585507022E+04   -0.86149E-04   -0.15207E-03  1664   0.712E-02
   1 F= -.25858551E+04 E0= -.25858551E+04  d E =-.783258E-12  mag=     3.0000

  free  energy   TOTEN  =     -2585.85507022 eV
  energy  without entropy=    -2585.85507022  energy(sigma->0) =    -2585.85507022
```

It has 2 electrons more than the nominal charges would give. It started from PET-MAD's structure, with the bonds round one or two ions bent to hold the extra charge, slightly shaken. In 12 steps F fell by 0.64 eV, E0 ended at −2585.8551 eV, and the largest force ended at 0.022 eV/Å. The cell's moment is 3.00 μB, against 0.00 without the defect. The relaxation and the second sampling of k took 135 min of wall time on 16 CPU cores.

Its atoms are Cl 1 to 8, Sc 9 to 12, Fe 13 to 17, Br 18 to 65 and Tl 66 to 97. These are the relaxed atoms nearest to the defect, and any others that moved far, with the moments that VASP found in their spheres.

| Atom | From the defect (Å) | Offset x, y, z (Å) | Moved (Å) | Moment (μB) |
|---|---|---|---|---|
| Fe17 (the defect's) | 0.00 | 0.00 0.00 0.00 |  | 3.68 |
| Br38 | 2.51 | 1.60 0.03 −1.93 | 0.94 | 0.03 |
| Br58 | 2.56 | 1.05 −1.74 1.55 | 0.54 | 0.05 |
| Br24 | 2.59 | −1.64 1.85 −0.79 | 0.28 | 0.03 |
| Br23 | 2.60 | −1.61 −1.88 −0.80 | 0.30 | 0.04 |
| Br53 | 2.70 | 1.00 1.97 1.55 | 0.25 | 0.02 |
| Tl96 | 3.88 | 3.84 −0.04 0.57 | 0.38 | 0.00 |
| Fe13 | 3.99 | −1.17 −3.56 1.35 | 0.14 | 3.68 |
| Sc10 | 4.04 | −1.17 3.64 1.30 | 0.11 | 0.00 |
| Tl80 | 4.09 | −4.03 −0.08 0.69 | 0.40 | 0.01 |
| Tl92 | 4.10 | −1.80 −0.15 −3.69 | 0.28 | 0.00 |
| Tl77 | 4.16 | −0.07 0.02 4.16 | 0.22 | 0.00 |
| Tl87 | 4.18 | 2.38 −3.09 −1.51 | 0.28 | 0.00 |
| Br28 | 4.21 | −2.40 −1.94 2.87 | 0.13 | 0.03 |
| Tl76 | 6.80 | 5.88 −0.13 −3.41 | 0.38 | 0.00 |

VASP's levels round the last filled one were these, in eV.

```
 spin component 1
 k-point     1 :       0.2300   -0.1050   -0.2500
  band No.  band energies     occupation
    442       1.0177      1.00000
    443       1.0504      1.00000
    444       1.0891      1.00000
    445       1.1037      1.00000
    446       1.1567      1.00000
    447       1.1913      1.00000
    448       2.7653      0.00000
    449       2.7690      0.00000
    450       2.7853      0.00000
    451       2.8014      0.00000
    452       2.8099      0.00000
    453       2.8196      0.00000
 spin component 2
 k-point     1 :       0.2300   -0.1050   -0.2500
  band No.  band energies     occupation
    439       1.0576      1.00000
    440       1.1008      1.00000
    441       1.1350      1.00000
    442       1.1527      1.00000
    443       1.1872      1.00000
    444       1.3957      1.00000
    445       2.8196      0.00000
    446       2.8364      0.00000
    447       2.8511      0.00000
    448       2.8862      0.00000
    449       2.9473      0.00000
    450       3.8405      0.00000
```

The mean potential at the atoms differs from the perfect cell's so that −0.078 eV is added to each, and the perfect cell's highest filled level, 1.111 eV, is taken away. The shares are from VASP's projections on the atoms.

| Spin | Band | Level (eV) | Filling | Atoms spanned | Largest shares |
|---|---|---|---|---|---|
| up | 447 | 0.00 | 1.00 | 38.5 | Tl69 7%, Br41 6%, Br21 5% |
| up | 448 | 1.58 | 0.00 | 3 | Fe16 47%, Fe14 33%, Br43 3% |
| down | 444 | 0.21 | 1.00 | 1.7 | Fe13 76%, Br27 6%, Br21 5% |
| down | 445 | 1.63 | 0.00 | 1.3 | Fe15 89% |

VASP's potentials at the atoms were these, in eV.

```
       1 -96.2485       2 -96.2435       3 -96.2846       4 -96.4456       5 -96.2529
       6 -96.4070       7 -96.2140       8 -96.3293       9 -53.8363      10 -54.0177
      11 -53.8589      12 -53.8512      13 -52.6406      14 -55.3111      15 -55.2723
      16 -55.3198      17 -53.1303      18 -67.8773      19 -67.7778      20 -67.7244
      21 -67.4568      22 -67.6858      23 -68.0058      24 -68.4170      25 -67.7894
      26 -67.6536      27 -67.5074      28 -67.6911      29 -67.7408      30 -67.8383
      31 -67.8039      32 -67.7562      33 -67.7762      34 -67.8406      35 -67.8465
      36 -67.8470      37 -67.9110      38 -67.8856      39 -67.3231      40 -67.3114
      41 -67.2289      42 -67.7307      43 -67.7944      44 -67.7313      45 -67.7478
      46 -67.7249      47 -67.8311      48 -67.8611      49 -67.7878      50 -67.6506
      51 -67.8296      52 -67.9055      53 -68.1880      54 -67.7904      55 -67.8053
      56 -67.6570      57 -67.8002      58 -68.0373      59 -67.8401      60 -67.8300
      61 -67.9309      62 -67.3374      63 -67.3038      64 -67.2540      65 -67.2697
      66 -92.2686      67 -92.4048      68 -92.3446      69 -92.1339      70 -92.1852
      71 -92.3528      72 -92.4198      73 -92.2525      74 -92.5029      75 -92.5087
      76 -92.6653      77 -92.5491      78 -92.4217      79 -92.4089      80 -92.5101
      81 -92.5477      82 -92.3810      83 -92.4432      84 -92.3131      85 -92.2573
      86 -92.1862      87 -92.4025      88 -92.3985      89 -92.1817      90 -92.4415
      91 -92.4323      92 -92.5499      93 -92.5484      94 -92.4378      95 -92.2725
      96 -92.4698      97 -92.4796
```

The point-charge model gives +0.090 eV for the images. Beyond 7.11 Å the 43 far atoms' potentials differ from the model's by −0.056 V, with a scatter of 0.037 V. So E_corr = 0.090 − (+1)(−0.056) = +0.146 eV.

E_defect − E_perfect = −2585.8551 − (−2569.5917) = −16.263 eV.

With the second sampling of k the same atoms gave this.

```
   1 F= -.25857516E+04 E0= -.25857516E+04  d E =-.206231E-13  mag=     2.9999
```

There the difference is −2585.7516 − (−2569.5137) = −16.238 eV. The error bar is √(0.025² + 0.037² + 0.001²), which is rounded to 0.05 eV.

Against the pure elements, with E_F = 0, E_f = −16.263 + (0.146) − (−12.375) + (+1)(1.107) = −2.64 ± 0.05 eV. It becomes −2.64 − (−2.89) = 0.25 eV when fixed by the rival phases.

##### Charge 0

VASP printed this energy after each step of the relaxation, in eV, and then these last iterations.

```
   1 F= -.25831065E+04 E0= -.25831065E+04  d E =-.557593E-20  mag=     2.0000
   1 F= -.25837095E+04 E0= -.25837095E+04  d E =-.258371E+04  mag=     2.0000
   2 F= -.25837812E+04 E0= -.25837812E+04  d E =-.258378E+04  mag=     2.0000
   3 F= -.25837983E+04 E0= -.25837983E+04  d E =-.258380E+04  mag=     2.0000
   4 F= -.25838464E+04 E0= -.25838464E+04  d E =-.258385E+04  mag=     2.0000
   5 F= -.25837964E+04 E0= -.25837964E+04  d E =-.258380E+04  mag=     2.0000
   6 F= -.25838679E+04 E0= -.25838679E+04  d E =-.258387E+04  mag=     2.0000
   7 F= -.25838530E+04 E0= -.25838530E+04  d E =-.258385E+04  mag=     2.0000
   8 F= -.25838669E+04 E0= -.25838669E+04  d E =-.258387E+04  mag=     2.0000
   9 F= -.25838481E+04 E0= -.25838481E+04  d E =-.258385E+04  mag=     2.0000
  10 F= -.25838812E+04 E0= -.25838812E+04  d E =-.258388E+04  mag=     2.0000
  11 F= -.25838655E+04 E0= -.25838655E+04  d E =-.258387E+04  mag=     2.0000
  12 F= -.25838836E+04 E0= -.25838836E+04  d E =-.258388E+04  mag=     2.0000
  13 F= -.25838492E+04 E0= -.25838492E+04  d E =-.258385E+04  mag=     2.0000
  14 F= -.25838844E+04 E0= -.25838844E+04  d E =-.258388E+04  mag=     2.0000
  15 F= -.25838813E+04 E0= -.25838813E+04  d E =-.258388E+04  mag=     2.0000
  16 F= -.25838752E+04 E0= -.25838752E+04  d E =-.258388E+04  mag=     2.0000
  17 F= -.25838793E+04 E0= -.25838793E+04  d E =-.258388E+04  mag=     2.0000
   1 F= -.25838802E+04 E0= -.25838802E+04  d E =-.865208E-14  mag=     2.0000

       N       E                     dE             d eps       ncg     rms          rms(c)
DAV:   1    -0.258388016490E+04   -0.25839E+04   -0.26387E-04   968   0.250E-02    0.293E-02
DAV:   2    -0.258388016669E+04   -0.17914E-05   -0.31168E-05   940   0.185E-02    0.262E-02
DAV:   3    -0.258388016813E+04   -0.14406E-05   -0.10895E-05   944   0.862E-03
   1 F= -.25838802E+04 E0= -.25838802E+04  d E =-.865208E-14  mag=     2.0000

  free  energy   TOTEN  =     -2583.88016813 eV
  energy  without entropy=    -2583.88016813  energy(sigma->0) =    -2583.88016813
```

It has 3 electrons more than the nominal charges would give. It started from PET-MAD's structure, with the bonds round one or two ions bent to hold the extra charge, slightly shaken. In 19 steps F fell by 0.77 eV, E0 ended at −2583.8802 eV, and the largest force ended at 0.141 eV/Å. The cell's moment is 2.00 μB, against 0.00 without the defect. The relaxation and the second sampling of k took 403 min of wall time on 16 CPU cores.

Its atoms are Cl 1 to 8, Sc 9 to 12, Fe 13 to 17, Br 18 to 65 and Tl 66 to 97. These are the relaxed atoms nearest to the defect, and any others that moved far, with the moments that VASP found in their spheres.

| Atom | From the defect (Å) | Offset x, y, z (Å) | Moved (Å) | Moment (μB) |
|---|---|---|---|---|
| Fe17 (the defect's) | 0.00 | 0.00 0.00 0.00 |  | 3.67 |
| Br38 | 2.53 | 1.58 0.05 −1.98 | 0.98 | 0.03 |
| Br58 | 2.54 | 1.05 −1.75 1.51 | 0.51 | 0.05 |
| Br24 | 2.60 | −1.58 1.88 −0.87 | 0.25 | 0.03 |
| Br23 | 2.60 | −1.59 −1.88 −0.84 | 0.29 | 0.04 |
| Br53 | 2.68 | 1.03 1.96 1.50 | 0.25 | 0.02 |
| Tl96 | 3.87 | 3.84 −0.07 0.51 | 0.37 | 0.00 |
| Sc10 | 4.01 | −1.12 3.66 1.22 | 0.07 | 0.00 |
| Fe13 | 4.02 | −1.18 −3.61 1.32 | 0.17 | 3.68 |
| Tl80 | 4.04 | −3.99 −0.07 0.64 | 0.38 | 0.00 |
| Tl92 | 4.13 | −1.75 −0.14 −3.74 | 0.25 | 0.00 |
| Tl77 | 4.13 | −0.03 0.01 4.13 | 0.25 | 0.00 |
| Br28 | 4.15 | −2.36 −1.94 2.82 | 0.13 | 0.03 |
| Br36 | 4.16 | −2.41 1.95 2.78 | 0.08 | 0.00 |
| Tl76 | 6.84 | 5.89 −0.14 −3.47 | 0.38 | 0.00 |
| Fe15 | 7.22 | 6.06 −3.70 1.29 | 0.11 | 3.68 |

VASP's levels round the last filled one were these, in eV.

```
 spin component 1
 k-point     1 :       0.2300   -0.1050   -0.2500
  band No.  band energies     occupation
    442       1.0601      1.00000
    443       1.1064      1.00000
    444       1.1332      1.00000
    445       1.1589      1.00000
    446       1.2063      1.00000
    447       1.2188      1.00000
    448       2.7318      0.00000
    449       2.7377      0.00000
    450       2.7547      0.00000
    451       2.7697      0.00000
    452       2.7776      0.00000
    453       2.7933      0.00000
 spin component 2
 k-point     1 :       0.2300   -0.1050   -0.2500
  band No.  band energies     occupation
    440       1.1146      1.00000
    441       1.1457      1.00000
    442       1.1611      1.00000
    443       1.1943      1.00000
    444       1.4037      1.00000
    445       1.6250      1.00000
    446       3.8578      0.00000
    447       3.9627      0.00000
    448       4.1620      0.00000
    449       4.2017      0.00000
    450       4.2796      0.00000
    451       4.3326      0.00000
```

The mean potential at the atoms differs from the perfect cell's so that −0.112 eV is added to each, and the perfect cell's highest filled level, 1.111 eV, is taken away. The shares are from VASP's projections on the atoms.

| Spin | Band | Level (eV) | Filling | Atoms spanned | Largest shares |
|---|---|---|---|---|---|
| up | 447 | 0.00 | 1.00 | 27.5 | Br34 9%, Tl69 9%, Br45 6% |
| up | 448 | 1.51 | 0.00 | 2.6 | Fe16 58%, Fe14 21%, Br43 5% |
| down | 444 | 0.18 | 1.00 | 1.7 | Fe13 76%, Br27 6%, Br21 5% |
| down | 445 | 0.40 | 1.00 | 1.6 | Fe15 79%, Br34 5%, Br45 4% |
| down | 446 | 2.64 | 0.00 | 1.3 | Fe17 88% |

An extra carrier sits on Fe15, 7.2 Å away, so this state is a polaron at a distance from the defect, and a nearer ion might bind it more strongly.

E_defect − E_perfect = −2583.8802 − (−2569.5917) = −14.288 eV.

With the second sampling of k the same atoms gave this.

```
   1 F= -.25837882E+04 E0= -.25837882E+04  d E =-.726462E-14  mag=     2.0000
```

There the difference is −2583.7882 − (−2569.5137) = −14.275 eV. The error bar is √(0.014² + 0.010²), which is rounded to 0.02 eV.

Against the pure elements, with E_F = 0, E_f = −14.288 − (−12.375) = −1.91 ± 0.02 eV. It becomes −1.91 − (−2.89) = 0.98 eV when fixed by the rival phases.

##### Charge −1

VASP printed this energy after each step of the relaxation, in eV, and then these last iterations.

```
   1 F= -.25811521E+04 E0= -.25811521E+04  d E =-.644352E-34  mag=     2.9699
   1 F= -.25818030E+04 E0= -.25818030E+04  d E =-.258180E+04  mag=     3.0001
   2 F= -.25818983E+04 E0= -.25818983E+04  d E =-.258190E+04  mag=     2.9995
   3 F= -.25819399E+04 E0= -.25819399E+04  d E =-.258194E+04  mag=     3.0003
   4 F= -.25819586E+04 E0= -.25819586E+04  d E =-.258196E+04  mag=     3.0004
   5 F= -.25819650E+04 E0= -.25819650E+04  d E =-.258196E+04  mag=     3.0002
   6 F= -.25819657E+04 E0= -.25819657E+04  d E =-.258197E+04  mag=     3.0003
   1 F= -.25819712E+04 E0= -.25819712E+04  d E =-.157180E-17  mag=     3.0000
   1 F= -.25799641E+04 E0= -.25799641E+04  d E =-.108985E-12  mag=     8.9988
   1 F= -.25801533E+04 E0= -.25801533E+04  d E =-.710492E-13  mag=     8.9986
   1 F= -.25801980E+04 E0= -.25801980E+04  d E =-.167444E-12  mag=     9.0000
   1 F= -.25802317E+04 E0= -.25802317E+04  d E =-.551323E-14  mag=     9.0000
   1 F= -.25818183E+04 E0= -.25818183E+04  d E =-.126160E-52  mag=     3.0000
   1 F= -.25804404E+04 E0= -.25804404E+04  d E =-.466537E-23  mag=     6.9999
   1 F= -.25818396E+04 E0= -.25818396E+04  d E =-.878955E-61  mag=     3.0714
   1 F= -.25818950E+04 E0= -.25818950E+04  d E =-.258190E+04  mag=     3.0000
   2 F= -.25819047E+04 E0= -.25819047E+04  d E =-.258190E+04  mag=     3.0000
   3 F= -.25819063E+04 E0= -.25819063E+04  d E =-.258191E+04  mag=     3.0000
   4 F= -.25819023E+04 E0= -.25819023E+04  d E =-.258190E+04  mag=     3.0000
   1 F= -.25819105E+04 E0= -.25819105E+04  d E =-.220782E-15  mag=     3.0000

       N       E                     dE             d eps       ncg     rms          rms(c)
...
DAV:   4    -0.258190654225E+04    0.16550E-01   -0.11548E-01  1976   0.605E-01    0.367E-01
DAV:   5    -0.258191025028E+04   -0.37080E-02   -0.39444E-02  2664   0.326E-01    0.423E-01
DAV:   6    -0.258191030639E+04   -0.56105E-04   -0.22732E-03  1800   0.104E-01    0.282E-01
DAV:   7    -0.258190994643E+04    0.35996E-03   -0.33413E-03  1752   0.117E-01    0.184E-01
DAV:   8    -0.258191031010E+04   -0.36367E-03   -0.36459E-03  1872   0.123E-01    0.100E-01
DAV:   9    -0.258191049712E+04   -0.18702E-03   -0.87310E-04  1376   0.602E-02
   1 F= -.25819105E+04 E0= -.25819105E+04  d E =-.220782E-15  mag=     3.0000

  free  energy   TOTEN  =     -2581.91049712 eV
  energy  without entropy=    -2581.91049712  energy(sigma->0) =    -2581.91049712
```

It has 4 electrons more than the nominal charges would give. It started from PET-MAD's structure, with the bonds round one or two ions bent to hold the extra charge, slightly shaken. In 20 steps F fell by 0.76 eV, E0 ended at −2581.9105 eV, and the largest force ended at 0.032 eV/Å. The cell's moment is 3.00 μB, against 0.00 without the defect. The last 6 of those steps, a run of their own, and the second sampling of k took 148 min of wall time on 16 CPU cores.

Its atoms are Cl 1 to 8, Sc 9 to 12, Fe 13 to 17, Br 18 to 65 and Tl 66 to 97. These are the relaxed atoms nearest to the defect, and any others that moved far, with the moments that VASP found in their spheres.

| Atom | From the defect (Å) | Offset x, y, z (Å) | Moved (Å) | Moment (μB) |
|---|---|---|---|---|
| Fe17 (the defect's) | 0.00 | 0.00 0.00 0.00 |  | 3.68 |
| Br38 | 2.52 | 1.59 0.02 −1.96 | 0.98 | 0.03 |
| Br58 | 2.57 | 1.01 −1.80 1.54 | 0.46 | 0.05 |
| Br23 | 2.57 | −1.60 −1.84 −0.82 | 0.32 | 0.05 |
| Br24 | 2.63 | −1.60 1.90 −0.85 | 0.23 | 0.03 |
| Br53 | 2.65 | 1.00 1.94 1.51 | 0.29 | 0.02 |
| Tl96 | 3.88 | 3.84 −0.06 0.57 | 0.36 | 0.00 |
| Fe13 | 4.00 | −1.17 −3.57 1.36 | 0.17 | 3.68 |
| Sc10 | 4.05 | −1.16 3.67 1.25 | 0.10 | 0.00 |
| Tl80 | 4.05 | −3.99 −0.08 0.70 | 0.39 | 0.00 |
| Tl92 | 4.11 | −1.74 −0.10 −3.72 | 0.25 | 0.00 |
| Tl77 | 4.15 | −0.07 0.01 4.15 | 0.26 | 0.00 |
| Tl87 | 4.20 | 2.38 −3.09 −1.53 | 0.27 | 0.00 |
| Br36 | 4.22 | −2.46 1.97 2.81 | 0.07 | 0.00 |
| Tl76 | 6.77 | 5.82 −0.10 −3.45 | 0.31 | 0.00 |
| Fe15 | 7.21 | 6.05 −3.69 1.33 | 0.12 | 3.68 |

VASP's levels round the last filled one were these, in eV.

```
 spin component 1
 k-point     1 :       0.2300   -0.1050   -0.2500
  band No.  band energies     occupation
    443       1.0927      1.00000
    444       1.1256      1.00000
    445       1.1543      1.00000
    446       1.1937      1.00000
    447       1.2106      1.00000
    448       1.5798      1.00000
    449       2.7644      0.00000
    450       2.7727      0.00000
    451       2.8070      0.00000
    452       2.8250      0.00000
    453       2.8703      0.00000
    454       4.1890      0.00000
 spin component 2
 k-point     1 :       0.2300   -0.1050   -0.2500
  band No.  band energies     occupation
    440       1.1169      1.00000
    441       1.1310      1.00000
    442       1.1651      1.00000
    443       1.1880      1.00000
    444       1.4580      1.00000
    445       1.6308      1.00000
    446       3.6938      0.00000
    447       3.9656      0.00000
    448       4.1721      0.00000
    449       4.1840      0.00000
    450       4.2541      0.00000
    451       4.3053      0.00000
```

The mean potential at the atoms differs from the perfect cell's so that −0.145 eV is added to each, and the perfect cell's highest filled level, 1.111 eV, is taken away. The shares are from VASP's projections on the atoms.

| Spin | Band | Level (eV) | Filling | Atoms spanned | Largest shares |
|---|---|---|---|---|---|
| up | 448 | 0.32 | 1.00 | 1.7 | Fe14 76%, Br37 4%, Br55 3% |
| up | 449 | 1.51 | 0.00 | 1.7 | Fe16 76%, Br43 7%, Br49 7% |
| down | 444 | 0.20 | 1.00 | 2.1 | Fe13 68%, Br28 5%, Br56 4% |
| down | 445 | 0.37 | 1.00 | 1.9 | Fe15 73%, Br52 4%, Br45 3% |
| down | 446 | 2.44 | 0.00 | 1.2 | Fe17 92% |

An extra carrier sits on Fe15, 7.2 Å away, so this state is a polaron at a distance from the defect, and a nearer ion might bind it more strongly.

VASP's potentials at the atoms were these, in eV.

```
       1 -96.2662       2 -96.3015       3 -96.3364       4 -96.4704       5 -96.2716
       6 -96.4409       7 -96.2658       8 -96.3519       9 -53.8712      10 -54.0581
      11 -53.8962      12 -53.8847      13 -52.7420      14 -52.5420      15 -52.4937
      16 -55.3277      17 -53.2156      18 -67.9213      19 -67.4607      20 -67.7814
      21 -67.5407      22 -67.7356      23 -68.1000      24 -68.4002      25 -67.4289
      26 -67.6974      27 -67.7142      28 -67.5922      29 -67.7684      30 -67.8871
      31 -67.8527      32 -67.4211      33 -67.8289      34 -67.6085      35 -67.6337
      36 -67.9024      37 -67.5830      38 -67.8627      39 -67.3396      40 -67.3379
      41 -67.2341      42 -67.7907      43 -67.8092      44 -67.7745      45 -67.3750
      46 -67.7860      47 -67.5589      48 -67.8868      49 -67.8042      50 -67.6863
      51 -67.6497      52 -67.5225      53 -68.3261      54 -67.4772      55 -67.5081
      56 -67.5313      57 -67.8630      58 -68.1780      59 -67.8781      60 -67.8629
      61 -67.9694      62 -67.3524      63 -67.3149      64 -67.2624      65 -67.3058
      66 -92.2762      67 -92.4277      68 -92.3468      69 -92.1924      70 -92.2467
      71 -92.3895      72 -92.4835      73 -92.2728      74 -92.5185      75 -92.4607
      76 -92.6623      77 -92.6024      78 -92.4102      79 -92.5032      80 -92.5238
      81 -92.4970      82 -92.4648      83 -92.4559      84 -92.3984      85 -92.3253
      86 -92.1934      87 -92.4136      88 -92.4005      89 -92.2068      90 -92.4377
      91 -92.5303      92 -92.5698      93 -92.4820      94 -92.4755      95 -92.2913
      96 -92.4571      97 -92.5554
```

Fe15, 7.2 Å away, lies 2.8 V from the far atoms' median, and its moment has gone from 4.04 to 3.68 μB, so it holds a carrier. So the alignment leaves out Br32, Fe15 and Br45. Fe14, 7.2 Å away, lies 2.8 V from the far atoms' median, and its moment has gone from −4.04 to −3.69 μB, so it holds a carrier. So the alignment leaves out Fe14, Br25, Br37 and Br55.

The point-charge model gives +0.090 eV for the images. Beyond 7.11 Å the 37 remaining far atoms' potentials differ from the model's by −0.092 V, with a scatter of 0.057 V. So E_corr = 0.090 − (−1)(−0.092) = −0.001 eV.

E_defect − E_perfect = −2581.9105 − (−2569.5917) = −12.319 eV.

With the second sampling of k the same atoms gave this.

```
   1 F= -.25818794E+04 E0= -.25818794E+04  d E =-.240980E-18  mag=     3.0000
```

There the difference is −2581.8794 − (−2569.5137) = −12.366 eV. The error bar is √(0.047² + 0.057² + 0.001²), which is rounded to 0.08 eV.

Against the pure elements, with E_F = 0, E_f = −12.319 + (−0.001) − (−12.375) + (−1)(1.107) = −1.05 ± 0.08 eV. It becomes −1.05 − (−2.89) = 1.84 eV when fixed by the rival phases.

##### Its transition levels

Its lowest states cross where E_F = (−2.64 − (−3.01))/1 = 0.37 eV, from +2 to +1, E_F = (−1.91 − (−2.64))/1 = 0.72 eV, from +1 to 0 and E_F = (−1.05 − (−1.91))/1 = 0.86 eV, from 0 to −1. This leaves out charge +3, for which no run reached a usable energy, and which could add a level or replace one.

#### The Fe-on-Sc antisite, on site Sc1

##### Charge +2, started with one Tl oxidised by two

VASP printed this energy after each step of the relaxation, in eV, and then these last iterations.

```
   1 F= -.25623979E+04 E0= -.25623939E+04  d E =-.791520E-02  mag=     3.0527
   1 F= -.25657488E+04 E0= -.25657420E+04  d E =-.256575E+04  mag=     3.5917
   2 F= -.25673968E+04 E0= -.25673907E+04  d E =-.256740E+04  mag=     4.3205
   3 F= -.25681660E+04 E0= -.25681619E+04  d E =-.256817E+04  mag=     4.7308
   4 F= -.25683509E+04 E0= -.25683478E+04  d E =-.256835E+04  mag=     4.7321
   5 F= -.25684232E+04 E0= -.25684202E+04  d E =-.256842E+04  mag=     4.7405
   6 F= -.25684573E+04 E0= -.25684544E+04  d E =-.256846E+04  mag=     4.7563
   7 F= -.25684716E+04 E0= -.25684688E+04  d E =-.256847E+04  mag=     4.7627
   8 F= -.25684818E+04 E0= -.25684787E+04  d E =-.256848E+04  mag=     4.7343
   9 F= -.25684895E+04 E0= -.25684854E+04  d E =-.256849E+04  mag=     4.6352
  10 F= -.25684984E+04 E0= -.25684946E+04  d E =-.256850E+04  mag=     4.8030
  11 F= -.25685129E+04 E0= -.25685098E+04  d E =-.256851E+04  mag=     4.9780
  12 F= -.25685187E+04 E0= -.25685168E+04  d E =-.256852E+04  mag=     5.0603
  13 F= -.25685310E+04 E0= -.25685297E+04  d E =-.256853E+04  mag=     5.0357
  14 F= -.25685300E+04 E0= -.25685284E+04  d E =-.256853E+04  mag=     5.0516
  15 F= -.25685390E+04 E0= -.25685379E+04  d E =-.256854E+04  mag=     5.0360
  16 F= -.25685386E+04 E0= -.25685375E+04  d E =-.256854E+04  mag=     5.0239
  17 F= -.25685395E+04 E0= -.25685387E+04  d E =-.256854E+04  mag=     5.0261
  18 F= -.25685414E+04 E0= -.25685407E+04  d E =-.256854E+04  mag=     5.0291
   1 F= -.25685422E+04 E0= -.25685414E+04  d E =-.161699E-02  mag=     5.0248
   1 F= -.25685290E+04 E0= -.25685277E+04  d E =-.249931E-02  mag=     5.0447
   1 F= -.25685427E+04 E0= -.25685417E+04  d E =-.192972E-02  mag=     5.0316

       N       E                     dE             d eps       ncg     rms          rms(c)
...
DAV:   8    -0.256854253603E+04    0.60943E-02   -0.73055E-02  1928   0.481E-01    0.303E-01
DAV:   9    -0.256854305234E+04   -0.51631E-03   -0.13752E-02  2480   0.237E-01    0.291E-01
DAV:  10    -0.256854268029E+04    0.37205E-03   -0.17091E-03  1768   0.711E-02    0.223E-01
DAV:  11    -0.256854239368E+04    0.28662E-03   -0.27872E-03  2040   0.101E-01    0.116E-01
DAV:  12    -0.256854264622E+04   -0.25255E-03   -0.20769E-03  1568   0.825E-02    0.679E-02
DAV:  13    -0.256854270098E+04   -0.54762E-04   -0.24096E-04   960   0.488E-02
   1 F= -.25685427E+04 E0= -.25685417E+04  d E =-.192972E-02  mag=     5.0316

  free  energy   TOTEN  =     -2568.54270098 eV
  energy  without entropy=    -2568.54077126  energy(sigma->0) =    -2568.54173612
```

It started from the atoms of charge 0, with that cation's neighbours drawn in. In 22 steps F fell by 6.14 eV, E0 ended at −2568.5417 eV, and the largest force ended at 0.024 eV/Å. The cell's moment is 5.03 μB, against 0.00 without the defect. The relaxation and the second sampling of k took 150 min of wall time on 16 CPU cores.

Its atoms are Cl 1 to 8, Sc 9 to 11, Fe 12 to 16, Br 17 to 64 and Tl 65 to 96. These are the relaxed atoms nearest to the defect, and any others that moved far, with the moments that VASP found in their spheres.

| Atom | From the defect (Å) | Offset x, y, z (Å) | Moved (Å) | Moment (μB) |
|---|---|---|---|---|
| Fe12 (the defect's) | 0.00 | 0.00 0.00 0.00 | 0.05 | 4.08 |
| Cl1 | 2.36 | 1.89 1.23 0.70 | 0.11 | 0.11 |
| Cl7 | 2.37 | −1.38 1.53 1.18 | 0.11 | 0.10 |
| Br32 | 2.56 | 1.30 −1.61 −1.51 | 0.12 | 0.09 |
| Br49 | 2.58 | −2.13 −1.37 −0.49 | 0.18 | 0.11 |
| Br19 | 2.59 | 0.36 −1.56 2.03 | 0.15 | 0.10 |
| Br21 | 2.61 | −0.25 1.49 −2.13 | 0.04 | 0.10 |
| Tl86 | 4.09 | 0.35 1.21 3.89 | 0.06 | 0.00 |
| Tl69 | 4.16 | 3.54 1.03 −1.94 | 0.04 | 0.00 |
| Tl85 | 4.17 | −3.51 1.08 −1.97 | 0.12 | 0.02 |
| Tl80 | 4.20 | 0.34 4.18 −0.18 | 0.07 | 0.00 |
| Tl83 | 4.28 | −3.24 −0.65 2.72 | 0.09 | 0.00 |
| Tl77 | 4.52 | 2.50 −3.72 0.61 | 0.06 | 0.00 |
| Tl74 | 4.67 | −1.09 −3.66 −2.68 | 0.03 | 0.00 |

VASP's levels round the last filled one were these, in eV.

```
 spin component 1
 k-point     1 :       0.2300   -0.1050   -0.2500
  band No.  band energies     occupation
    437       0.9142      1.00000
    438       0.9289      1.00000
    439       0.9763      1.00000
    440       1.0078      1.00000
    441       1.0365      0.99997
    442       1.0500      0.99882
    443       1.1229      0.01700
    444       2.6919      0.00000
    445       2.6957      0.00000
    446       2.7074      0.00000
    447       2.7193      0.00000
    448       2.7230      0.00000
 spin component 2
 k-point     1 :       0.2300   -0.1050   -0.2500
  band No.  band energies     occupation
    432       0.9159      1.00000
    433       0.9266      1.00000
    434       0.9713      1.00000
    435       0.9826      1.00000
    436       1.0477      0.99932
    437       1.0654      0.97430
    438       1.1256      0.01060
    439       2.6482      0.00000
    440       2.6577      0.00000
    441       2.6800      0.00000
    442       2.6941      0.00000
    443       2.7012      0.00000
```

The mean potential at the atoms differs from the perfect cell's so that +0.051 eV is added to each, and the perfect cell's highest filled level, 1.111 eV, is taken away. The shares are from VASP's projections on the atoms.

| Spin | Band | Level (eV) | Filling | Atoms spanned | Largest shares |
|---|---|---|---|---|---|
| up | 442 | −0.01 | 1.00 | 46.4 | Br37 6%, Br39 4%, Tl85 4% |
| up | 443 | 0.06 | 0.02 | 44.7 | Tl88 5%, Tl72 4%, Br62 4% |
| down | 437 | 0.00 | 0.97 | 51.7 | Br37 5%, Br38 4%, Br39 3% |
| down | 438 | 0.07 | 0.01 | 39 | Tl84 7%, Tl85 6%, Br62 5% |

The orbital that holds the hole, or part of it, spans 44.7 atoms and lies near the valence band's edge, so the hole has gone to the band. From this start the defect doesn't localise that carrier, so this isn't counted as a charge state of its own. The carrier is taken as free, which leaves out any weaker binding.

##### Charge +1

VASP printed this energy after each step of the relaxation, in eV, and then these last iterations.

```
   1 F= -.25669772E+04 E0= -.25669712E+04  d E =-.119695E-01  mag=     5.8123
   1 F= -.25673763E+04 E0= -.25673715E+04  d E =-.256738E+04  mag=     4.3449
   2 F= -.25674214E+04 E0= -.25674183E+04  d E =-.256742E+04  mag=     4.2310
   3 F= -.25674337E+04 E0= -.25674313E+04  d E =-.256743E+04  mag=     4.1874
   4 F= -.25674309E+04 E0= -.25674288E+04  d E =-.256743E+04  mag=     4.1582
   5 F= -.25674329E+04 E0= -.25674312E+04  d E =-.256743E+04  mag=     4.1416
   6 F= -.25674276E+04 E0= -.25674258E+04  d E =-.256743E+04  mag=     4.1296
   7 F= -.25674381E+04 E0= -.25674362E+04  d E =-.256744E+04  mag=     4.1327
   8 F= -.25674355E+04 E0= -.25674335E+04  d E =-.256744E+04  mag=     4.1512
   9 F= -.25674388E+04 E0= -.25674367E+04  d E =-.256744E+04  mag=     4.1486
  10 F= -.25674266E+04 E0= -.25674247E+04  d E =-.256743E+04  mag=     4.1348
  11 F= -.25674402E+04 E0= -.25674382E+04  d E =-.256744E+04  mag=     4.1562
   1 F= -.25674405E+04 E0= -.25674385E+04  d E =-.392274E-02  mag=     4.1432

       N       E                     dE             d eps       ncg     rms          rms(c)
...
DAV:   3    -0.256746207714E+04    0.38964E-01   -0.55119E-02  2176   0.567E-01    0.112E+00
DAV:   4    -0.256743883997E+04    0.23237E-01   -0.11049E-01  2032   0.677E-01    0.502E-01
DAV:   5    -0.256744202354E+04   -0.31836E-02   -0.50426E-02  2648   0.357E-01    0.434E-01
DAV:   6    -0.256744155401E+04    0.46953E-03   -0.32135E-03  1992   0.115E-01    0.290E-01
DAV:   7    -0.256744061680E+04    0.93722E-03   -0.20637E-03  1856   0.108E-01    0.147E-01
DAV:   8    -0.256744048291E+04    0.13388E-03   -0.13239E-03  1624   0.797E-02
   1 F= -.25674405E+04 E0= -.25674385E+04  d E =-.392274E-02  mag=     4.1432

  free  energy   TOTEN  =     -2567.44048291 eV
  energy  without entropy=    -2567.43656017  energy(sigma->0) =    -2567.43852154
```

It started from the perfect crystal's positions, with the bonds round one or two ions bent to hold the extra charge, slightly shaken. In 13 steps F fell by 0.46 eV, E0 ended at −2567.4385 eV, and the largest force ended at 0.032 eV/Å. The cell's moment is 4.14 μB, against 0.00 without the defect. The relaxation and the second sampling of k took 105 min of wall time on 16 CPU cores.

Its atoms are Cl 1 to 8, Sc 9 to 11, Fe 12 to 16, Br 17 to 64 and Tl 65 to 96. These are the relaxed atoms nearest to the defect, and any others that moved far, with the moments that VASP found in their spheres.

| Atom | From the defect (Å) | Offset x, y, z (Å) | Moved (Å) | Moment (μB) |
|---|---|---|---|---|
| Fe12 (the defect's) | 0.00 | 0.00 0.00 0.00 | 0.01 | 4.08 |
| Cl7 | 2.37 | −1.39 1.51 1.18 | 0.09 | 0.10 |
| Cl1 | 2.38 | 1.90 1.26 0.70 | 0.10 | 0.10 |
| Br32 | 2.57 | 1.32 −1.60 −1.52 | 0.12 | 0.08 |
| Br49 | 2.57 | −2.10 −1.41 −0.47 | 0.12 | 0.09 |
| Br19 | 2.59 | 0.42 −1.53 2.04 | 0.10 | 0.10 |
| Br21 | 2.61 | −0.26 1.49 −2.12 | 0.07 | 0.09 |
| Tl86 | 4.09 | 0.37 1.24 3.89 | 0.04 | 0.00 |
| Tl69 | 4.16 | 3.51 1.05 −1.96 | 0.02 | −0.01 |
| Tl85 | 4.19 | −3.54 1.07 −1.97 | 0.06 | −0.01 |
| Tl80 | 4.23 | 0.31 4.22 −0.22 | 0.05 | 0.00 |
| Tl83 | 4.28 | −3.25 −0.62 2.72 | 0.06 | 0.00 |
| Tl77 | 4.51 | 2.53 −3.69 0.60 | 0.04 | 0.00 |
| Tl74 | 4.66 | −1.07 −3.63 −2.71 | 0.03 | 0.00 |

VASP's levels round the last filled one were these, in eV.

```
 spin component 1
 k-point     1 :       0.2300   -0.1050   -0.2500
  band No.  band energies     occupation
    437       0.9302      1.00000
    438       0.9390      1.00000
    439       0.9972      1.00000
    440       1.0078      1.00000
    441       1.0467      0.99999
    442       1.0600      0.99958
    443       1.1277      0.07261
    444       2.6888      0.00000
    445       2.6938      0.00000
    446       2.7043      0.00000
    447       2.7168      0.00000
    448       2.7193      0.00000
 spin component 2
 k-point     1 :       0.2300   -0.1050   -0.2500
  band No.  band energies     occupation
    433       0.9193      1.00000
    434       0.9645      1.00000
    435       0.9743      1.00000
    436       1.0362      1.00000
    437       1.0546      0.99990
    438       1.0865      0.92792
    439       2.6406      0.00000
    440       2.6504      0.00000
    441       2.6785      0.00000
    442       2.6900      0.00000
    443       2.7088      0.00000
    444       2.7160      0.00000
```

The mean potential at the atoms differs from the perfect cell's so that +0.035 eV is added to each, and the perfect cell's highest filled level, 1.111 eV, is taken away. The shares are from VASP's projections on the atoms.

| Spin | Band | Level (eV) | Filling | Atoms spanned | Largest shares |
|---|---|---|---|---|---|
| up | 442 | −0.02 | 1.00 | 52.2 | Br37 4%, Tl68 4%, Br63 4% |
| up | 443 | 0.05 | 0.07 | 45.2 | Tl88 4%, Br62 4%, Br40 4% |
| down | 438 | 0.01 | 0.93 | 48.7 | Tl84 4%, Br62 4%, Br64 4% |
| down | 439 | 1.56 | 0.00 | 2.4 | Fe12 62%, Fe15 15%, Fe13 10% |

The orbital that holds the hole, or part of it, spans 45.2 atoms and lies near the valence band's edge, so the hole has gone to the band. From this start the defect doesn't localise that carrier, so this isn't counted as a charge state of its own. The carrier is taken as free, which leaves out any weaker binding.

##### Charge 0

VASP printed this energy after each step of the relaxation, in eV, and then these last iterations.

```
   1 F= -.25660448E+04 E0= -.25660448E+04  d E =-.992056E-16  mag=     5.0000
   1 F= -.25662984E+04 E0= -.25662984E+04  d E =-.256630E+04  mag=     5.0000
   2 F= -.25663197E+04 E0= -.25663197E+04  d E =-.256632E+04  mag=     5.0000
   3 F= -.25663248E+04 E0= -.25663248E+04  d E =-.256632E+04  mag=     5.0000
   4 F= -.25663232E+04 E0= -.25663232E+04  d E =-.256632E+04  mag=     5.0000
   5 F= -.25663253E+04 E0= -.25663253E+04  d E =-.256633E+04  mag=     5.0000
   6 F= -.25663183E+04 E0= -.25663183E+04  d E =-.256632E+04  mag=     5.0000
   7 F= -.25663271E+04 E0= -.25663271E+04  d E =-.256633E+04  mag=     5.0000
   8 F= -.25663210E+04 E0= -.25663210E+04  d E =-.256632E+04  mag=     5.0000
   9 F= -.25663289E+04 E0= -.25663289E+04  d E =-.256633E+04  mag=     5.0000
   1 F= -.25663296E+04 E0= -.25663296E+04  d E =-.207176E-15  mag=     5.0000
   1 F= -.25663123E+04 E0= -.25663123E+04  d E =-.779848E-18  mag=     5.0000
   1 F= -.25663297E+04 E0= -.25663297E+04  d E =-.150519E-14  mag=     5.0000

       N       E                     dE             d eps       ncg     rms          rms(c)
...
DAV:   9    -0.256633243105E+04   -0.26006E-02   -0.47060E-02  2352   0.347E-01    0.475E-01
DAV:  10    -0.256633153618E+04    0.89488E-03   -0.38285E-03  2136   0.140E-01    0.343E-01
DAV:  11    -0.256633071323E+04    0.82294E-03   -0.37460E-03  2032   0.110E-01    0.232E-01
DAV:  12    -0.256632947772E+04    0.12355E-02   -0.50855E-03  2328   0.229E-01    0.127E-01
DAV:  13    -0.256632977507E+04   -0.29735E-03   -0.59499E-03  1944   0.129E-01    0.159E-01
DAV:  14    -0.256632974245E+04    0.32620E-04   -0.10639E-03  1520   0.654E-02
   1 F= -.25663297E+04 E0= -.25663297E+04  d E =-.150519E-14  mag=     5.0000

  free  energy   TOTEN  =     -2566.32974245 eV
  energy  without entropy=    -2566.32974245  energy(sigma->0) =    -2566.32974245
```

At this charge every ion could keep its nominal one. It started from PET-MAD's structure, slightly shaken. In 13 steps F fell by 0.28 eV, E0 ended at −2566.3297 eV, and the largest force ended at 0.038 eV/Å. The cell's moment is 5.00 μB, against 0.00 without the defect. The relaxation and the second sampling of k took 93 min of wall time on 16 CPU cores.

Its atoms are Cl 1 to 8, Sc 9 to 11, Fe 12 to 16, Br 17 to 64 and Tl 65 to 96. These are the relaxed atoms nearest to the defect, and any others that moved far, with the moments that VASP found in their spheres.

| Atom | From the defect (Å) | Offset x, y, z (Å) | Moved (Å) | Moment (μB) |
|---|---|---|---|---|
| Fe12 (the defect's) | 0.00 | 0.00 0.00 0.00 | 0.04 | 4.07 |
| Cl7 | 2.37 | −1.37 1.51 1.20 | 0.08 | 0.10 |
| Cl1 | 2.38 | 1.90 1.25 0.71 | 0.13 | 0.10 |
| Br32 | 2.56 | 1.33 −1.60 −1.49 | 0.14 | 0.09 |
| Br49 | 2.57 | −2.09 −1.42 −0.45 | 0.08 | 0.10 |
| Br21 | 2.59 | −0.25 1.50 −2.10 | 0.10 | 0.10 |
| Br19 | 2.60 | 0.43 −1.53 2.06 | 0.10 | 0.10 |
| Tl86 | 4.10 | 0.41 1.26 3.88 | 0.04 | 0.00 |
| Tl69 | 4.16 | 3.51 1.05 −1.96 | 0.05 | 0.00 |
| Tl85 | 4.20 | −3.55 1.07 −1.99 | 0.01 | 0.00 |
| Tl80 | 4.26 | 0.34 4.24 −0.24 | 0.04 | 0.00 |
| Tl83 | 4.28 | −3.23 −0.61 2.73 | 0.04 | 0.00 |
| Tl77 | 4.52 | 2.55 −3.69 0.62 | 0.04 | 0.00 |
| Tl74 | 4.64 | −1.03 −3.61 −2.72 | 0.03 | 0.00 |

VASP's levels round the last filled one were these, in eV.

```
 spin component 1
 k-point     1 :       0.2300   -0.1050   -0.2500
  band No.  band energies     occupation
    438       0.9319      1.00000
    439       0.9940      1.00000
    440       1.0052      1.00000
    441       1.0333      1.00000
    442       1.0559      1.00000
    443       1.0938      1.00000
    444       2.6908      0.00000
    445       2.6964      0.00000
    446       2.7069      0.00000
    447       2.7199      0.00000
    448       2.7224      0.00000
    449       2.7344      0.00000
 spin component 2
 k-point     1 :       0.2300   -0.1050   -0.2500
  band No.  band energies     occupation
    433       0.9341      1.00000
    434       0.9773      1.00000
    435       0.9868      1.00000
    436       1.0452      1.00000
    437       1.0660      1.00000
    438       1.0943      1.00000
    439       2.6560      0.00000
    440       2.6662      0.00000
    441       2.6935      0.00000
    442       2.7031      0.00000
    443       2.7161      0.00000
    444       2.7253      0.00000
```

The mean potential at the atoms differs from the perfect cell's so that +0.019 eV is added to each, and the perfect cell's highest filled level, 1.111 eV, is taken away. The shares are from VASP's projections on the atoms.

| Spin | Band | Level (eV) | Filling | Atoms spanned | Largest shares |
|---|---|---|---|---|---|
| up | 443 | 0.00 | 1.00 | 48.4 | Br40 4%, Br38 4%, Tl88 4% |
| up | 444 | 1.60 | 0.00 | 2.9 | Fe16 45%, Fe14 37%, Br42 3% |
| down | 438 | 0.00 | 1.00 | 49.2 | Br62 4%, Br40 4%, Br64 4% |
| down | 439 | 1.56 | 0.00 | 2.9 | Fe12 54%, Fe15 19%, Fe13 11% |

E_defect − E_perfect = −2566.3297 − (−2569.5917) = 3.262 eV.

With the second sampling of k the same atoms gave this.

```
   1 F= -.25662501E+04 E0= -.25662501E+04  d E =-.141675E-15  mag=     4.9999
```

There the difference is −2566.2501 − (−2569.5137) = 3.264 eV. The error bar is √(0.002² + 0.001²), which is rounded to 0.01 eV.

Against the pure elements, with E_F = 0, E_f = 3.262 + (−11.085) − (−12.375) = 4.55 ± 0.01 eV. It becomes 4.55 + (−7.38) − (−2.89) = 0.06 eV when fixed by the rival phases.

##### Charge −1

VASP printed this energy after each step of the relaxation, in eV, and then these last iterations.

```
   1 F= -.25640845E+04 E0= -.25640845E+04  d E =-.255935E-46  mag=     4.0000
   1 F= -.25644222E+04 E0= -.25644222E+04  d E =-.256442E+04  mag=     4.0024
   2 F= -.25644517E+04 E0= -.25644517E+04  d E =-.256445E+04  mag=     3.9973
   3 F= -.25644649E+04 E0= -.25644649E+04  d E =-.256446E+04  mag=     4.0000
   4 F= -.25644685E+04 E0= -.25644685E+04  d E =-.256447E+04  mag=     4.0011
   5 F= -.25644674E+04 E0= -.25644674E+04  d E =-.256447E+04  mag=     4.0027
   6 F= -.25644703E+04 E0= -.25644703E+04  d E =-.256447E+04  mag=     3.9990
   7 F= -.25644651E+04 E0= -.25644651E+04  d E =-.256447E+04  mag=     3.9983
   8 F= -.25644701E+04 E0= -.25644701E+04  d E =-.256447E+04  mag=     3.9997
   9 F= -.25644474E+04 E0= -.25644474E+04  d E =-.256445E+04  mag=     3.9996
   1 F= -.25644708E+04 E0= -.25644708E+04  d E =-.901486E-15  mag=     4.0000

       N       E                     dE             d eps       ncg     rms          rms(c)
...
DAV:  13    -0.256447477775E+04   -0.26437E-02   -0.42529E-02  2048   0.321E-01    0.435E-01
DAV:  14    -0.256447340376E+04    0.13740E-02   -0.53645E-03  2272   0.146E-01    0.358E-01
DAV:  15    -0.256447162399E+04    0.17798E-02   -0.35533E-03  2064   0.180E-01    0.227E-01
DAV:  16    -0.256447053038E+04    0.10936E-02   -0.58270E-03  2304   0.239E-01    0.143E-01
DAV:  17    -0.256447076759E+04   -0.23721E-03   -0.32266E-03  1864   0.992E-02    0.108E-01
DAV:  18    -0.256447077646E+04   -0.88657E-05   -0.27060E-04   976   0.458E-02
   1 F= -.25644708E+04 E0= -.25644708E+04  d E =-.901486E-15  mag=     4.0000

  free  energy   TOTEN  =     -2564.47077646 eV
  energy  without entropy=    -2564.47077646  energy(sigma->0) =    -2564.47077646
```

It has 1 electron more than the nominal charges would give. It started from the perfect crystal's positions, with the bonds round one or two ions bent to hold the extra charge, slightly shaken. In 11 steps F fell by 0.39 eV, E0 ended at −2564.4708 eV, and the largest force ended at 0.060 eV/Å. The cell's moment is 4.00 μB, against 0.00 without the defect. The relaxation took 319 min of wall time on 16 CPU cores.

Its atoms are Cl 1 to 8, Sc 9 to 11, Fe 12 to 16, Br 17 to 64 and Tl 65 to 96. These are the relaxed atoms nearest to the defect, and any others that moved far, with the moments that VASP found in their spheres.

| Atom | From the defect (Å) | Offset x, y, z (Å) | Moved (Å) | Moment (μB) |
|---|---|---|---|---|
| Fe12 (the defect's) | 0.00 | 0.00 0.00 0.00 | 0.02 | 3.69 |
| Cl7 | 2.41 | −1.44 1.56 1.15 | 0.07 | 0.04 |
| Cl1 | 2.52 | 1.95 1.39 0.79 | 0.08 | 0.02 |
| Br32 | 2.61 | 1.31 −1.64 −1.55 | 0.08 | 0.03 |
| Br19 | 2.69 | 0.47 −1.58 2.13 | 0.03 | 0.02 |
| Br49 | 2.70 | −2.18 −1.54 −0.42 | 0.06 | 0.02 |
| Br21 | 2.74 | −0.22 1.60 −2.22 | 0.07 | 0.02 |
| Tl86 | 3.98 | 0.38 1.24 3.77 | 0.14 | 0.00 |
| Tl69 | 4.03 | 3.38 1.06 −1.92 | 0.15 | 0.00 |
| Tl85 | 4.06 | −3.43 1.00 −1.93 | 0.19 | 0.00 |
| Tl80 | 4.14 | 0.31 4.12 −0.23 | 0.15 | 0.00 |
| Tl83 | 4.20 | −3.20 −0.61 2.65 | 0.13 | 0.00 |
| Tl77 | 4.45 | 2.47 −3.65 0.62 | 0.10 | −0.01 |
| Tl74 | 4.59 | −1.07 −3.57 −2.69 | 0.09 | 0.00 |

VASP's levels round the last filled one were these, in eV.

```
 spin component 1
 k-point     1 :       0.2300   -0.1050   -0.2500
  band No.  band energies     occupation
    438       0.9652      1.00000
    439       0.9942      1.00000
    440       1.0292      1.00000
    441       1.0488      1.00000
    442       1.0778      1.00000
    443       1.1201      1.00000
    444       2.6693      0.00000
    445       2.6756      0.00000
    446       2.6846      0.00000
    447       2.6978      0.00000
    448       2.7002      0.00000
    449       2.7185      0.00000
 spin component 2
 k-point     1 :       0.2300   -0.1050   -0.2500
  band No.  band energies     occupation
    434       0.9774      1.00000
    435       0.9938      1.00000
    436       1.0528      1.00000
    437       1.0762      1.00000
    438       1.1139      1.00000
    439       1.5136      1.00000
    440       2.6745      0.00000
    441       2.6872      0.00000
    442       2.6954      0.00000
    443       2.7059      0.00000
    444       2.7130      0.00000
    445       2.7301      0.00000
```

The mean potential at the atoms differs from the perfect cell's so that +0.013 eV is added to each, and the perfect cell's highest filled level, 1.111 eV, is taken away. The shares are from VASP's projections on the atoms.

| Spin | Band | Level (eV) | Filling | Atoms spanned | Largest shares |
|---|---|---|---|---|---|
| up | 443 | 0.02 | 1.00 | 36.6 | Tl68 7%, Br21 6%, Tl85 5% |
| up | 444 | 1.57 | 0.00 | 2.9 | Fe14 43%, Fe16 40%, Br24 3% |
| down | 439 | 0.42 | 1.00 | 1.4 | Fe12 83%, Br49 4%, Br21 3% |
| down | 440 | 1.58 | 0.00 | 2.9 | Fe15 50%, Fe13 29%, Br46 4% |

VASP's potentials at the atoms were these, in eV.

```
       1 -96.0004       2 -96.3930       3 -96.3879       4 -96.3867       5 -96.3595
       6 -96.3838       7 -96.1914       8 -96.3776       9 -53.9661      10 -53.9473
      11 -53.9524      12 -52.5503      13 -55.3946      14 -55.4098      15 -55.4048
      16 -55.4139      17 -67.8468      18 -67.8961      19 -67.5351      20 -67.8603
      21 -67.4825      22 -67.8964      23 -67.8575      24 -67.8956      25 -67.7916
      26 -67.8904      27 -68.0030      28 -67.7851      29 -67.9040      30 -67.9216
      31 -67.8764      32 -67.7410      33 -67.9029      34 -67.9197      35 -67.9346
      36 -68.0182      37 -67.4115      38 -67.3855      39 -67.4134      40 -67.3329
      41 -67.8249      42 -67.8795      43 -67.8260      44 -67.8847      45 -67.7751
      46 -67.9022      47 -67.8426      48 -67.9009      49 -67.4562      50 -67.9344
      51 -68.0158      52 -67.7996      53 -67.9045      54 -67.9348      55 -67.8966
      56 -67.9192      57 -67.9022      58 -67.9342      59 -67.8949      60 -68.0233
      61 -67.4043      62 -67.3613      63 -67.4000      64 -67.3487      65 -92.4017
      66 -92.5220      67 -92.4195      68 -92.3043      69 -92.3038      70 -92.5020
      71 -92.4988      72 -92.3621      73 -92.6576      74 -92.6009      75 -92.6374
      76 -92.6666      77 -92.4988      78 -92.5372      79 -92.5867      80 -92.4651
      81 -92.4087      82 -92.5338      83 -92.4264      84 -92.3419      85 -92.2747
      86 -92.4149      87 -92.4777      88 -92.3599      89 -92.6212      90 -92.6851
      91 -92.6378      92 -92.6384      93 -92.5392      94 -92.5432      95 -92.5585
      96 -92.5330
```

The point-charge model gives +0.090 eV for the images. Beyond 7.11 Å the 51 far atoms' potentials differ from the model's by +0.007 V, with a scatter of 0.017 V. So E_corr = 0.090 − (−1)(0.007) = +0.097 eV.

E_defect − E_perfect = −2564.4708 − (−2569.5917) = 5.121 eV.

The error bar lacks the part for the sampling of k, which wasn't measured. The error bar is √(0.000² + 0.017² + 0.028²), which is rounded to 0.03 eV.

Against the pure elements, with E_F = 0, E_f = 5.121 + (0.097) + (−11.085) − (−12.375) + (−1)(1.107) = 5.40 ± 0.03 eV. It becomes 5.40 + (−7.38) − (−2.89) = 0.91 eV when fixed by the rival phases.

##### Its transition levels

Its lowest states cross where E_F = (5.40 − (4.55))/1 = 0.85 eV, from 0 to −1.

#### The Fe-on-Tl antisite, on site Tl4

##### Charge +2

VASP printed this energy after each step of the relaxation, in eV, and then these last iterations.

```
   1 F= -.25298719E+04 E0= -.25298683E+04  d E =-.734337E-02  mag=     5.0000
   1 F= -.25308905E+04 E0= -.25308887E+04  d E =-.253089E+04  mag=     5.0000
   2 F= -.25314648E+04 E0= -.25314640E+04  d E =-.253146E+04  mag=     5.0000
   3 F= -.25314366E+04 E0= -.25314364E+04  d E =-.253144E+04  mag=     5.0000
   4 F= -.25316147E+04 E0= -.25316142E+04  d E =-.253161E+04  mag=     5.0000
   5 F= -.25317004E+04 E0= -.25317003E+04  d E =-.253170E+04  mag=     5.0000
   1 F= -.25317197E+04 E0= -.25317196E+04  d E =-.187119E-03  mag=     5.0000
   1 F= -.25317140E+04 E0= -.25317139E+04  d E =-.207306E-03  mag=     5.0000
   1 F= -.25318668E+04 E0= -.25318667E+04  d E =-.253187E+04  mag=     5.0000
   2 F= -.25319006E+04 E0= -.25319004E+04  d E =-.253190E+04  mag=     5.0000
   3 F= -.25319199E+04 E0= -.25319197E+04  d E =-.253192E+04  mag=     5.0000
   4 F= -.25319504E+04 E0= -.25319504E+04  d E =-.253195E+04  mag=     5.0000
   5 F= -.25319834E+04 E0= -.25319834E+04  d E =-.253198E+04  mag=     5.0000
   6 F= -.25320235E+04 E0= -.25320235E+04  d E =-.253202E+04  mag=     5.0000
   7 F= -.25321318E+04 E0= -.25321318E+04  d E =-.253213E+04  mag=     5.0000
   8 F= -.25322101E+04 E0= -.25322101E+04  d E =-.253221E+04  mag=     5.0000
   9 F= -.25322547E+04 E0= -.25322547E+04  d E =-.253225E+04  mag=     5.0000
  10 F= -.25321863E+04 E0= -.25321863E+04  d E =-.253219E+04  mag=     5.0000
  11 F= -.25322111E+04 E0= -.25322111E+04  d E =-.253221E+04  mag=     5.0000
  12 F= -.25322648E+04 E0= -.25322648E+04  d E =-.253226E+04  mag=     5.0000
  13 F= -.25322973E+04 E0= -.25322973E+04  d E =-.253230E+04  mag=     5.0000
  14 F= -.25323057E+04 E0= -.25323057E+04  d E =-.253231E+04  mag=     5.0000
  15 F= -.25323102E+04 E0= -.25323102E+04  d E =-.253231E+04  mag=     5.0000
  16 F= -.25323143E+04 E0= -.25323143E+04  d E =-.253231E+04  mag=     5.0000
  17 F= -.25323130E+04 E0= -.25323130E+04  d E =-.253231E+04  mag=     5.0000
  18 F= -.25323161E+04 E0= -.25323161E+04  d E =-.253232E+04  mag=     5.0000
   1 F= -.25323213E+04 E0= -.25323213E+04  d E =-.457093E-11  mag=     5.0000

       N       E                     dE             d eps       ncg     rms          rms(c)
...
DAV:   5    -0.253232212204E+04   -0.65422E-02   -0.72628E-02  2550   0.458E-01    0.714E-01
DAV:   6    -0.253232169894E+04    0.42310E-03   -0.75519E-03  2445   0.224E-01    0.383E-01
DAV:   7    -0.253232080976E+04    0.88918E-03   -0.31432E-03  2085   0.128E-01    0.281E-01
DAV:   8    -0.253232082116E+04   -0.11399E-04   -0.39533E-03  2220   0.159E-01    0.117E-01
DAV:   9    -0.253232115083E+04   -0.32967E-03   -0.13442E-03  1710   0.721E-02    0.115E-01
DAV:  10    -0.253232134016E+04   -0.18933E-03   -0.28239E-04  1095   0.485E-02
   1 F= -.25323213E+04 E0= -.25323213E+04  d E =-.457093E-11  mag=     5.0000

  free  energy   TOTEN  =     -2532.32134016 eV
  energy  without entropy=    -2532.32134016  energy(sigma->0) =    -2532.32134016
```

At this charge every ion could keep its nominal one. It started from the perfect crystal's positions, slightly shaken. In 27 steps F fell by 2.45 eV, E0 ended at −2532.3213 eV, and the largest force ended at 0.042 eV/Å. The cell's moment is 5.00 μB, against 0.00 without the defect. The last 20 of those steps, a run of their own, and the second sampling of k took 115 min of wall time on 60 CPU cores.

Its atoms are Cl 1 to 8, Sc 9 to 12, Fe 13 to 17, Br 18 to 65 and Tl 66 to 96. These are the relaxed atoms nearest to the defect, and any others that moved far, with the moments that VASP found in their spheres.

| Atom | From the defect (Å) | Offset x, y, z (Å) | Moved (Å) | Moment (μB) |
|---|---|---|---|---|
| Fe15 (the defect's) | 0.00 | 0.00 0.00 0.00 | 1.39 | 3.69 |
| Br41 | 2.48 | 0.60 −2.36 0.48 | 0.37 | 0.04 |
| Br34 | 2.59 | −0.48 2.54 −0.18 | 0.57 | 0.11 |
| Br32 | 2.60 | −1.39 −0.21 −2.19 | 0.19 | 0.11 |
| Br27 | 2.61 | 2.19 0.27 −1.39 | 0.26 | 0.10 |
| Br45 | 2.66 | −2.38 −0.05 1.19 | 0.30 | 0.10 |
| Fe16 | 3.37 | −2.83 1.61 −0.87 | 0.06 | 4.04 |
| Tl73 | 4.16 | 0.58 −2.92 −2.91 | 0.22 | 0.00 |
| Br33 | 4.28 | 1.16 −0.59 4.08 | 0.18 | 0.01 |
| Tl70 | 4.33 | 0.41 2.23 −3.69 | 0.14 | 0.00 |
| Tl74 | 4.33 | −1.26 −2.64 3.20 | 0.13 | 0.00 |
| Br22 | 4.47 | −0.47 2.58 3.61 | 0.06 | 0.00 |
| Tl94 | 4.47 | −3.42 −2.77 −0.79 | 0.23 | 0.00 |
| Br28 | 4.49 | 3.01 3.25 0.75 | 0.17 | 0.11 |
| Br47 | 5.13 | −2.88 3.18 −2.80 | 0.36 | 0.12 |

These pairs are much closer than any of their kind in the perfect crystal: Fe–Fe at 3.37 Å.

VASP's levels round the last filled one were these, in eV.

```
 spin component 1
 k-point     1 :       0.2300   -0.1050   -0.2500
  band No.  band energies     occupation
    436       0.8816      1.00000
    437       0.9232      1.00000
    438       0.9488      1.00000
    439       0.9747      1.00000
    440       1.0119      1.00000
    441       1.0577      1.00000
    442       2.6284      0.00000
    443       2.6411      0.00000
    444       2.6555      0.00000
    445       2.6693      0.00000
    446       2.6808      0.00000
    447       2.7026      0.00000
 spin component 2
 k-point     1 :       0.2300   -0.1050   -0.2500
  band No.  band energies     occupation
    431       0.8976      1.00000
    432       0.9056      1.00000
    433       0.9351      1.00000
    434       0.9762      1.00000
    435       0.9898      1.00000
    436       1.0571      1.00000
    437       1.2646      0.00000
    438       2.4754      0.00000
    439       2.5081      0.00000
    440       2.5344      0.00000
    441       2.5638      0.00000
    442       2.5812      0.00000
```

The mean potential at the atoms differs from the perfect cell's so that +0.077 eV is added to each, and the perfect cell's highest filled level, 1.111 eV, is taken away. The shares are from VASP's projections on the atoms.

| Spin | Band | Level (eV) | Filling | Atoms spanned | Largest shares |
|---|---|---|---|---|---|
| up | 441 | 0.02 | 1.00 | 29.8 | Tl72 11%, Br39 5%, Tl88 5% |
| up | 442 | 1.59 | 0.00 | 1.9 | Fe17 72%, Fe14 14%, Br43 3% |
| down | 436 | 0.02 | 1.00 | 11.3 | Fe15 27%, Br64 5%, Br62 5% |
| down | 437 | 0.23 | 0.00 | 8.2 | Tl72 27%, Br39 15%, Br31 10% |
| down | 438 | 1.44 | 0.00 | 1.3 | Fe16 88% |
| down | 439 | 1.47 | 0.00 | 1.5 | Fe16 81%, Br47 4%, Br45 3% |

VASP's potentials at the atoms were these, in eV.

```
       1 -96.3530       2 -96.3496       3 -96.3590       4 -96.3783       5 -96.3854
       6 -96.4139       7 -96.3751       8 -96.3863       9 -53.9054      10 -54.0042
      11 -53.9528      12 -53.9587      13 -55.4408      14 -55.4278      15 -53.1377
      16 -55.5715      17 -55.4647      18 -67.8348      19 -67.9010      20 -67.8251
      21 -67.9026      22 -67.6619      23 -67.8990      24 -67.8605      25 -67.8959
      26 -67.8157      27 -68.0982      28 -68.0089      29 -67.8211      30 -67.9111
      31 -68.2012      32 -68.2874      33 -67.7334      34 -68.3026      35 -68.1169
      36 -68.0593      37 -68.0319      38 -67.4299      39 -67.8540      40 -67.4353
      41 -67.9227      42 -67.7975      43 -67.9722      44 -67.8048      45 -68.1659
      46 -67.7834      47 -68.1104      48 -67.8313      49 -68.1041      50 -67.7812
      51 -68.1009      52 -68.2259      53 -67.7741      54 -67.9158      55 -67.9447
      56 -67.9200      57 -67.8831      58 -67.9964      59 -67.9668      60 -67.8855
      61 -68.0264      62 -67.4196      63 -67.3742      64 -67.3542      65 -67.3621
      66 -92.4497      67 -92.4339      68 -92.4900      69 -92.3664      70 -92.4797
      71 -92.4224      72 -92.9632      73 -92.6993      74 -92.5601      75 -92.6720
      76 -92.5884      77 -92.5008      78 -92.5424      79 -92.5755      80 -92.4585
      81 -92.3378      82 -92.5188      83 -92.4488      84 -92.3260      85 -92.3411
      86 -92.5026      87 -92.4502      88 -92.2954      89 -92.5791      90 -92.6107
      91 -92.6213      92 -92.6857      93 -92.5281      94 -92.4680      95 -92.5868
      96 -92.4928
```

The point-charge model gives +0.360 eV for the images. Beyond 7.11 Å the 54 far atoms' potentials differ from the model's by +0.132 V, with a scatter of 0.129 V. So E_corr = 0.360 − (+2)(0.132) = +0.096 eV.

E_defect − E_perfect = −2532.3213 − (−2569.5917) = 37.270 eV.

With the second sampling of k the same atoms gave this.

```
   1 F= -.25322781E+04 E0= -.25322781E+04  d E =-.319983E-21  mag=     5.0000
```

There the difference is −2532.2781 − (−2569.5137) = 37.236 eV. The error bar is √(0.035² + 0.258² + 0.001²), which is rounded to 0.26 eV.

Against the pure elements, with E_F = 0, E_f = 37.270 + (0.096) + (−52.817) − (−12.375) + (+2)(1.107) = −0.86 ± 0.26 eV. It becomes −0.86 + (−1.68) − (−2.89) = 0.35 eV when fixed by the rival phases.

##### Charge +1

VASP printed this energy after each step of the relaxation, in eV, and then these last iterations.

```
   1 F= -.25279365E+04 E0= -.25279365E+04  d E =-.665253E-12  mag=     4.0000
   1 F= -.25293808E+04 E0= -.25293808E+04  d E =-.252938E+04  mag=     4.0000
   2 F= -.25302136E+04 E0= -.25302136E+04  d E =-.253021E+04  mag=     4.0000
   3 F= -.25305385E+04 E0= -.25305385E+04  d E =-.253054E+04  mag=     4.0000
   4 F= -.25306568E+04 E0= -.25306568E+04  d E =-.253066E+04  mag=     4.0000
   5 F= -.25306532E+04 E0= -.25306532E+04  d E =-.253065E+04  mag=     4.0000
   6 F= -.25308370E+04 E0= -.25308370E+04  d E =-.253084E+04  mag=     4.0000
   7 F= -.25309396E+04 E0= -.25309396E+04  d E =-.253094E+04  mag=     4.0000
   8 F= -.25310839E+04 E0= -.25310839E+04  d E =-.253108E+04  mag=     4.0000
   9 F= -.25310876E+04 E0= -.25310876E+04  d E =-.253109E+04  mag=     4.0000
  10 F= -.25311955E+04 E0= -.25311955E+04  d E =-.253120E+04  mag=     4.0000
  11 F= -.25311566E+04 E0= -.25311566E+04  d E =-.253116E+04  mag=     4.0000
  12 F= -.25312130E+04 E0= -.25312130E+04  d E =-.253121E+04  mag=     4.0000
  13 F= -.25311618E+04 E0= -.25311618E+04  d E =-.253116E+04  mag=     4.0000
  14 F= -.25312162E+04 E0= -.25312162E+04  d E =-.253122E+04  mag=     4.0000
  15 F= -.25312147E+04 E0= -.25312147E+04  d E =-.253121E+04  mag=     4.0000
  16 F= -.25312182E+04 E0= -.25312182E+04  d E =-.253122E+04  mag=     4.0000
  17 F= -.25312199E+04 E0= -.25312199E+04  d E =-.253122E+04  mag=     4.0000
  18 F= -.25312269E+04 E0= -.25312269E+04  d E =-.253123E+04  mag=     4.0000
  19 F= -.25309785E+04 E0= -.25309785E+04  d E =-.253098E+04  mag=     4.0000
   1 F= -.25312281E+04 E0= -.25312281E+04  d E =-.975104E-13  mag=     4.0000

       N       E                     dE             d eps       ncg     rms          rms(c)
DAV:   1    -0.253122810462E+04   -0.25312E+04   -0.50380E-04   984   0.692E-02    0.595E-02
DAV:   2    -0.253122811765E+04   -0.13030E-04   -0.19135E-04   984   0.497E-02    0.502E-02
DAV:   3    -0.253122812639E+04   -0.87400E-05   -0.92797E-05   984   0.290E-02
   1 F= -.25312281E+04 E0= -.25312281E+04  d E =-.975104E-13  mag=     4.0000

  free  energy   TOTEN  =     -2531.22812639 eV
  energy  without entropy=    -2531.22812639  energy(sigma->0) =    -2531.22812639
```

It has 1 electron more than the nominal charges would give. It started from the perfect crystal's positions, with the bonds round one or two ions bent to hold the extra charge, slightly shaken. In 21 steps F fell by 3.29 eV, E0 ended at −2531.2281 eV, and the largest force ended at 0.121 eV/Å. The cell's moment is 4.00 μB, against 0.00 without the defect. The relaxation and the second sampling of k took 277 min of wall time on 16 CPU cores.

Its atoms are Cl 1 to 8, Sc 9 to 12, Fe 13 to 17, Br 18 to 65 and Tl 66 to 96. These are the relaxed atoms nearest to the defect, and any others that moved far, with the moments that VASP found in their spheres.

| Atom | From the defect (Å) | Offset x, y, z (Å) | Moved (Å) | Moment (μB) |
|---|---|---|---|---|
| Fe15 (the defect's) | 0.00 | 0.00 0.00 0.00 | 1.48 | 3.68 |
| Br41 | 2.47 | 0.58 −2.33 0.59 | 0.38 | 0.04 |
| Br32 | 2.55 | −1.41 −0.20 −2.12 | 0.22 | 0.11 |
| Br34 | 2.58 | −0.48 2.54 −0.07 | 0.59 | 0.11 |
| Br27 | 2.59 | 2.20 0.28 −1.33 | 0.21 | 0.10 |
| Br45 | 2.72 | −2.40 −0.06 1.28 | 0.31 | 0.10 |
| Fe16 | 3.33 | −2.83 1.60 −0.74 | 0.06 | 4.04 |
| Tl73 | 4.11 | 0.57 −2.93 −2.83 | 0.24 | 0.00 |
| Tl70 | 4.29 | 0.40 2.26 −3.62 | 0.15 | 0.00 |
| Tl74 | 4.41 | −1.28 −2.63 3.31 | 0.14 | 0.00 |
| Br33 | 4.42 | 1.12 −0.62 4.23 | 0.12 | 0.00 |
| Tl94 | 4.46 | −3.42 −2.78 −0.67 | 0.23 | 0.00 |
| Br28 | 4.49 | 2.98 3.26 0.83 | 0.14 | 0.11 |
| Br22 | 4.57 | −0.46 2.58 3.75 | 0.03 | 0.00 |
| Br47 | 5.07 | −2.90 3.17 −2.68 | 0.36 | 0.12 |

These pairs are much closer than any of their kind in the perfect crystal: Fe–Fe at 3.33 Å.

VASP's levels round the last filled one were these, in eV.

```
 spin component 1
 k-point     1 :       0.2300   -0.1050   -0.2500
  band No.  band energies     occupation
    436       0.8967      1.00000
    437       0.9351      1.00000
    438       0.9619      1.00000
    439       0.9976      1.00000
    440       1.0200      1.00000
    441       1.0589      1.00000
    442       2.6786      0.00000
    443       2.6904      0.00000
    444       2.6991      0.00000
    445       2.7129      0.00000
    446       2.7189      0.00000
    447       2.7330      0.00000
 spin component 2
 k-point     1 :       0.2300   -0.1050   -0.2500
  band No.  band energies     occupation
    432       0.8966      1.00000
    433       0.9352      1.00000
    434       0.9738      1.00000
    435       0.9903      1.00000
    436       1.0256      1.00000
    437       1.0528      1.00000
    438       2.4659      0.00000
    439       2.4979      0.00000
    440       2.5226      0.00000
    441       2.5455      0.00000
    442       2.5645      0.00000
    443       2.6610      0.00000
```

The mean potential at the atoms differs from the perfect cell's so that +0.061 eV is added to each, and the perfect cell's highest filled level, 1.111 eV, is taken away. The shares are from VASP's projections on the atoms.

| Spin | Band | Level (eV) | Filling | Atoms spanned | Largest shares |
|---|---|---|---|---|---|
| up | 441 | 0.01 | 1.00 | 29.4 | Br39 10%, Tl72 9%, Tl88 5% |
| up | 442 | 1.63 | 0.00 | 3.2 | Fe14 43%, Fe17 36%, Br19 4% |
| down | 437 | 0.00 | 1.00 | 30.2 | Br39 10%, Tl72 9%, Tl88 5% |
| down | 438 | 1.42 | 0.00 | 1.3 | Fe16 88% |
| down | 439 | 1.45 | 0.00 | 1.4 | Fe16 86%, Fe13 3%, Br52 3% |
| down | 440 | 1.47 | 0.00 | 2.2 | Fe16 66%, Fe13 12%, Br52 5% |

VASP's potentials at the atoms were these, in eV.

```
       1 -96.3979       2 -96.3806       3 -96.4109       4 -96.3712       5 -96.3997
       6 -96.3809       7 -96.3991       8 -96.4037       9 -53.9287      10 -53.9496
      11 -53.9643      12 -53.9596      13 -55.4572      14 -55.4009      15 -53.1531
      16 -55.5826      17 -55.3973      18 -67.7995      19 -67.8858      20 -67.8617
      21 -67.9010      22 -67.6973      23 -67.9017      24 -67.8359      25 -67.8929
      26 -67.8079      27 -68.1243      28 -68.0101      29 -67.8258      30 -67.8789
      31 -67.8983      32 -68.4015      33 -67.7410      34 -68.3472      35 -67.8957
      36 -67.8875      37 -68.0061      38 -67.4086      39 -67.3169      40 -67.4480
      41 -67.9740      42 -67.8241      43 -67.9010      44 -67.8314      45 -68.1796
      46 -67.7823      47 -68.0998      48 -67.8432      49 -67.8970      50 -67.8398
      51 -68.1192      52 -68.2451      53 -67.7313      54 -67.8893      55 -67.9217
      56 -67.9433      57 -67.9218      58 -67.9979      59 -67.8966      60 -67.8926
      61 -68.0040      62 -67.4280      63 -67.3886      64 -67.3796      65 -67.3780
      66 -92.5208      67 -92.4468      68 -92.5421      69 -92.2469      70 -92.5376
      71 -92.4281      72 -92.2598      73 -92.7092      74 -92.6029      75 -92.6249
      76 -92.5895      77 -92.4956      78 -92.5733      79 -92.5793      80 -92.4597
      81 -92.3435      82 -92.4771      83 -92.4738      84 -92.3766      85 -92.3964
      86 -92.5216      87 -92.4141      88 -92.2954      89 -92.6012      90 -92.6213
      91 -92.6079      92 -92.7477      93 -92.5378      94 -92.5207      95 -92.6115
      96 -92.4960
```

The point-charge model gives +0.090 eV for the images. Beyond 7.11 Å the 54 far atoms' potentials differ from the model's by +0.055 V, with a scatter of 0.028 V. So E_corr = 0.090 − (+1)(0.055) = +0.035 eV.

E_defect − E_perfect = −2531.2281 − (−2569.5917) = 38.364 eV.

With the second sampling of k the same atoms gave this.

```
   1 F= -.25309963E+04 E0= -.25309963E+04  d E =-.756853E-15  mag=     4.0000
```

There the difference is −2530.9963 − (−2569.5137) = 38.517 eV. The error bar is √(0.154² + 0.028² + 0.023²), which is rounded to 0.16 eV.

Against the pure elements, with E_F = 0, E_f = 38.364 + (0.035) + (−52.817) − (−12.375) + (+1)(1.107) = −0.94 ± 0.16 eV. It becomes −0.94 + (−1.68) − (−2.89) = 0.27 eV when fixed by the rival phases.

##### Charge 0

VASP printed this energy after each step of the relaxation, in eV, and then these last iterations.

```
   1 F= -.25289811E+04 E0= -.25289811E+04  d E =-.484396E-14  mag=     3.0002
   1 F= -.25294772E+04 E0= -.25294772E+04  d E =-.252948E+04  mag=     3.0014
   2 F= -.25295462E+04 E0= -.25295462E+04  d E =-.252955E+04  mag=     3.0009
   3 F= -.25295723E+04 E0= -.25295723E+04  d E =-.252957E+04  mag=     2.9994
   4 F= -.25295809E+04 E0= -.25295809E+04  d E =-.252958E+04  mag=     2.9988
   5 F= -.25295830E+04 E0= -.25295830E+04  d E =-.252958E+04  mag=     3.0000
   6 F= -.25295838E+04 E0= -.25295838E+04  d E =-.252958E+04  mag=     3.0010
   7 F= -.25295865E+04 E0= -.25295865E+04  d E =-.252959E+04  mag=     2.9999
   8 F= -.25295833E+04 E0= -.25295833E+04  d E =-.252958E+04  mag=     3.0001
   9 F= -.25295883E+04 E0= -.25295883E+04  d E =-.252959E+04  mag=     3.0001
  10 F= -.25295892E+04 E0= -.25295892E+04  d E =-.252959E+04  mag=     3.0002
  11 F= -.25295906E+04 E0= -.25295906E+04  d E =-.252959E+04  mag=     2.9998
   1 F= -.25295913E+04 E0= -.25295913E+04  d E =-.234836E-11  mag=     3.0000
   1 F= -.25295668E+04 E0= -.25295668E+04  d E =-.663848E-17  mag=     3.0002
   1 F= -.25295919E+04 E0= -.25295919E+04  d E =-.398943E-63  mag=     3.0000

       N       E                     dE             d eps       ncg     rms          rms(c)
...
DAV:  14    -0.252959656457E+04    0.18940E-03   -0.84540E-03  1936   0.159E-01    0.478E-01
DAV:  15    -0.252959520829E+04    0.13563E-02   -0.14554E-03  1680   0.102E-01    0.397E-01
DAV:  16    -0.252959177178E+04    0.34365E-02   -0.19263E-02  2360   0.322E-01    0.253E-01
DAV:  17    -0.252959246856E+04   -0.69679E-03   -0.74911E-03  1896   0.125E-01    0.239E-01
DAV:  18    -0.252959202350E+04    0.44507E-03   -0.56807E-04  1224   0.877E-02    0.193E-01
DAV:  19    -0.252959191450E+04    0.10899E-03   -0.18590E-03  1808   0.682E-02
   1 F= -.25295919E+04 E0= -.25295919E+04  d E =-.398943E-63  mag=     3.0000

  free  energy   TOTEN  =     -2529.59191450 eV
  energy  without entropy=    -2529.59191450  energy(sigma->0) =    -2529.59191450
```

It has 2 electrons more than the nominal charges would give. It started from PET-MAD's structure, with the bonds round one or two ions bent to hold the extra charge, slightly shaken. In 15 steps F fell by 0.61 eV, E0 ended at −2529.5919 eV, and the largest force ended at 0.034 eV/Å. The cell's moment is 3.00 μB, against 0.00 without the defect. The relaxation and the second sampling of k took 253 min of wall time on 16 CPU cores.

Its atoms are Cl 1 to 8, Sc 9 to 12, Fe 13 to 17, Br 18 to 65 and Tl 66 to 96. These are the relaxed atoms nearest to the defect, and any others that moved far, with the moments that VASP found in their spheres.

| Atom | From the defect (Å) | Offset x, y, z (Å) | Moved (Å) | Moment (μB) |
|---|---|---|---|---|
| Fe15 (the defect's) | 0.00 | 0.00 0.00 0.00 | 1.45 | 3.68 |
| Br41 | 2.51 | 0.69 −2.35 0.53 | 0.42 | 0.04 |
| Br34 | 2.56 | −0.43 2.52 −0.16 | 0.52 | 0.06 |
| Br32 | 2.57 | −1.31 −0.33 −2.18 | 0.26 | 0.05 |
| Br27 | 2.64 | 2.23 0.26 −1.39 | 0.25 | 0.10 |
| Br45 | 2.66 | −2.32 −0.16 1.30 | 0.30 | 0.04 |
| Fe16 | 3.31 | −2.82 1.52 −0.81 | 0.06 | 3.68 |
| Tl73 | 4.17 | 0.63 −2.95 −2.88 | 0.17 | 0.00 |
| Tl70 | 4.27 | 0.31 2.21 −3.64 | 0.09 | 0.00 |
| Tl74 | 4.35 | −1.20 −2.66 3.22 | 0.13 | 0.00 |
| Tl94 | 4.37 | −3.31 −2.75 −0.72 | 0.17 | 0.00 |
| Br33 | 4.40 | 1.22 −0.68 4.17 | 0.12 | 0.00 |
| Br22 | 4.47 | −0.37 2.50 3.68 | 0.03 | 0.00 |
| Br28 | 4.50 | 3.06 3.20 0.78 | 0.14 | 0.11 |

These pairs are much closer than any of their kind in the perfect crystal: Fe–Fe at 3.31 Å.

VASP's levels round the last filled one were these, in eV.

```
 spin component 1
 k-point     1 :       0.2300   -0.1050   -0.2500
  band No.  band energies     occupation
    436       0.9064      1.00000
    437       0.9355      1.00000
    438       0.9724      1.00000
    439       0.9922      1.00000
    440       1.0333      1.00000
    441       1.0531      1.00000
    442       2.6430      0.00000
    443       2.6558      0.00000
    444       2.6663      0.00000
    445       2.6788      0.00000
    446       2.6823      0.00000
    447       2.6971      0.00000
 spin component 2
 k-point     1 :       0.2300   -0.1050   -0.2500
  band No.  band energies     occupation
    433       0.9335      1.00000
    434       0.9538      1.00000
    435       0.9857      1.00000
    436       1.0321      1.00000
    437       1.0764      1.00000
    438       1.3311      1.00000
    439       2.6473      0.00000
    440       2.6686      0.00000
    441       2.6834      0.00000
    442       2.6963      0.00000
    443       2.7746      0.00000
    444       4.0114      0.00000
```

The mean potential at the atoms differs from the perfect cell's so that +0.026 eV is added to each, and the perfect cell's highest filled level, 1.111 eV, is taken away. The shares are from VASP's projections on the atoms.

| Spin | Band | Level (eV) | Filling | Atoms spanned | Largest shares |
|---|---|---|---|---|---|
| up | 441 | −0.03 | 1.00 | 42.9 | Br39 6%, Br63 5%, Br52 4% |
| up | 442 | 1.56 | 0.00 | 2.8 | Fe17 54%, Fe14 25%, Br49 5% |
| down | 438 | 0.25 | 1.00 | 1.9 | Fe16 72%, Br52 6%, Br47 5% |
| down | 439 | 1.56 | 0.00 | 1.7 | Fe13 76%, Br58 6%, Br27 5% |

E_defect − E_perfect = −2529.5919 − (−2569.5917) = 40.000 eV.

With the second sampling of k the same atoms gave this.

```
   1 F= -.25295235E+04 E0= -.25295235E+04  d E =-.209983E-16  mag=     3.0000
```

There the difference is −2529.5235 − (−2569.5137) = 39.990 eV. The error bar is √(0.010² + 0.006²), which is rounded to 0.01 eV.

Against the pure elements, with E_F = 0, E_f = 40.000 + (−52.817) − (−12.375) = −0.44 ± 0.01 eV. It becomes −0.44 + (−1.68) − (−2.89) = 0.77 eV when fixed by the rival phases.

##### Charge −1

VASP printed this energy after each step of the relaxation, in eV, and then these last iterations.

```
   1 F= -.25242335E+04 E0= -.25242319E+04  d E =-.321710E-02  mag=     2.0000
   1 F= -.25258484E+04 E0= -.25258484E+04  d E =-.252585E+04  mag=     2.0000
   2 F= -.25267306E+04 E0= -.25267306E+04  d E =-.252673E+04  mag=     2.0000
   3 F= -.25270008E+04 E0= -.25270008E+04  d E =-.252700E+04  mag=     2.0000
   4 F= -.25271778E+04 E0= -.25271778E+04  d E =-.252718E+04  mag=     2.0000
   5 F= -.25273656E+04 E0= -.25273656E+04  d E =-.252737E+04  mag=     2.0000
   6 F= -.25275335E+04 E0= -.25275335E+04  d E =-.252753E+04  mag=     2.0000
   1 F= -.25275464E+04 E0= -.25275464E+04  d E =-.168608E-13  mag=     2.0000
   1 F= -.25274674E+04 E0= -.25274674E+04  d E =-.233878E-32  mag=     2.0031
   1 F= -.25276581E+04 E0= -.25276581E+04  d E =-.252766E+04  mag=     2.0000
   2 F= -.25277253E+04 E0= -.25277253E+04  d E =-.252773E+04  mag=     2.0000
   3 F= -.25277431E+04 E0= -.25277431E+04  d E =-.252774E+04  mag=     2.0000
   4 F= -.25277460E+04 E0= -.25277460E+04  d E =-.252775E+04  mag=     2.0000
   5 F= -.25277409E+04 E0= -.25277409E+04  d E =-.252774E+04  mag=     2.0000
   6 F= -.25277410E+04 E0= -.25277410E+04  d E =-.252774E+04  mag=     2.0000
   7 F= -.25277429E+04 E0= -.25277429E+04  d E =-.252774E+04  mag=     2.0000
   1 F= -.25277474E+04 E0= -.25277474E+04  d E =-.493906E-30  mag=     2.0000
   1 F= -.25277211E+04 E0= -.25277211E+04  d E =-.532371E-34  mag=     2.0048
   1 F= -.25277576E+04 E0= -.25277576E+04  d E =-.180681E-49  mag=     2.0001
   1 F= -.25277626E+04 E0= -.25277626E+04  d E =-.247956E-48  mag=     2.0000
   1 F= -.25277703E+04 E0= -.25277703E+04  d E =-.106933E-36  mag=     2.0000
   1 F= -.25277825E+04 E0= -.25277825E+04  d E =-.722932E-40  mag=     1.9987

       N       E                     dE             d eps       ncg     rms          rms(c)
...
DAV:  12    -0.252778595511E+04    0.29680E-02   -0.62659E-02  2592   0.619E-01    0.442E-01
DAV:  13    -0.252778515188E+04    0.80323E-03   -0.12184E-02  2216   0.364E-01    0.380E-01
DAV:  14    -0.252778232651E+04    0.28254E-02   -0.97091E-03  2448   0.488E-01    0.166E-01
DAV:  15    -0.252778223453E+04    0.91979E-04   -0.82102E-03  2248   0.205E-01    0.145E-01
DAV:  16    -0.252778254556E+04   -0.31103E-03   -0.33489E-03  1696   0.138E-01    0.101E-01
DAV:  17    -0.252778254773E+04   -0.21658E-05   -0.29535E-04  1040   0.705E-02
   1 F= -.25277825E+04 E0= -.25277825E+04  d E =-.722932E-40  mag=     1.9987

  free  energy   TOTEN  =     -2527.78254773 eV
  energy  without entropy=    -2527.78254773  energy(sigma->0) =    -2527.78254773
```

It has 3 electrons more than the nominal charges would give. It started from the perfect crystal's positions, with the bonds round one or two ions bent to hold the extra charge, slightly shaken. In 22 steps F fell by 3.55 eV, E0 ended at −2527.7825 eV, and the largest force ended at 0.046 eV/Å. The cell's moment is 2.00 μB, against 0.00 without the defect. The last 14 of those steps, a run of their own, and the second sampling of k took 206 min of wall time on 16 CPU cores.

Its atoms are Cl 1 to 8, Sc 9 to 12, Fe 13 to 17, Br 18 to 65 and Tl 66 to 96. These are the relaxed atoms nearest to the defect, and any others that moved far, with the moments that VASP found in their spheres.

| Atom | From the defect (Å) | Offset x, y, z (Å) | Moved (Å) | Moment (μB) |
|---|---|---|---|---|
| Fe15 (the defect's) | 0.00 | 0.00 0.00 0.00 | 1.52 | 3.67 |
| Br27 | 2.54 | 2.17 0.22 −1.30 | 0.33 | 0.05 |
| Br32 | 2.57 | −1.33 −0.27 −2.18 | 0.31 | 0.05 |
| Br45 | 2.57 | −2.20 −0.06 1.34 | 0.39 | 0.05 |
| Br41 | 2.58 | 0.61 −2.44 0.54 | 0.26 | 0.02 |
| Br34 | 2.67 | −0.43 2.63 −0.19 | 0.48 | 0.05 |
| Fe16 | 3.33 | −2.77 1.66 −0.82 | 0.08 | 3.68 |
| Tl73 | 4.05 | 0.70 −2.84 −2.81 | 0.20 | −0.01 |
| Tl70 | 4.23 | 0.40 2.26 −3.56 | 0.03 | 0.00 |
| Tl94 | 4.29 | −3.31 −2.64 −0.70 | 0.19 | 0.00 |
| Tl74 | 4.33 | −1.16 −2.60 3.27 | 0.11 | 0.00 |
| Br33 | 4.41 | 1.23 −0.60 4.19 | 0.14 | 0.00 |
| Br22 | 4.52 | −0.35 2.59 3.69 | 0.04 | 0.00 |
| Br28 | 4.60 | 3.05 3.32 0.88 | 0.18 | 0.04 |

These pairs are much closer than any of their kind in the perfect crystal: Fe–Fe at 3.33 Å.

VASP's levels round the last filled one were these, in eV.

```
 spin component 1
 k-point     1 :       0.2300   -0.1050   -0.2500
  band No.  band energies     occupation
    436       0.9500      1.00000
    437       0.9626      1.00000
    438       0.9866      1.00000
    439       1.0184      1.00000
    440       1.0573      1.00000
    441       1.0921      1.00000
    442       2.6178      0.00000
    443       2.6245      0.00000
    444       2.6385      0.00000
    445       2.6498      0.00000
    446       2.6537      0.00000
    447       2.6695      0.00000
 spin component 2
 k-point     1 :       0.2300   -0.1050   -0.2500
  band No.  band energies     occupation
    434       0.9569      1.00000
    435       1.0005      1.00000
    436       1.0507      1.00000
    437       1.1204      1.00000
    438       1.3619      1.00000
    439       1.4481      1.00000
    440       3.9959      0.00000
    441       4.1352      0.00000
    442       4.2362      0.00000
    443       4.2646      0.00000
    444       4.2779      0.00000
    445       4.2964      0.00000
```

The mean potential at the atoms differs from the perfect cell's so that −0.008 eV is added to each, and the perfect cell's highest filled level, 1.111 eV, is taken away. The shares are from VASP's projections on the atoms.

| Spin | Band | Level (eV) | Filling | Atoms spanned | Largest shares |
|---|---|---|---|---|---|
| up | 441 | −0.03 | 1.00 | 29 | Tl84 8%, Br58 7%, Br52 6% |
| up | 442 | 1.50 | 0.00 | 2.9 | Fe17 41%, Fe14 41%, Br49 3% |
| down | 438 | 0.24 | 1.00 | 3 | Fe16 55%, Fe13 18%, Fe15 4% |
| down | 439 | 0.33 | 1.00 | 2.4 | Fe13 62%, Fe16 13%, Br58 6% |
| down | 440 | 2.88 | 0.00 | 1.4 | Fe15 84%, Fe16 4% |

VASP's potentials at the atoms were these, in eV.

```
       1 -96.4042       2 -96.4241       3 -96.4166       4 -96.4374       5 -96.4230
       6 -96.4190       7 -96.4019       8 -96.4443       9 -53.9504      10 -54.0022
      11 -53.9948      12 -54.0085      13 -52.6366      14 -55.4617      15 -53.0057
      16 -52.7620      17 -55.4508      18 -67.8643      19 -67.9439      20 -67.9018
      21 -67.4821      22 -67.7471      23 -67.5925      24 -67.8974      25 -67.9506
      26 -67.8258      27 -67.9966      28 -67.7408      29 -67.8714      30 -67.9535
      31 -67.9490      32 -68.0378      33 -67.8203      34 -67.9881      35 -67.9848
      36 -67.9325      37 -68.0830      38 -67.4088      39 -67.2892      40 -67.4729
      41 -67.8001      42 -67.8849      43 -67.9682      44 -67.9002      45 -68.0248
      46 -67.8573      47 -67.6166      48 -67.8890      49 -67.9664      50 -67.8662
      51 -67.7679      52 -67.7499      53 -67.7927      54 -67.9611      55 -67.9967
      56 -67.7524      57 -67.9567      58 -67.5586      59 -67.9795      60 -67.9310
      61 -68.0583      62 -67.4523      63 -67.3947      64 -67.4085      65 -67.3948
      66 -92.6002      67 -92.5526      68 -92.5193      69 -92.2337      70 -92.5287
      71 -92.5551      72 -92.3841      73 -92.7189      74 -92.6154      75 -92.6092
      76 -92.5607      77 -92.5897      78 -92.5946      79 -92.5683      80 -92.5422
      81 -92.4466      82 -92.5814      83 -92.4951      84 -92.2720      85 -92.4020
      86 -92.4993      87 -92.5324      88 -92.4013      89 -92.6310      90 -92.6051
      91 -92.6476      92 -92.7174      93 -92.6297      94 -92.5417      95 -92.4762
      96 -92.6130
```

Fe13, 4.7 Å away, lies 2.8 V from the far atoms' median, and its moment has gone from 4.04 to 3.68 μB, so it holds a carrier. So the alignment leaves out Br58.

The point-charge model gives +0.090 eV for the images. Beyond 7.11 Å the 52 remaining far atoms' potentials differ from the model's by +0.038 V, with a scatter of 0.040 V. So E_corr = 0.090 − (−1)(0.038) = +0.128 eV.

E_defect − E_perfect = −2527.7825 − (−2569.5917) = 41.809 eV.

With the second sampling of k the same atoms gave this.

```
   1 F= -.25277124E+04 E0= -.25277124E+04  d E =-.284334E-24  mag=     2.0000
```

There the difference is −2527.7124 − (−2569.5137) = 41.801 eV. The error bar is √(0.008² + 0.040² + 0.003²), which is rounded to 0.04 eV.

Against the pure elements, with E_F = 0, E_f = 41.809 + (0.128) + (−52.817) − (−12.375) + (−1)(1.107) = 0.39 ± 0.04 eV. It becomes 0.39 + (−1.68) − (−2.89) = 1.60 eV when fixed by the rival phases.

##### Its transition levels

Its lowest states cross where E_F = (−0.44 − (−0.94))/1 = 0.49 eV, from +1 to 0 and E_F = (0.39 − (−0.44))/1 = 0.83 eV, from 0 to −1.

#### The Br vacancy, on site Br11

##### Charge +1

VASP printed this energy after each step of the relaxation, in eV, and then these last iterations.

```
   1 F= -.25572312E+04 E0= -.25572312E+04  d E =-.147013E-13  mag=     0.0000
   1 F= -.25573924E+04 E0= -.25573924E+04  d E =-.255739E+04  mag=    -0.0000
   2 F= -.25574229E+04 E0= -.25574229E+04  d E =-.255742E+04  mag=    -0.0000
   3 F= -.25574388E+04 E0= -.25574388E+04  d E =-.255744E+04  mag=     0.0000
   4 F= -.25573962E+04 E0= -.25573962E+04  d E =-.255740E+04  mag=    -0.0000
   5 F= -.25574558E+04 E0= -.25574558E+04  d E =-.255746E+04  mag=    -0.0000
   6 F= -.25574603E+04 E0= -.25574603E+04  d E =-.255746E+04  mag=    -0.0000
   7 F= -.25574635E+04 E0= -.25574635E+04  d E =-.255746E+04  mag=    -0.0000
   8 F= -.25574691E+04 E0= -.25574691E+04  d E =-.255747E+04  mag=    -0.0000
   9 F= -.25574696E+04 E0= -.25574696E+04  d E =-.255747E+04  mag=    -0.0000
  10 F= -.25574661E+04 E0= -.25574661E+04  d E =-.255747E+04  mag=    -0.0000
  11 F= -.25574716E+04 E0= -.25574716E+04  d E =-.255747E+04  mag=    -0.0000
  12 F= -.25574331E+04 E0= -.25574331E+04  d E =-.255743E+04  mag=    -0.0000
  13 F= -.25574756E+04 E0= -.25574756E+04  d E =-.255748E+04  mag=    -0.0000
  14 F= -.25574770E+04 E0= -.25574770E+04  d E =-.255748E+04  mag=    -0.0000
  15 F= -.25574778E+04 E0= -.25574778E+04  d E =-.255748E+04  mag=    -0.0000
  16 F= -.25574776E+04 E0= -.25574776E+04  d E =-.255748E+04  mag=    -0.0000
  17 F= -.25574769E+04 E0= -.25574769E+04  d E =-.255748E+04  mag=    -0.0000
  18 F= -.25574777E+04 E0= -.25574777E+04  d E =-.255748E+04  mag=    -0.0000
  19 F= -.25574760E+04 E0= -.25574760E+04  d E =-.255748E+04  mag=    -0.0000
  20 F= -.25574785E+04 E0= -.25574785E+04  d E =-.255748E+04  mag=    -0.0000
   1 F= -.25574791E+04 E0= -.25574791E+04  d E =-.330174E-14  mag=    -0.0000

       N       E                     dE             d eps       ncg     rms          rms(c)
...
DAV:   4    -0.255747510535E+04    0.40501E-01   -0.30990E-01  2216   0.108E+00    0.644E-01
DAV:   5    -0.255748150199E+04   -0.63966E-02   -0.70862E-02  2368   0.405E-01    0.675E-01
DAV:   6    -0.255748116843E+04    0.33357E-03   -0.62836E-03  2160   0.175E-01    0.400E-01
DAV:   7    -0.255747901984E+04    0.21486E-02   -0.82945E-03  2248   0.223E-01    0.125E-01
DAV:   8    -0.255747919026E+04   -0.17042E-03   -0.36307E-03  1736   0.104E-01    0.118E-01
DAV:   9    -0.255747910709E+04    0.83167E-04   -0.28528E-04   928   0.486E-02
   1 F= -.25574791E+04 E0= -.25574791E+04  d E =-.330174E-14  mag=    -0.0000

  free  energy   TOTEN  =     -2557.47910709 eV
  energy  without entropy=    -2557.47910709  energy(sigma->0) =    -2557.47910709
```

At this charge every ion could keep its nominal one. It started from the perfect crystal's positions, slightly shaken. In 22 steps F fell by 0.25 eV, E0 ended at −2557.4791 eV, and the largest force ended at 0.019 eV/Å. The cell's moment is 0.00 μB, against 0.00 without the defect. The relaxation and the second sampling of k took 97 min of wall time on 16 CPU cores.

Its atoms are Cl 1 to 8, Sc 9 to 12, Fe 13 to 16, Br 17 to 63 and Tl 64 to 95. These are the relaxed atoms nearest to the defect, and any others that moved far, with the moments that VASP found in their spheres.

| Atom | From the defect (Å) | Offset x, y, z (Å) | Moved (Å) | Moment (μB) |
|---|---|---|---|---|
| Tl85 | 3.15 | −0.26 −2.95 1.05 | 0.11 | 0.00 |
| Tl79 | 3.19 | −0.13 −0.01 −3.18 | 0.19 | 0.00 |
| Tl94 | 3.21 | 1.11 −0.06 3.01 | 0.05 | 0.00 |
| Tl86 | 3.22 | −0.21 3.04 1.04 | 0.13 | 0.00 |
| Br52 | 3.64 | −2.11 2.45 −1.67 | 0.22 | −0.10 |
| Cl7 | 3.65 | −2.04 −2.54 −1.65 | 0.17 | 0.00 |
| Tl74 | 3.74 | 3.60 −0.13 −1.00 | 0.47 | 0.00 |
| Br34 | 3.80 | 1.32 2.84 −2.14 | 0.15 | −0.10 |
| Cl1 | 3.81 | 1.35 −2.84 −2.15 | 0.11 | 0.00 |
| Br46 | 4.08 | 3.19 2.07 1.50 | 0.06 | 0.00 |
| Br45 | 4.30 | 3.38 −2.09 1.64 | 0.07 | 0.09 |
| Tl90 | 4.39 | −4.24 −0.14 −1.13 | 0.28 | 0.00 |
| Br22 | 4.66 | −3.82 −2.05 1.70 | 0.07 | 0.09 |
| Br23 | 4.79 | −4.03 2.04 1.58 | 0.09 | 0.00 |

VASP's levels round the last filled one were these, in eV.

```
 spin component 1
 k-point     1 :       0.2300   -0.1050   -0.2500
  band No.  band energies     occupation
    433       0.8801      1.00000
    434       0.9187      1.00000
    435       0.9553      1.00000
    436       0.9804      1.00000
    437       0.9984      1.00000
    438       1.0529      1.00000
    439       2.6390      0.00000
    440       2.6562      0.00000
    441       2.6637      0.00000
    442       2.6814      0.00000
    443       2.6940      0.00000
    444       2.7110      0.00000
 spin component 2
 k-point     1 :       0.2300   -0.1050   -0.2500
  band No.  band energies     occupation
    433       0.8772      1.00000
    434       0.9154      1.00000
    435       0.9466      1.00000
    436       0.9902      1.00000
    437       0.9982      1.00000
    438       1.0476      1.00000
    439       2.6533      0.00000
    440       2.6663      0.00000
    441       2.6732      0.00000
    442       2.6854      0.00000
    443       2.6942      0.00000
    444       2.7058      0.00000
```

The mean potential at the atoms differs from the perfect cell's so that +0.056 eV is added to each, and the perfect cell's highest filled level, 1.111 eV, is taken away. The shares are from VASP's projections on the atoms.

| Spin | Band | Level (eV) | Filling | Atoms spanned | Largest shares |
|---|---|---|---|---|---|
| up | 438 | 0.00 | 1.00 | 42.4 | Br61 6%, Tl87 5%, Br63 5% |
| up | 439 | 1.58 | 0.00 | 2.1 | Fe14 67%, Fe16 10%, Br24 6% |
| down | 438 | −0.01 | 1.00 | 42 | Br61 6%, Br63 5%, Tl83 5% |
| down | 439 | 1.60 | 0.00 | 3.1 | Fe15 45%, Fe13 34%, Br43 4% |

VASP's potentials at the atoms were these, in eV.

```
       1 -96.3848       2 -96.3941       3 -96.3855       4 -96.3835       5 -96.3748
       6 -96.4254       7 -96.4039       8 -96.4162       9 -53.9977      10 -53.9664
      11 -53.9532      12 -53.9922      13 -55.4271      14 -55.4554      15 -55.4375
      16 -55.4141      17 -67.8191      18 -67.9472      19 -67.8937      20 -67.8719
      21 -67.8717      22 -67.8862      23 -67.8274      24 -67.9508      25 -67.7541
      26 -67.9300      27 -68.0352      28 -67.8129      29 -67.9301      30 -67.8922
      31 -67.9243      32 -67.9155      33 -67.9461      34 -67.9639      35 -67.9056
      36 -68.0250      37 -67.3950      38 -67.3889      39 -67.3576      40 -67.8337
      41 -67.8813      42 -67.8325      43 -67.8974      44 -67.8138      45 -67.9280
      46 -67.9002      47 -67.8861      48 -67.7900      49 -67.9610      50 -68.0771
      51 -67.7809      52 -67.9156      53 -67.9435      54 -67.9663      55 -67.9126
      56 -67.9249      57 -67.9062      58 -67.9999      59 -68.0177      60 -67.4842
      61 -67.3926      62 -67.3755      63 -67.3575      64 -92.3828      65 -92.4695
      66 -92.4158      67 -92.3350      68 -92.3604      69 -92.5018      70 -92.4608
      71 -92.3282      72 -92.6470      73 -92.7420      74 -92.7210      75 -92.5936
      76 -92.6082      77 -92.5621      78 -92.5517      79 -92.6607      80 -92.3618
      81 -92.4671      82 -92.4351      83 -92.3172      84 -92.3580      85 -92.7948
      86 -92.7139      87 -92.3321      88 -92.5593      89 -92.5957      90 -92.6721
      91 -92.6557      92 -92.5408      93 -92.4666      94 -92.8975      95 -92.5913
```

The point-charge model gives +0.090 eV for the images. Beyond 7.11 Å the 47 far atoms' potentials differ from the model's by +0.067 V, with a scatter of 0.029 V. So E_corr = 0.090 − (+1)(0.067) = +0.023 eV.

E_defect − E_perfect = −2557.4791 − (−2569.5917) = 12.113 eV.

With the second sampling of k the same atoms gave this.

```
   1 F= -.25573983E+04 E0= -.25573983E+04  d E =-.680624E-12  mag=    -0.0000
```

There the difference is −2557.3983 − (−2569.5137) = 12.115 eV. The error bar is √(0.003² + 0.029² + 0.006²), which is rounded to 0.03 eV.

Against the pure elements, with E_F = 0, E_f = 12.113 + (0.023) + (−13.062) + (+1)(1.107) = 0.18 ± 0.03 eV. It becomes 0.18 + (−0.23) = −0.04 eV when fixed by the rival phases.

##### Charge 0

VASP printed this energy after each step of the relaxation, in eV, and then these last iterations.

```
   1 F= -.25553979E+04 E0= -.25553979E+04  d E =-.371570E-12  mag=     1.0023
   1 F= -.25555976E+04 E0= -.25555976E+04  d E =-.255560E+04  mag=     1.0002
   2 F= -.25556314E+04 E0= -.25556314E+04  d E =-.255563E+04  mag=     0.9993
   3 F= -.25556467E+04 E0= -.25556467E+04  d E =-.255565E+04  mag=     1.0000
   4 F= -.25556557E+04 E0= -.25556557E+04  d E =-.255566E+04  mag=     1.0001
   5 F= -.25556598E+04 E0= -.25556598E+04  d E =-.255566E+04  mag=     0.9994
   6 F= -.25556601E+04 E0= -.25556601E+04  d E =-.255566E+04  mag=     1.0000
   7 F= -.25556652E+04 E0= -.25556652E+04  d E =-.255567E+04  mag=     1.0003
   8 F= -.25556656E+04 E0= -.25556656E+04  d E =-.255567E+04  mag=     1.0002
   9 F= -.25556686E+04 E0= -.25556686E+04  d E =-.255567E+04  mag=     1.0003
   1 F= -.25556688E+04 E0= -.25556688E+04  d E =-.158348E-14  mag=     1.0000

       N       E                     dE             d eps       ncg     rms          rms(c)
DAV:   1    -0.255566873440E+04   -0.25557E+04   -0.46958E-04  1016   0.759E-02    0.466E-02
DAV:   2    -0.255566876935E+04   -0.34949E-04   -0.29098E-04  1000   0.414E-02    0.393E-02
DAV:   3    -0.255566878433E+04   -0.14982E-04   -0.96008E-05   976   0.267E-02    0.269E-02
DAV:   4    -0.255566879020E+04   -0.58691E-05   -0.37400E-05   952   0.159E-02
   1 F= -.25556688E+04 E0= -.25556688E+04  d E =-.158348E-14  mag=     1.0000

  free  energy   TOTEN  =     -2555.66879020 eV
  energy  without entropy=    -2555.66879020  energy(sigma->0) =    -2555.66879020
```

It has 1 electron more than the nominal charges would give. It started from PET-MAD's structure, with the bonds round one or two ions bent to hold the extra charge, slightly shaken. In 11 steps F fell by 0.27 eV, E0 ended at −2555.6688 eV, and the largest force ended at 0.023 eV/Å. The cell's moment is 1.00 μB, against 0.00 without the defect. The relaxation took 319 min of wall time on 16 CPU cores.

Its atoms are Cl 1 to 8, Sc 9 to 12, Fe 13 to 16, Br 17 to 63 and Tl 64 to 95. These are the relaxed atoms nearest to the defect, and any others that moved far, with the moments that VASP found in their spheres.

| Atom | From the defect (Å) | Offset x, y, z (Å) | Moved (Å) | Moment (μB) |
|---|---|---|---|---|
| Tl85 | 3.16 | −0.26 −2.96 1.06 | 0.11 | 0.00 |
| Tl86 | 3.18 | −0.23 3.03 0.94 | 0.05 | 0.00 |
| Tl79 | 3.21 | −0.23 0.10 −3.20 | 0.12 | 0.00 |
| Tl94 | 3.23 | 1.11 −0.02 3.04 | 0.05 | 0.00 |
| Tl74 | 3.64 | 3.47 −0.08 −1.10 | 0.35 | 0.00 |
| Br34 | 3.65 | 1.37 2.69 −2.04 | 0.33 | −0.02 |
| Cl7 | 3.66 | −2.04 −2.56 −1.63 | 0.16 | 0.00 |
| Br52 | 3.66 | −2.15 2.43 −1.70 | 0.22 | −0.03 |
| Cl1 | 3.81 | 1.35 −2.84 −2.15 | 0.11 | 0.00 |
| Br46 | 4.07 | 3.17 2.05 1.53 | 0.05 | 0.00 |
| Br45 | 4.29 | 3.37 −2.08 1.64 | 0.07 | 0.09 |
| Tl90 | 4.34 | −4.20 −0.11 −1.11 | 0.24 | 0.00 |
| Br22 | 4.65 | −3.81 −2.06 1.70 | 0.06 | 0.09 |
| Br23 | 4.77 | −4.00 2.05 1.60 | 0.07 | 0.00 |

VASP's levels round the last filled one were these, in eV.

```
 spin component 1
 k-point     1 :       0.2300   -0.1050   -0.2500
  band No.  band energies     occupation
    434       0.9377      1.00000
    435       0.9575      1.00000
    436       0.9768      1.00000
    437       0.9891      1.00000
    438       1.0585      1.00000
    439       1.4156      1.00000
    440       2.6954      0.00000
    441       2.7043      0.00000
    442       2.7354      0.00000
    443       2.7542      0.00000
    444       2.7985      0.00000
    445       4.2083      0.00000
 spin component 2
 k-point     1 :       0.2300   -0.1050   -0.2500
  band No.  band energies     occupation
    433       0.9327      1.00000
    434       0.9526      1.00000
    435       0.9693      1.00000
    436       0.9996      1.00000
    437       1.0294      1.00000
    438       1.0642      1.00000
    439       2.6259      0.00000
    440       2.6364      0.00000
    441       2.6463      0.00000
    442       2.6573      0.00000
    443       2.6629      0.00000
    444       2.6780      0.00000
```

The mean potential at the atoms differs from the perfect cell's so that +0.021 eV is added to each, and the perfect cell's highest filled level, 1.111 eV, is taken away. The shares are from VASP's projections on the atoms.

| Spin | Band | Level (eV) | Filling | Atoms spanned | Largest shares |
|---|---|---|---|---|---|
| up | 439 | 0.33 | 1.00 | 1.6 | Fe14 79%, Br53 5%, Br24 4% |
| up | 440 | 1.61 | 0.00 | 1.7 | Fe16 76%, Br41 7%, Br47 7% |
| down | 438 | −0.03 | 1.00 | 36.5 | Tl87 7%, Br61 6%, Br53 6% |
| down | 439 | 1.54 | 0.00 | 3 | Fe13 42%, Fe15 40%, Br22 3% |

E_defect − E_perfect = −2555.6688 − (−2569.5917) = 13.923 eV.

The error bar lacks the part for the sampling of k, which wasn't measured. The error bar is √(0.000² + 0.029²), which is rounded to 0.03 eV.

Against the pure elements, with E_F = 0, E_f = 13.923 + (−13.062) = 0.86 ± 0.03 eV. It becomes 0.86 + (−0.23) = 0.64 eV when fixed by the rival phases.

##### Charge −1

VASP printed this energy after each step of the relaxation, in eV, and then these last iterations.

```
   1 F= -.25534180E+04 E0= -.25534180E+04  d E =-.108460E-26  mag=    -0.0016
   1 F= -.25537506E+04 E0= -.25537506E+04  d E =-.255375E+04  mag=    -0.0003
   2 F= -.25538056E+04 E0= -.25538056E+04  d E =-.255381E+04  mag=     0.0000
   3 F= -.25538310E+04 E0= -.25538310E+04  d E =-.255383E+04  mag=    -0.0001
   4 F= -.25538484E+04 E0= -.25538484E+04  d E =-.255385E+04  mag=     0.0000
   5 F= -.25538591E+04 E0= -.25538591E+04  d E =-.255386E+04  mag=     0.0000
   6 F= -.25538668E+04 E0= -.25538668E+04  d E =-.255387E+04  mag=    -0.0000
   7 F= -.25538751E+04 E0= -.25538751E+04  d E =-.255388E+04  mag=     0.0000
   8 F= -.25538799E+04 E0= -.25538799E+04  d E =-.255388E+04  mag=    -0.0000
   9 F= -.25538839E+04 E0= -.25538839E+04  d E =-.255388E+04  mag=    -0.0000
  10 F= -.25538857E+04 E0= -.25538857E+04  d E =-.255389E+04  mag=    -0.0000
  11 F= -.25538891E+04 E0= -.25538891E+04  d E =-.255389E+04  mag=     0.0000
   1 F= -.25538899E+04 E0= -.25538899E+04  d E =-.682535E-15  mag=     0.0000

       N       E                     dE             d eps       ncg     rms          rms(c)
...
DAV:   4    -0.255386365045E+04    0.16691E+00   -0.21784E+00  1888   0.232E+00    0.169E+00
DAV:   5    -0.255389615077E+04   -0.32500E-01   -0.47368E-01  2336   0.114E+00    0.164E+00
DAV:   6    -0.255390018778E+04   -0.40370E-02   -0.48756E-02  2640   0.395E-01    0.928E-01
DAV:   7    -0.255388949453E+04    0.10693E-01   -0.34729E-02  1896   0.341E-01    0.697E-01
DAV:   8    -0.255388983567E+04   -0.34114E-03   -0.16547E-02  2256   0.187E-01    0.249E-01
DAV:   9    -0.255388985738E+04   -0.21713E-04   -0.12190E-03  1616   0.719E-02
   1 F= -.25538899E+04 E0= -.25538899E+04  d E =-.682535E-15  mag=     0.0000

  free  energy   TOTEN  =     -2553.88985738 eV
  energy  without entropy=    -2553.88985738  energy(sigma->0) =    -2553.88985738
```

It has 2 electrons more than the nominal charges would give. It started from the perfect crystal's positions, with the bonds round one or two ions bent to hold the extra charge, slightly shaken. In 13 steps F fell by 0.47 eV, E0 ended at −2553.8899 eV, and the largest force ended at 0.042 eV/Å. The cell's moment is 0.00 μB, against 0.00 without the defect. The relaxation and the second sampling of k took 104 min of wall time on 16 CPU cores.

Its atoms are Cl 1 to 8, Sc 9 to 12, Fe 13 to 16, Br 17 to 63 and Tl 64 to 95. These are the relaxed atoms nearest to the defect, and any others that moved far, with the moments that VASP found in their spheres.

| Atom | From the defect (Å) | Offset x, y, z (Å) | Moved (Å) | Moment (μB) |
|---|---|---|---|---|
| Tl85 | 3.16 | −0.40 −2.93 1.13 | 0.24 | 0.00 |
| Tl86 | 3.18 | −0.22 3.02 0.95 | 0.05 | 0.00 |
| Tl79 | 3.23 | −0.17 0.07 −3.22 | 0.15 | 0.00 |
| Tl94 | 3.25 | 1.08 −0.05 3.06 | 0.02 | 0.00 |
| Br52 | 3.64 | −2.14 2.40 −1.71 | 0.24 | −0.04 |
| Br34 | 3.66 | 1.38 2.69 −2.05 | 0.33 | −0.02 |
| Tl74 | 3.68 | 3.52 −0.09 −1.05 | 0.39 | 0.00 |
| Cl7 | 3.68 | −2.06 −2.55 −1.68 | 0.15 | 0.00 |
| Cl1 | 3.80 | 1.33 −2.84 −2.16 | 0.10 | 0.00 |
| Br46 | 4.08 | 3.18 2.07 1.51 | 0.05 | 0.00 |
| Br45 | 4.27 | 3.35 −2.06 1.65 | 0.05 | 0.09 |
| Tl90 | 4.39 | −4.24 −0.14 −1.11 | 0.28 | 0.00 |
| Br22 | 4.65 | −3.87 −2.04 1.59 | 0.14 | 0.02 |
| Br23 | 4.76 | −3.99 2.05 1.60 | 0.07 | 0.00 |

VASP's levels round the last filled one were these, in eV.

```
 spin component 1
 k-point     1 :       0.2300   -0.1050   -0.2500
  band No.  band energies     occupation
    434       0.9486      1.00000
    435       0.9689      1.00000
    436       0.9997      1.00000
    437       1.0106      1.00000
    438       1.0621      1.00000
    439       1.3947      1.00000
    440       2.6717      0.00000
    441       2.6768      0.00000
    442       2.7063      0.00000
    443       2.7243      0.00000
    444       2.7768      0.00000
    445       4.1863      0.00000
 spin component 2
 k-point     1 :       0.2300   -0.1050   -0.2500
  band No.  band energies     occupation
    434       0.9390      1.00000
    435       0.9712      1.00000
    436       1.0025      1.00000
    437       1.0231      1.00000
    438       1.0597      1.00000
    439       1.4044      1.00000
    440       2.6580      0.00000
    441       2.6674      0.00000
    442       2.6923      0.00000
    443       2.7115      0.00000
    444       2.7589      0.00000
    445       4.2031      0.00000
```

The mean potential at the atoms differs from the perfect cell's so that −0.013 eV is added to each, and the perfect cell's highest filled level, 1.111 eV, is taken away. The shares are from VASP's projections on the atoms.

| Spin | Band | Level (eV) | Filling | Atoms spanned | Largest shares |
|---|---|---|---|---|---|
| up | 439 | 0.27 | 1.00 | 1.6 | Fe14 80%, Br53 6%, Br24 3% |
| up | 440 | 1.55 | 0.00 | 1.6 | Fe16 78%, Br41 6%, Br47 6% |
| down | 439 | 0.28 | 1.00 | 1.5 | Fe13 81%, Br56 4%, Br20 4% |
| down | 440 | 1.53 | 0.00 | 1.2 | Fe15 91% |

VASP's potentials at the atoms were these, in eV.

```
       1 -96.3969       2 -96.4194       3 -96.4476       4 -96.3973       5 -96.4245
       6 -96.4405       7 -96.4090       8 -96.4571       9 -54.0206      10 -53.9797
      11 -53.9994      12 -54.0272      13 -52.6609      14 -52.7035      15 -55.4455
      16 -55.4286      17 -67.8319      18 -67.6962      19 -67.9200      20 -67.5416
      21 -67.8749      22 -67.5921      23 -67.8733      24 -67.6090      25 -67.8132
      26 -67.6114      27 -67.8085      28 -67.8464      29 -67.9767      30 -67.9401
      31 -67.9581      32 -67.9559      33 -67.9606      34 -67.6271      35 -67.9313
      36 -67.8179      37 -67.4267      38 -67.4164      39 -67.3735      40 -67.9171
      41 -67.9110      42 -67.8860      43 -67.9208      44 -67.8957      45 -67.9115
      46 -67.9286      47 -67.9033      48 -67.8385      49 -67.9853      50 -68.1050
      51 -67.8242      52 -67.7251      53 -67.5865      54 -67.8251      55 -67.9448
      56 -67.5925      57 -67.9571      58 -68.0310      59 -68.0400      60 -67.4803
      61 -67.3877      62 -67.4062      63 -67.3646      64 -92.4114      65 -92.5102
      66 -92.4798      67 -92.3646      68 -92.3814      69 -92.5169      70 -92.5205
      71 -92.3735      72 -92.7057      73 -92.7371      74 -92.7931      75 -92.5733
      76 -92.6447      77 -92.5703      78 -92.5569      79 -92.6163      80 -92.4270
      81 -92.4796      82 -92.4578      83 -92.3326      84 -92.4368      85 -92.8137
      86 -92.7254      87 -92.3529      88 -92.5741      89 -92.6109      90 -92.6454
      91 -92.6577      92 -92.5434      93 -92.5667      94 -92.8999      95 -92.6785
```

Fe13, 6.3 Å away, lies 2.8 V from the far atoms' median, and its moment has gone from 4.04 to 3.68 μB, so it holds a carrier. So the alignment leaves out Br20, Br26 and Br27. Fe14, 5.1 Å away, lies 2.7 V from the far atoms' median, and its moment has gone from −4.04 to −3.69 μB, so it holds a carrier. So the alignment leaves out Br36 and Br53.

The point-charge model gives +0.090 eV for the images. Beyond 7.11 Å the 43 remaining far atoms' potentials differ from the model's by +0.038 V, with a scatter of 0.040 V. So E_corr = 0.090 − (−1)(0.038) = +0.128 eV.

E_defect − E_perfect = −2553.8899 − (−2569.5917) = 15.702 eV.

With the second sampling of k the same atoms gave this.

```
   1 F= -.25537733E+04 E0= -.25537733E+04  d E =-.120775E-12  mag=    -0.0000
```

There the difference is −2553.7733 − (−2569.5137) = 15.740 eV. The error bar is √(0.039² + 0.040² + 0.002²), which is rounded to 0.06 eV.

Against the pure elements, with E_F = 0, E_f = 15.702 + (0.128) + (−13.062) + (−1)(1.107) = 1.66 ± 0.06 eV. It becomes 1.66 + (−0.23) = 1.44 eV when fixed by the rival phases.

##### Its transition levels

Its lowest states cross where E_F = (0.86 − (0.18))/1 = 0.68 eV, from +1 to 0 and E_F = (1.66 − (0.86))/1 = 0.80 eV, from 0 to −1.

#### The Br interstitial, from void 7

##### Charge +1

VASP printed this energy after each step of the relaxation, in eV, and then these last iterations.

```
   1 F= -.25824308E+04 E0= -.25824260E+04  d E =-.955087E-02  mag=     1.8780
   1 F= -.25830221E+04 E0= -.25830164E+04  d E =-.258302E+04  mag=     1.9559
   2 F= -.25831326E+04 E0= -.25831287E+04  d E =-.258313E+04  mag=     1.9096
   3 F= -.25831709E+04 E0= -.25831692E+04  d E =-.258317E+04  mag=     1.9122
   4 F= -.25831881E+04 E0= -.25831868E+04  d E =-.258319E+04  mag=     1.9319
   5 F= -.25832066E+04 E0= -.25832057E+04  d E =-.258321E+04  mag=     1.9656
   6 F= -.25832323E+04 E0= -.25832293E+04  d E =-.258323E+04  mag=     1.7904
   7 F= -.25832825E+04 E0= -.25832772E+04  d E =-.258328E+04  mag=     0.5839
   8 F= -.25833749E+04 E0= -.25833749E+04  d E =-.258337E+04  mag=     0.0104
   9 F= -.25833680E+04 E0= -.25833680E+04  d E =-.258337E+04  mag=    -0.0030
  10 F= -.25834128E+04 E0= -.25834128E+04  d E =-.258341E+04  mag=    -0.0018
  11 F= -.25835721E+04 E0= -.25835721E+04  d E =-.258357E+04  mag=     0.0041
  12 F= -.25836731E+04 E0= -.25836731E+04  d E =-.258367E+04  mag=    -0.0065
  13 F= -.25837085E+04 E0= -.25837085E+04  d E =-.258371E+04  mag=     0.0029
  14 F= -.25837384E+04 E0= -.25837384E+04  d E =-.258374E+04  mag=    -0.0066
  15 F= -.25837488E+04 E0= -.25837488E+04  d E =-.258375E+04  mag=     0.0116
  16 F= -.25837564E+04 E0= -.25837564E+04  d E =-.258376E+04  mag=    -0.0007
  17 F= -.25837634E+04 E0= -.25837634E+04  d E =-.258376E+04  mag=    -0.0099
  18 F= -.25837679E+04 E0= -.25837679E+04  d E =-.258377E+04  mag=     0.0125
  19 F= -.25837628E+04 E0= -.25837628E+04  d E =-.258376E+04  mag=     0.0026
  20 F= -.25837719E+04 E0= -.25837719E+04  d E =-.258377E+04  mag=    -0.0035
  21 F= -.25837701E+04 E0= -.25837701E+04  d E =-.258377E+04  mag=    -0.0042
  22 F= -.25837741E+04 E0= -.25837741E+04  d E =-.258377E+04  mag=     0.0000
  23 F= -.25837687E+04 E0= -.25837687E+04  d E =-.258377E+04  mag=    -0.0055
  24 F= -.25837771E+04 E0= -.25837771E+04  d E =-.258378E+04  mag=     0.0000
  25 F= -.25837771E+04 E0= -.25837771E+04  d E =-.258378E+04  mag=     0.0027
   1 F= -.25837795E+04 E0= -.25837795E+04  d E =-.106937E-12  mag=     0.0000
   1 F= -.25835219E+04 E0= -.25835219E+04  d E =-.361728E-13  mag=   -10.0053
   1 F= -.25837830E+04 E0= -.25837830E+04  d E =-.153401E-14  mag=    -9.9986

       N       E                     dE             d eps       ncg     rms          rms(c)
...
DAV:  17    -0.258377826221E+04   -0.78669E-02   -0.45547E-02  2496   0.714E-01    0.667E-01
DAV:  18    -0.258378281771E+04   -0.45555E-02   -0.29922E-02  2480   0.395E-01    0.585E-01
DAV:  19    -0.258378326552E+04   -0.44781E-03   -0.46277E-03  2344   0.243E-01    0.374E-01
DAV:  20    -0.258378306728E+04    0.19824E-03   -0.42442E-03  2128   0.245E-01    0.216E-01
DAV:  21    -0.258378295669E+04    0.11059E-03   -0.45097E-03  2216   0.174E-01    0.179E-01
DAV:  22    -0.258378296805E+04   -0.11351E-04   -0.16864E-03  1736   0.107E-01
   1 F= -.25837830E+04 E0= -.25837830E+04  d E =-.153401E-14  mag=    -9.9986

  free  energy   TOTEN  =     -2583.78296805 eV
  energy  without entropy=    -2583.78296805  energy(sigma->0) =    -2583.78296805
```

It has 2 holes more than the nominal charges would give. It started from PET-MAD's structure, with the bonds round one or two ions bent to hold the extra charge, slightly shaken. In 29 steps F fell by 1.35 eV, E0 ended at −2583.7830 eV, and the largest force ended at 0.043 eV/Å. The cell's moment is −10.00 μB, against 0.00 without the defect. The relaxation and the second sampling of k took 120 min of wall time on 16 CPU cores.

Its atoms are Cl 1 to 8, Sc 9 to 12, Fe 13 to 16, Br 17 to 65 and Tl 66 to 97. These are the relaxed atoms nearest to the defect, and any others that moved far, with the moments that VASP found in their spheres.

| Atom | From the defect (Å) | Offset x, y, z (Å) | Moved (Å) | Moment (μB) |
|---|---|---|---|---|
| Br65 (the defect's) | 0.00 | 0.00 0.00 0.00 |  | −0.01 |
| Tl91 | 2.62 | 2.52 −0.06 0.74 | 0.47 | 0.00 |
| Tl79 | 3.28 | 0.40 0.01 −3.25 | 0.22 | 0.00 |
| Br20 | 3.48 | 0.99 2.96 −1.55 | 0.24 | −0.12 |
| Br17 | 3.49 | 0.99 −2.96 −1.56 | 0.25 | 0.00 |
| Br32 | 3.53 | −2.47 2.02 1.52 | 0.18 | 0.00 |
| Br25 | 3.55 | 1.34 2.00 2.61 | 0.17 | 0.00 |
| Br30 | 3.55 | 1.29 −2.20 2.48 | 0.06 | −0.09 |
| Br36 | 3.61 | −2.53 −2.11 1.49 | 0.15 | −0.10 |
| Br40 | 3.80 | −3.00 −0.03 −2.33 | 0.13 | 0.00 |
| Tl78 | 3.82 | −1.26 −0.07 3.60 | 0.14 | −0.01 |
| Br64 | 4.02 | 3.59 −0.03 −1.81 | 0.85 | 0.00 |
| Tl69 | 4.48 | −2.75 3.16 −1.58 | 0.10 | 0.00 |
| Tl66 | 4.55 | −2.79 −3.20 −1.65 | 0.07 | 0.00 |

On the way, 1 of the magnetic ions' moments turned over, so this energy also has that change of spin order in it.

VASP's levels round the last filled one were these, in eV.

```
 spin component 1
 k-point     1 :       0.2300   -0.1050   -0.2500
  band No.  band energies     occupation
    435       1.0198      1.00000
    436       1.0490      1.00000
    437       1.0870      1.00000
    438       1.1354      1.00000
    439       1.1530      1.00000
    440       1.1812      1.00000
    441       1.9300      0.00000
    442       2.6719      0.00000
    443       2.6906      0.00000
    444       2.7401      0.00000
    445       2.7600      0.00000
    446       2.7724      0.00000
 spin component 2
 k-point     1 :       0.2300   -0.1050   -0.2500
  band No.  band energies     occupation
    445       1.0122      1.00000
    446       1.0465      1.00000
    447       1.0937      1.00000
    448       1.1341      1.00000
    449       1.1636      1.00000
    450       1.1844      1.00000
    451       1.9822      0.00000
    452       2.8148      0.00000
    453       2.8270      0.00000
    454       2.8610      0.00000
    455       2.8753      0.00000
    456       2.9133      0.00000
```

The mean potential at the atoms differs from the perfect cell's so that −0.042 eV is added to each, and the perfect cell's highest filled level, 1.111 eV, is taken away. The shares are from VASP's projections on the atoms.

| Spin | Band | Level (eV) | Filling | Atoms spanned | Largest shares |
|---|---|---|---|---|---|
| up | 440 | 0.03 | 1.00 | 34.2 | Br37 9%, Tl69 6%, Br40 4% |
| up | 441 | 0.78 | 0.00 | 5.8 | Tl91 34%, Br65 16%, Br64 9% |
| down | 450 | 0.03 | 1.00 | 36.6 | Br37 7%, Br40 5%, Tl69 5% |
| down | 451 | 0.83 | 0.00 | 5 | Tl91 37%, Br65 18%, Br64 10% |

VASP's potentials at the atoms were these, in eV.

```
       1 -96.2258       2 -96.2804       3 -96.4478       4 -96.2079       5 -96.3666
       6 -96.2080       7 -96.2430       8 -96.2657       9 -53.7773      10 -53.7241
      11 -53.9448      12 -53.8497      13 -55.1734      14 -55.2818      15 -55.2928
      16 -55.4058      17 -67.5769      18 -67.7419      19 -67.7063      20 -67.6865
      21 -67.6999      22 -67.7126      23 -67.6990      24 -67.7753      25 -68.0437
      26 -67.7358      27 -67.8130      28 -67.6592      29 -68.0001      30 -68.1627
      31 -67.8078      32 -67.7776      33 -67.7966      34 -67.7925      35 -67.7294
      36 -67.9136      37 -67.2568      38 -67.2660      39 -67.3002      40 -67.3115
      41 -67.6847      42 -67.8073      43 -67.7548      44 -67.7652      45 -67.8057
      46 -67.7788      47 -67.7357      48 -67.8727      49 -67.6765      50 -67.8112
      51 -67.9152      52 -67.6667      53 -67.7780      54 -67.8065      55 -67.7168
      56 -68.3607      57 -67.7718      58 -67.9616      59 -67.8255      60 -68.4959
      61 -67.2592      62 -67.2724      63 -67.3018      64 -68.0112      65 -68.0305
      66 -92.2484      67 -92.3983      68 -92.3514      69 -92.1893      70 -92.3384
      71 -92.3683      72 -92.3544      73 -92.3172      74 -92.5496      75 -92.5171
      76 -92.4495      77 -92.4677      78 -92.4264      79 -92.3532      80 -92.3696
      81 -92.3175      82 -92.3195      83 -92.3198      84 -92.2428      85 -92.2374
      86 -92.2831      87 -92.3254      88 -92.2895      89 -92.2583      90 -92.6442
      91 -93.8800      92 -92.4675      93 -92.5312      94 -92.4765      95 -92.4471
      96 -92.3564      97 -92.4330
```

The point-charge model gives +0.090 eV for the images. Beyond 7.11 Å the 42 far atoms' potentials differ from the model's by −0.057 V, with a scatter of 0.048 V. So E_corr = 0.090 − (+1)(−0.057) = +0.147 eV.

E_defect − E_perfect = −2583.7830 − (−2569.5917) = −14.191 eV.

With the second sampling of k the same atoms gave this.

```
   1 F= -.25837084E+04 E0= -.25837084E+04  d E =-.233536E-38  mag=   -10.0001
```

There the difference is −2583.7084 − (−2569.5137) = −14.195 eV. The error bar is √(0.003² + 0.048² + 0.002²), which is rounded to 0.05 eV.

Against the pure elements, with E_F = 0, E_f = −14.191 + (0.147) − (−13.062) + (+1)(1.107) = 0.13 ± 0.05 eV. It becomes 0.13 − (−0.23) = 0.35 eV when fixed by the rival phases.

Another start, started with one Tl oxidised by two, ended at nearly the same energy, in 140 min of wall time on 16 CPU cores.

```
1 F= -.25837695E+04 E0= -.25837695E+04  d E =-.100590E-15  mag=     0.0000
```

##### Charge 0

VASP printed this energy after each step of the relaxation, in eV, and then these last iterations.

```
   1 F= -.25817413E+04 E0= -.25817413E+04  d E =-.435450E-06  mag=     1.0000
   1 F= -.25819283E+04 E0= -.25819283E+04  d E =-.258193E+04  mag=     0.9997
   2 F= -.25819698E+04 E0= -.25819698E+04  d E =-.258197E+04  mag=     1.0020
   3 F= -.25819920E+04 E0= -.25819920E+04  d E =-.258199E+04  mag=     0.9992
   4 F= -.25820141E+04 E0= -.25820141E+04  d E =-.258201E+04  mag=     0.9996
   5 F= -.25820401E+04 E0= -.25820401E+04  d E =-.258204E+04  mag=     1.0019
   6 F= -.25820399E+04 E0= -.25820399E+04  d E =-.258204E+04  mag=     1.0003
   7 F= -.25820910E+04 E0= -.25820910E+04  d E =-.258209E+04  mag=     0.9996
   8 F= -.25821162E+04 E0= -.25821162E+04  d E =-.258212E+04  mag=     1.0001
   9 F= -.25820327E+04 E0= -.25820327E+04  d E =-.258203E+04  mag=     0.9993
  10 F= -.25821456E+04 E0= -.25821456E+04  d E =-.258215E+04  mag=     1.0005
  11 F= -.25821540E+04 E0= -.25821540E+04  d E =-.258215E+04  mag=     0.9993
  12 F= -.25821579E+04 E0= -.25821579E+04  d E =-.258216E+04  mag=     1.0004
  13 F= -.25821610E+04 E0= -.25821610E+04  d E =-.258216E+04  mag=     1.0000
  14 F= -.25821610E+04 E0= -.25821610E+04  d E =-.258216E+04  mag=     0.9995
  15 F= -.25821612E+04 E0= -.25821612E+04  d E =-.258216E+04  mag=     1.0006
  16 F= -.25821635E+04 E0= -.25821635E+04  d E =-.258216E+04  mag=     1.0003
  17 F= -.25821662E+04 E0= -.25821662E+04  d E =-.258217E+04  mag=     0.9996
  18 F= -.25821666E+04 E0= -.25821666E+04  d E =-.258217E+04  mag=     1.0000
   1 F= -.25821676E+04 E0= -.25821676E+04  d E =-.326901E-23  mag=     1.0000

       N       E                     dE             d eps       ncg     rms          rms(c)
...
DAV:   4    -0.258216252195E+04    0.33471E-01   -0.26778E-01  1976   0.964E-01    0.537E-01
DAV:   5    -0.258216963095E+04   -0.71090E-02   -0.81539E-02  2472   0.437E-01    0.598E-01
DAV:   6    -0.258216945176E+04    0.17919E-03   -0.61062E-03  2128   0.149E-01    0.381E-01
DAV:   7    -0.258216759429E+04    0.18575E-02   -0.84741E-03  1888   0.199E-01    0.233E-01
DAV:   8    -0.258216769485E+04   -0.10056E-03   -0.54770E-03  1848   0.130E-01    0.955E-02
DAV:   9    -0.258216760137E+04    0.93478E-04   -0.46860E-04  1072   0.554E-02
   1 F= -.25821676E+04 E0= -.25821676E+04  d E =-.326901E-23  mag=     1.0000

  free  energy   TOTEN  =     -2582.16760137 eV
  energy  without entropy=    -2582.16760137  energy(sigma->0) =    -2582.16760137
```

It has 1 hole more than the nominal charges would give. It started from PET-MAD's structure, with the bonds round one or two ions bent to hold the extra charge, slightly shaken. In 20 steps F fell by 0.43 eV, E0 ended at −2582.1676 eV, and the largest force ended at 0.028 eV/Å. The cell's moment is 1.00 μB, against 0.00 without the defect. The relaxation and the second sampling of k took 125 min of wall time on 16 CPU cores.

Its atoms are Cl 1 to 8, Sc 9 to 12, Fe 13 to 16, Br 17 to 65 and Tl 66 to 97. These are the relaxed atoms nearest to the defect, and any others that moved far, with the moments that VASP found in their spheres.

| Atom | From the defect (Å) | Offset x, y, z (Å) | Moved (Å) | Moment (μB) |
|---|---|---|---|---|
| Br65 (the defect's) | 0.00 | 0.00 0.00 0.00 |  | 0.22 |
| Tl91 | 2.78 | 2.72 −0.03 0.60 | 0.16 | 0.21 |
| Tl79 | 3.25 | 0.78 0.04 −3.15 | 0.19 | 0.00 |
| Br32 | 3.45 | −2.17 2.07 1.70 | 0.20 | 0.00 |
| Br36 | 3.47 | −2.23 −2.07 1.67 | 0.16 | −0.10 |
| Br17 | 3.52 | 1.41 −2.90 −1.41 | 0.28 | 0.00 |
| Br20 | 3.53 | 1.37 2.95 −1.39 | 0.22 | 0.11 |
| Br40 | 3.67 | −2.90 −0.01 −2.25 | 0.33 | 0.03 |
| Br30 | 3.77 | 1.58 −2.23 2.60 | 0.04 | −0.07 |
| Tl78 | 3.78 | −0.84 −0.02 3.69 | 0.13 | −0.01 |
| Br25 | 3.80 | 1.58 2.17 2.70 | 0.06 | 0.02 |
| Tl69 | 4.21 | −2.45 3.12 −1.42 | 0.11 | 0.00 |
| Tl66 | 4.24 | −2.46 −3.12 −1.50 | 0.10 | 0.00 |
| Tl75 | 4.59 | −4.56 0.05 0.56 | 0.16 | 0.00 |
| Br64 | 4.62 | 4.15 −0.01 −2.03 | 0.42 | 0.09 |

VASP's levels round the last filled one were these, in eV.

```
 spin component 1
 k-point     1 :       0.2300   -0.1050   -0.2500
  band No.  band energies     occupation
    441       1.0404      1.00000
    442       1.0820      1.00000
    443       1.1207      1.00000
    444       1.1373      1.00000
    445       1.1628      1.00000
    446       1.3014      1.00000
    447       2.7357      0.00000
    448       2.7597      0.00000
    449       2.7704      0.00000
    450       2.7995      0.00000
    451       2.8142      0.00000
    452       2.8523      0.00000
 spin component 2
 k-point     1 :       0.2300   -0.1050   -0.2500
  band No.  band energies     occupation
    440       1.0104      1.00000
    441       1.0438      1.00000
    442       1.0784      1.00000
    443       1.1315      1.00000
    444       1.1452      1.00000
    445       1.1817      1.00000
    446       1.7532      0.00000
    447       2.7773      0.00000
    448       2.7819      0.00000
    449       2.8074      0.00000
    450       2.8142      0.00000
    451       2.8296      0.00000
```

The mean potential at the atoms differs from the perfect cell's so that −0.053 eV is added to each, and the perfect cell's highest filled level, 1.111 eV, is taken away. The shares are from VASP's projections on the atoms.

| Spin | Band | Level (eV) | Filling | Atoms spanned | Largest shares |
|---|---|---|---|---|---|
| up | 446 | 0.14 | 1.00 | 7.8 | Tl91 26%, Br65 18%, Br64 12% |
| up | 447 | 1.57 | 0.00 | 1.5 | Fe16 82%, Fe14 6% |
| down | 445 | 0.02 | 1.00 | 43.7 | Br65 8%, Br20 5%, Br61 4% |
| down | 446 | 0.59 | 0.00 | 5.1 | Tl91 31%, Br65 28%, Br64 11% |

E_defect − E_perfect = −2582.1676 − (−2569.5917) = −12.576 eV.

With the second sampling of k the same atoms gave this.

```
   1 F= -.25820927E+04 E0= -.25820927E+04  d E =-.167602E-24  mag=     1.0000
```

There the difference is −2582.0927 − (−2569.5137) = −12.579 eV. The error bar is √(0.003² + 0.004²), which is rounded to 0.01 eV.

Against the pure elements, with E_F = 0, E_f = −12.576 − (−13.062) = 0.49 ± 0.01 eV. It becomes 0.49 − (−0.23) = 0.71 eV when fixed by the rival phases.

##### Charge −1

VASP printed this energy after each step of the relaxation, in eV, and then these last iterations.

```
   1 F= -.25805073E+04 E0= -.25805073E+04  d E =-.287329E-41  mag=     0.0000
   1 F= -.25806131E+04 E0= -.25806131E+04  d E =-.258061E+04  mag=    -0.0000
   2 F= -.25806450E+04 E0= -.25806450E+04  d E =-.258064E+04  mag=    -0.0000
   3 F= -.25806536E+04 E0= -.25806536E+04  d E =-.258065E+04  mag=    -0.0000
   4 F= -.25805422E+04 E0= -.25805422E+04  d E =-.258054E+04  mag=    -0.0000
   5 F= -.25806620E+04 E0= -.25806620E+04  d E =-.258066E+04  mag=    -0.0000
   6 F= -.25806651E+04 E0= -.25806651E+04  d E =-.258067E+04  mag=    -0.0000
   7 F= -.25806646E+04 E0= -.25806646E+04  d E =-.258066E+04  mag=    -0.0000
   8 F= -.25806693E+04 E0= -.25806693E+04  d E =-.258067E+04  mag=    -0.0000
   9 F= -.25806706E+04 E0= -.25806706E+04  d E =-.258067E+04  mag=    -0.0000
  10 F= -.25806722E+04 E0= -.25806722E+04  d E =-.258067E+04  mag=    -0.0000
  11 F= -.25806726E+04 E0= -.25806726E+04  d E =-.258067E+04  mag=    -0.0000
  12 F= -.25806739E+04 E0= -.25806739E+04  d E =-.258067E+04  mag=     0.0000
  13 F= -.25806732E+04 E0= -.25806732E+04  d E =-.258067E+04  mag=     0.0000
  14 F= -.25806727E+04 E0= -.25806727E+04  d E =-.258067E+04  mag=     0.0000
  15 F= -.25806733E+04 E0= -.25806733E+04  d E =-.258067E+04  mag=     0.0000
   1 F= -.25806750E+04 E0= -.25806750E+04  d E =-.419902E-19  mag=     0.0000

       N       E                     dE             d eps       ncg     rms          rms(c)
...
DAV:   5    -0.258068093533E+04   -0.11074E-01   -0.15352E-01  2472   0.606E-01    0.646E-01
DAV:   6    -0.258067973170E+04    0.12036E-02   -0.10505E-02  2296   0.227E-01    0.470E-01
DAV:   7    -0.258067614949E+04    0.35822E-02   -0.75778E-03  2184   0.210E-01    0.271E-01
DAV:   8    -0.258067509146E+04    0.10580E-02   -0.85803E-03  1776   0.194E-01    0.124E-01
DAV:   9    -0.258067508930E+04    0.21573E-05   -0.24267E-03  1808   0.793E-02    0.110E-01
DAV:  10    -0.258067504921E+04    0.40098E-04   -0.17314E-04   944   0.393E-02
   1 F= -.25806750E+04 E0= -.25806750E+04  d E =-.419902E-19  mag=     0.0000

  free  energy   TOTEN  =     -2580.67504921 eV
  energy  without entropy=    -2580.67504921  energy(sigma->0) =    -2580.67504921
```

At this charge every ion could keep its nominal one. It started from PET-MAD's structure, slightly shaken. In 17 steps F fell by 0.17 eV, E0 ended at −2580.6750 eV, and the largest force ended at 0.022 eV/Å. The cell's moment is 0.00 μB, against 0.00 without the defect. The relaxation and the second sampling of k took 79 min of wall time on 16 CPU cores.

Its atoms are Cl 1 to 8, Sc 9 to 12, Fe 13 to 16, Br 17 to 65 and Tl 66 to 97. These are the relaxed atoms nearest to the defect, and any others that moved far, with the moments that VASP found in their spheres.

| Atom | From the defect (Å) | Offset x, y, z (Å) | Moved (Å) | Moment (μB) |
|---|---|---|---|---|
| Br65 (the defect's) | 0.00 | 0.00 0.00 0.00 |  | −0.01 |
| Tl79 | 3.12 | 1.50 0.03 −2.74 | 0.30 | 0.00 |
| Tl91 | 3.13 | 2.98 0.07 0.95 | 0.23 | 0.00 |
| Br36 | 3.44 | −1.58 −2.09 2.23 | 0.18 | −0.11 |
| Br32 | 3.47 | −1.50 2.16 2.26 | 0.21 | 0.00 |
| Tl66 | 3.48 | −1.80 −2.80 −1.00 | 0.39 | 0.00 |
| Tl69 | 3.51 | −1.83 2.84 −0.96 | 0.40 | 0.00 |
| Br40 | 3.54 | −2.87 −0.01 −2.07 | 0.91 | 0.00 |
| Br17 | 3.58 | 2.00 −2.83 −0.90 | 0.29 | 0.00 |
| Br20 | 3.64 | 1.94 2.94 −0.91 | 0.19 | 0.11 |
| Tl75 | 3.93 | −3.78 0.07 1.07 | 0.17 | 0.00 |
| Tl78 | 4.25 | −0.25 0.02 4.24 | 0.07 | −0.01 |
| Br30 | 4.35 | 2.10 −2.22 3.10 | 0.05 | −0.10 |
| Br25 | 4.47 | 2.10 2.27 3.22 | 0.04 | 0.00 |

VASP's levels round the last filled one were these, in eV.

```
 spin component 1
 k-point     1 :       0.2300   -0.1050   -0.2500
  band No.  band energies     occupation
    441       1.0859      1.00000
    442       1.0990      1.00000
    443       1.1222      1.00000
    444       1.1766      1.00000
    445       1.2488      1.00000
    446       1.3621      1.00000
    447       2.7676      0.00000
    448       2.7801      0.00000
    449       2.7941      0.00000
    450       2.8110      0.00000
    451       2.8317      0.00000
    452       2.8536      0.00000
 spin component 2
 k-point     1 :       0.2300   -0.1050   -0.2500
  band No.  band energies     occupation
    441       1.0759      1.00000
    442       1.1066      1.00000
    443       1.1348      1.00000
    444       1.1838      1.00000
    445       1.2841      1.00000
    446       1.3733      1.00000
    447       2.7818      0.00000
    448       2.7864      0.00000
    449       2.8067      0.00000
    450       2.8197      0.00000
    451       2.8303      0.00000
    452       2.8459      0.00000
```

The mean potential at the atoms differs from the perfect cell's so that −0.059 eV is added to each, and the perfect cell's highest filled level, 1.111 eV, is taken away. The shares are from VASP's projections on the atoms.

| Spin | Band | Level (eV) | Filling | Atoms spanned | Largest shares |
|---|---|---|---|---|---|
| up | 446 | 0.19 | 1.00 | 6.9 | Br65 31%, Br40 15%, Tl91 12% |
| up | 447 | 1.60 | 0.00 | 2 | Fe16 70%, Fe14 6%, Br42 6% |
| down | 445 | 0.11 | 1.00 | 7.1 | Br65 34%, Tl79 9%, Br39 8% |
| down | 446 | 0.20 | 1.00 | 7 | Br65 31%, Br40 14%, Tl91 12% |
| down | 447 | 1.61 | 0.00 | 2.6 | Fe13 46%, Fe15 41% |

VASP's potentials at the atoms were these, in eV.

```
       1 -96.3150       2 -96.2619       3 -96.3017       4 -96.2973       5 -96.3139
       6 -96.3079       7 -96.3514       8 -96.3049       9 -53.7802      10 -53.8188
      11 -53.8554      12 -53.8419      13 -55.2908      14 -55.2332      15 -55.2966
      16 -55.3105      17 -67.6931      18 -67.7858      19 -67.7546      20 -67.7918
      21 -67.6939      22 -67.8047      23 -67.7727      24 -67.7569      25 -67.7229
      26 -67.8132      27 -67.8967      28 -67.6519      29 -67.8251      30 -67.8560
      31 -67.7824      32 -67.8217      33 -67.7823      34 -67.8456      35 -67.8054
      36 -67.9907      37 -67.3228      38 -67.3039      39 -67.2559      40 -67.2604
      41 -67.6815      42 -67.8456      43 -67.8119      44 -67.7514      45 -67.7595
      46 -67.7799      47 -67.7550      48 -67.8167      49 -67.7285      50 -67.8334
      51 -67.9269      52 -67.6923      53 -67.8596      54 -67.8443      55 -67.8205
      56 -67.7611      57 -67.8279      58 -67.8539      59 -67.8317      60 -67.8949
      61 -67.3421      62 -67.2728      63 -67.3149      64 -67.2444      65 -66.7332
      66 -92.3093      67 -92.4406      68 -92.3900      69 -92.2915      70 -92.3325
      71 -92.4401      72 -92.4184      73 -92.3040      74 -92.5272      75 -92.6665
      76 -92.5614      77 -92.5539      78 -92.4923      79 -92.2785      80 -92.4914
      81 -92.4425      82 -92.2740      83 -92.4164      84 -92.3752      85 -92.2580
      86 -92.2867      87 -92.4095      88 -92.3604      89 -92.2535      90 -92.5842
      91 -92.2202      92 -92.5798      93 -92.5986      94 -92.4755      95 -92.2448
      96 -92.4571      97 -92.4827
```

The point-charge model gives +0.090 eV for the images. Beyond 7.11 Å the 44 far atoms' potentials differ from the model's by −0.075 V, with a scatter of 0.023 V. So E_corr = 0.090 − (−1)(−0.075) = +0.015 eV.

E_defect − E_perfect = −2580.6750 − (−2569.5917) = −11.083 eV.

With the second sampling of k the same atoms gave this.

```
   1 F= -.25805950E+04 E0= -.25805950E+04  d E =-.129885E-11  mag=    -0.0000
```

There the difference is −2580.5950 − (−2569.5137) = −11.081 eV. The error bar is √(0.002² + 0.023² + 0.006²), which is rounded to 0.03 eV.

Against the pure elements, with E_F = 0, E_f = −11.083 + (0.015) − (−13.062) + (−1)(1.107) = 0.89 ± 0.03 eV. It becomes 0.89 − (−0.23) = 1.11 eV when fixed by the rival phases.

##### Its transition levels

Its lowest states cross where E_F = (0.49 − (0.13))/1 = 0.36 eV, from +1 to 0 and E_F = (0.89 − (0.49))/1 = 0.40 eV, from 0 to −1.

#### The Br-on-Cl antisite, on site Cl1

##### Charge +2, started with one Tl oxidised by two

VASP printed this energy after each step of the relaxation, in eV, and then these last iterations.

```
   1 F= -.25770615E+04 E0= -.25770600E+04  d E =-.299968E-02  mag=     0.0210
   1 F= -.25782064E+04 E0= -.25782048E+04  d E =-.257821E+04  mag=     0.0413
   2 F= -.25784305E+04 E0= -.25784292E+04  d E =-.257843E+04  mag=     0.0515
   3 F= -.25784820E+04 E0= -.25784810E+04  d E =-.257848E+04  mag=     0.0362
   4 F= -.25785044E+04 E0= -.25785037E+04  d E =-.257850E+04  mag=     0.0244
   5 F= -.25785101E+04 E0= -.25785096E+04  d E =-.257851E+04  mag=     0.0166
   6 F= -.25785139E+04 E0= -.25785134E+04  d E =-.257851E+04  mag=     0.0108
   7 F= -.25785102E+04 E0= -.25785096E+04  d E =-.257851E+04  mag=     0.0160
   8 F= -.25785145E+04 E0= -.25785139E+04  d E =-.257851E+04  mag=     0.0159
   9 F= -.25785047E+04 E0= -.25785042E+04  d E =-.257850E+04  mag=     0.0122
  10 F= -.25785191E+04 E0= -.25785186E+04  d E =-.257852E+04  mag=     0.0117
  11 F= -.25785200E+04 E0= -.25785194E+04  d E =-.257852E+04  mag=     0.0125
  12 F= -.25785208E+04 E0= -.25785202E+04  d E =-.257852E+04  mag=     0.0130
  13 F= -.25785209E+04 E0= -.25785203E+04  d E =-.257852E+04  mag=     0.0138
  14 F= -.25785216E+04 E0= -.25785210E+04  d E =-.257852E+04  mag=     0.0141
  15 F= -.25785216E+04 E0= -.25785210E+04  d E =-.257852E+04  mag=     0.0147
  16 F= -.25785229E+04 E0= -.25785224E+04  d E =-.257852E+04  mag=     0.0150
  17 F= -.25784581E+04 E0= -.25784579E+04  d E =-.257846E+04  mag=     0.0074
   1 F= -.25785227E+04 E0= -.25785222E+04  d E =-.108248E-02  mag=     0.0171

       N       E                     dE             d eps       ncg     rms          rms(c)
...
DAV:  10    -0.257852269669E+04    0.80798E-02   -0.70307E-02  2768   0.695E-01    0.772E-01
DAV:  11    -0.257852187776E+04    0.81893E-03   -0.12719E-02  2392   0.337E-01    0.490E-01
DAV:  12    -0.257852195303E+04   -0.75267E-04   -0.65128E-03  2240   0.220E-01    0.253E-01
DAV:  13    -0.257852224924E+04   -0.29622E-03   -0.53359E-03  2240   0.165E-01    0.164E-01
DAV:  14    -0.257852263370E+04   -0.38446E-03   -0.24184E-03  1824   0.107E-01    0.120E-01
DAV:  15    -0.257852273123E+04   -0.97538E-04   -0.37163E-04  1008   0.574E-02
   1 F= -.25785227E+04 E0= -.25785222E+04  d E =-.108248E-02  mag=     0.0171

  free  energy   TOTEN  =     -2578.52273123 eV
  energy  without entropy=    -2578.52164876  energy(sigma->0) =    -2578.52219000
```

It started from the atoms of charge 0, with that cation's neighbours drawn in. In 19 steps F fell by 1.46 eV, E0 ended at −2578.5222 eV, and the largest force ended at 0.052 eV/Å. The cell's moment is 0.02 μB, against 0.00 without the defect. The relaxation and the second sampling of k took 115 min of wall time on 16 CPU cores.

Its atoms are Cl 1 to 7, Sc 8 to 11, Fe 12 to 15, Br 16 to 64 and Tl 65 to 96. These are the relaxed atoms nearest to the defect, and any others that moved far, with the moments that VASP found in their spheres.

| Atom | From the defect (Å) | Offset x, y, z (Å) | Moved (Å) | Moment (μB) |
|---|---|---|---|---|
| Br16 (the defect's) | 0.00 | 0.00 0.00 0.00 | 0.13 | 0.00 |
| Sc8 | 2.66 | −2.10 −1.42 −0.82 | 0.10 | 0.00 |
| Tl69 | 3.19 | 1.57 −0.25 −2.77 | 0.16 | 0.01 |
| Tl67 | 3.39 | 1.83 −2.03 2.01 | 0.11 | 0.00 |
| Tl75 | 3.45 | 1.68 2.77 1.20 | 0.03 | 0.00 |
| Tl80 | 3.53 | −1.80 2.88 −0.97 | 0.05 | 0.00 |
| Cl6 | 3.54 | −3.51 0.16 0.44 | 0.07 | 0.00 |
| Tl86 | 3.58 | −1.68 −0.15 3.16 | 0.05 | 0.01 |
| Br19 | 3.62 | −1.61 −2.97 1.31 | 0.08 | 0.00 |
| Cl2 | 3.69 | 3.65 0.23 0.48 | 0.08 | 0.00 |
| Br21 | 3.78 | −2.32 0.15 −2.98 | 0.09 | 0.01 |
| Br38 | 3.86 | 1.47 2.85 −2.16 | 0.11 | −0.02 |
| Br37 | 3.94 | −1.48 2.87 2.25 | 0.05 | 0.01 |
| Br32 | 3.95 | −0.67 −3.02 −2.45 | 0.15 | 0.02 |

VASP's levels round the last filled one were these, in eV.

```
 spin component 1
 k-point     1 :       0.2300   -0.1050   -0.2500
  band No.  band energies     occupation
    436       0.9341      1.00000
    437       0.9586      1.00000
    438       0.9985      1.00000
    439       1.0386      1.00000
    440       1.0581      1.00000
    441       1.0829      0.99744
    442       1.1551      0.01053
    443       2.7171      0.00000
    444       2.7225      0.00000
    445       2.7335      0.00000
    446       2.7483      0.00000
    447       2.7524      0.00000
 spin component 2
 k-point     1 :       0.2300   -0.1050   -0.2500
  band No.  band energies     occupation
    436       0.9352      1.00000
    437       0.9485      1.00000
    438       0.9939      1.00000
    439       1.0080      1.00000
    440       1.0686      0.99993
    441       1.0903      0.98859
    442       1.1606      0.00351
    443       2.6981      0.00000
    444       2.7117      0.00000
    445       2.7157      0.00000
    446       2.7275      0.00000
    447       2.7320      0.00000
```

The mean potential at the atoms differs from the perfect cell's so that +0.024 eV is added to each, and the perfect cell's highest filled level, 1.111 eV, is taken away. The shares are from VASP's projections on the atoms.

| Spin | Band | Level (eV) | Filling | Atoms spanned | Largest shares |
|---|---|---|---|---|---|
| up | 441 | 0.00 | 1.00 | 46.9 | Br61 5%, Br63 4%, Tl69 4% |
| up | 442 | 0.07 | 0.01 | 40.3 | Tl72 6%, Br38 6%, Tl69 5% |
| down | 441 | 0.00 | 0.99 | 50.9 | Br61 4%, Br62 4%, Tl88 4% |
| down | 442 | 0.07 | 0.00 | 28.7 | Tl68 11%, Br40 7%, Tl69 5% |

The orbital that holds the hole, or part of it, spans 40.3 atoms and lies near the valence band's edge, so the hole has gone to the band. From this start the defect doesn't localise that carrier, so this isn't counted as a charge state of its own. The carrier is taken as free, which leaves out any weaker binding.

##### Charge +1

VASP printed this energy after each step of the relaxation, in eV, and then these last iterations.

```
   1 F= -.25765867E+04 E0= -.25765803E+04  d E =-.127499E-01  mag=    -0.4544
   1 F= -.25773163E+04 E0= -.25773101E+04  d E =-.257732E+04  mag=     0.3311
   2 F= -.25773768E+04 E0= -.25773709E+04  d E =-.257738E+04  mag=    -0.0290
   3 F= -.25773911E+04 E0= -.25773859E+04  d E =-.257739E+04  mag=    -0.3624
   4 F= -.25773924E+04 E0= -.25773904E+04  d E =-.257739E+04  mag=    -0.8628
   5 F= -.25773948E+04 E0= -.25773930E+04  d E =-.257739E+04  mag=    -0.8606
   6 F= -.25773919E+04 E0= -.25773900E+04  d E =-.257739E+04  mag=    -0.8740
   7 F= -.25773982E+04 E0= -.25773965E+04  d E =-.257740E+04  mag=    -0.8778
   8 F= -.25773986E+04 E0= -.25773968E+04  d E =-.257740E+04  mag=    -0.8783
   9 F= -.25773980E+04 E0= -.25773964E+04  d E =-.257740E+04  mag=    -0.8992
  10 F= -.25773980E+04 E0= -.25773964E+04  d E =-.257740E+04  mag=    -0.9176
  11 F= -.25773980E+04 E0= -.25773964E+04  d E =-.257740E+04  mag=    -0.9107
  12 F= -.25773984E+04 E0= -.25773969E+04  d E =-.257740E+04  mag=    -0.8895
   1 F= -.25773979E+04 E0= -.25773963E+04  d E =-.314744E-02  mag=    -0.8939

       N       E                     dE             d eps       ncg     rms          rms(c)
...
DAV:   5    -0.257740232851E+04   -0.11374E-01   -0.12218E-01  2480   0.530E-01    0.946E-01
DAV:   6    -0.257740206408E+04    0.26443E-03   -0.12127E-02  2416   0.251E-01    0.654E-01
DAV:   7    -0.257739790006E+04    0.41640E-02   -0.14680E-02  2552   0.307E-01    0.195E-01
DAV:   8    -0.257739820135E+04   -0.30129E-03   -0.59521E-03  1704   0.136E-01    0.166E-01
DAV:   9    -0.257739798481E+04    0.21655E-03   -0.39913E-04  1040   0.661E-02    0.137E-01
DAV:  10    -0.257739785618E+04    0.12863E-03   -0.10522E-03  1664   0.601E-02
   1 F= -.25773979E+04 E0= -.25773963E+04  d E =-.314744E-02  mag=    -0.8939

  free  energy   TOTEN  =     -2577.39785618 eV
  energy  without entropy=    -2577.39470875  energy(sigma->0) =    -2577.39628246
```

It started from the perfect crystal's positions, with the bonds round one or two ions bent to hold the extra charge, slightly shaken. In 14 steps F fell by 0.81 eV, E0 ended at −2577.3963 eV, and the largest force ended at 0.037 eV/Å. The cell's moment is −0.89 μB, against 0.00 without the defect. The relaxation and the second sampling of k took 75 min of wall time on 16 CPU cores.

Its atoms are Cl 1 to 7, Sc 8 to 11, Fe 12 to 15, Br 16 to 64 and Tl 65 to 96. These are the relaxed atoms nearest to the defect, and any others that moved far, with the moments that VASP found in their spheres.

| Atom | From the defect (Å) | Offset x, y, z (Å) | Moved (Å) | Moment (μB) |
|---|---|---|---|---|
| Br16 (the defect's) | 0.00 | 0.00 0.00 0.00 | 0.12 | 0.00 |
| Sc8 | 2.67 | −2.09 −1.43 −0.84 | 0.07 | 0.00 |
| Tl69 | 3.22 | 1.53 −0.30 −2.81 | 0.08 | −0.01 |
| Tl67 | 3.38 | 1.86 −2.03 1.96 | 0.10 | 0.00 |
| Tl75 | 3.45 | 1.73 2.75 1.16 | 0.04 | 0.00 |
| Tl80 | 3.50 | −1.73 2.87 −1.01 | 0.02 | 0.00 |
| Tl86 | 3.52 | −1.66 −0.13 3.10 | 0.03 | 0.00 |
| Cl6 | 3.53 | −3.51 0.16 0.40 | 0.04 | 0.00 |
| Br19 | 3.61 | −1.59 −2.98 1.28 | 0.04 | 0.00 |
| Cl2 | 3.69 | 3.66 0.20 0.42 | 0.05 | 0.00 |
| Br21 | 3.77 | −2.30 0.15 −2.99 | 0.03 | −0.01 |
| Br38 | 3.89 | 1.53 2.86 −2.15 | 0.04 | −0.03 |
| Br37 | 3.89 | −1.43 2.89 2.18 | 0.04 | −0.01 |
| Br32 | 3.96 | −0.68 −3.06 −2.42 | 0.04 | −0.01 |

VASP's levels round the last filled one were these, in eV.

```
 spin component 1
 k-point     1 :       0.2300   -0.1050   -0.2500
  band No.  band energies     occupation
    436       0.9509      1.00000
    437       0.9659      1.00000
    438       1.0157      1.00000
    439       1.0367      1.00000
    440       1.0699      0.99999
    441       1.0867      0.99870
    442       1.1519      0.05422
    443       2.7146      0.00000
    444       2.7172      0.00000
    445       2.7276      0.00000
    446       2.7401      0.00000
    447       2.7448      0.00000
 spin component 2
 k-point     1 :       0.2300   -0.1050   -0.2500
  band No.  band energies     occupation
    437       0.9395      1.00000
    438       0.9827      1.00000
    439       0.9984      1.00000
    440       1.0610      1.00000
    441       1.0781      0.99985
    442       1.1064      0.94725
    443       2.7137      0.00000
    444       2.7234      0.00000
    445       2.7290      0.00000
    446       2.7412      0.00000
    447       2.7472      0.00000
    448       2.7630      0.00000
```

The mean potential at the atoms differs from the perfect cell's so that +0.008 eV is added to each, and the perfect cell's highest filled level, 1.111 eV, is taken away. The shares are from VASP's projections on the atoms.

| Spin | Band | Level (eV) | Filling | Atoms spanned | Largest shares |
|---|---|---|---|---|---|
| up | 441 | −0.02 | 1.00 | 51.7 | Br61 4%, Tl84 4%, Br63 4% |
| up | 442 | 0.05 | 0.05 | 44.9 | Tl72 5%, Br38 4%, Tl88 4% |
| down | 442 | 0.00 | 0.95 | 49.1 | Tl68 4%, Br38 4%, Tl72 4% |
| down | 443 | 1.61 | 0.00 | 3 | Fe14 41%, Fe12 41%, Br46 3% |

The orbital that holds the hole, or part of it, spans 44.9 atoms and lies near the valence band's edge, so the hole has gone to the band. From this start the defect doesn't localise that carrier, so this isn't counted as a charge state of its own. The carrier is taken as free, which leaves out any weaker binding.

##### Charge 0

VASP printed this energy after each step of the relaxation, in eV, and then these last iterations.

```
   1 F= -.25762400E+04 E0= -.25762400E+04  d E =-.301836E-19  mag=     0.0000
   1 F= -.25762573E+04 E0= -.25762573E+04  d E =-.257626E+04  mag=     0.0000
   2 F= -.25762604E+04 E0= -.25762604E+04  d E =-.257626E+04  mag=    -0.0000
   3 F= -.25762599E+04 E0= -.25762599E+04  d E =-.257626E+04  mag=    -0.0000
   4 F= -.25762603E+04 E0= -.25762603E+04  d E =-.257626E+04  mag=    -0.0000
   5 F= -.25762579E+04 E0= -.25762579E+04  d E =-.257626E+04  mag=    -0.0000
   6 F= -.25762618E+04 E0= -.25762618E+04  d E =-.257626E+04  mag=    -0.0000
   7 F= -.25762554E+04 E0= -.25762554E+04  d E =-.257626E+04  mag=    -0.0000
   8 F= -.25762634E+04 E0= -.25762634E+04  d E =-.257626E+04  mag=    -0.0000
   1 F= -.25762641E+04 E0= -.25762641E+04  d E =-.129478E-12  mag=    -0.0000

       N       E                     dE             d eps       ncg     rms          rms(c)
...
DAV:   4    -0.257625860096E+04    0.40453E-01   -0.28941E-01  1992   0.992E-01    0.629E-01
DAV:   5    -0.257626710197E+04   -0.85010E-02   -0.96187E-02  2544   0.485E-01    0.664E-01
DAV:   6    -0.257626697529E+04    0.12668E-03   -0.65204E-03  2240   0.173E-01    0.435E-01
DAV:   7    -0.257626415543E+04    0.28199E-02   -0.92406E-03  1968   0.222E-01    0.224E-01
DAV:   8    -0.257626426934E+04   -0.11391E-03   -0.61929E-03  1864   0.144E-01    0.105E-01
DAV:   9    -0.257626414261E+04    0.12674E-03   -0.83586E-04  1352   0.658E-02
   1 F= -.25762641E+04 E0= -.25762641E+04  d E =-.129478E-12  mag=    -0.0000

  free  energy   TOTEN  =     -2576.26414261 eV
  energy  without entropy=    -2576.26414261  energy(sigma->0) =    -2576.26414261
```

At this charge every ion could keep its nominal one. It started from PET-MAD's structure, slightly shaken. In 10 steps F fell by 0.02 eV, E0 ended at −2576.2641 eV, and the largest force ended at 0.027 eV/Å. The cell's moment is 0.00 μB, against 0.00 without the defect. The relaxation and the second sampling of k took 76 min of wall time on 16 CPU cores.

Its atoms are Cl 1 to 7, Sc 8 to 11, Fe 12 to 15, Br 16 to 64 and Tl 65 to 96. These are the relaxed atoms nearest to the defect, and any others that moved far, with the moments that VASP found in their spheres.

| Atom | From the defect (Å) | Offset x, y, z (Å) | Moved (Å) | Moment (μB) |
|---|---|---|---|---|
| Br16 (the defect's) | 0.00 | 0.00 0.00 0.00 | 0.11 | 0.00 |
| Sc8 | 2.67 | −2.09 −1.43 −0.84 | 0.08 | 0.00 |
| Tl69 | 3.23 | 1.49 −0.31 −2.85 | 0.06 | 0.00 |
| Tl67 | 3.38 | 1.86 −2.03 1.96 | 0.10 | 0.00 |
| Tl75 | 3.46 | 1.74 2.77 1.11 | 0.03 | 0.00 |
| Tl86 | 3.49 | −1.64 −0.12 3.08 | 0.03 | 0.00 |
| Cl6 | 3.53 | −3.50 0.16 0.40 | 0.04 | 0.00 |
| Tl80 | 3.53 | −1.73 2.90 −1.04 | 0.01 | 0.00 |
| Br19 | 3.61 | −1.59 −2.98 1.28 | 0.04 | 0.00 |
| Cl2 | 3.69 | 3.66 0.20 0.42 | 0.03 | 0.00 |
| Br21 | 3.77 | −2.31 0.16 −2.98 | 0.02 | 0.00 |
| Br37 | 3.88 | −1.43 2.89 2.15 | 0.04 | 0.00 |
| Br38 | 3.89 | 1.54 2.86 −2.14 | 0.03 | 0.00 |
| Br32 | 3.96 | −0.69 −3.07 −2.41 | 0.02 | 0.00 |

VASP's levels round the last filled one were these, in eV.

```
 spin component 1
 k-point     1 :       0.2300   -0.1050   -0.2500
  band No.  band energies     occupation
    437       0.9537      1.00000
    438       1.0194      1.00000
    439       1.0309      1.00000
    440       1.0565      1.00000
    441       1.0790      1.00000
    442       1.1199      1.00000
    443       2.7194      0.00000
    444       2.7236      0.00000
    445       2.7351      0.00000
    446       2.7483      0.00000
    447       2.7493      0.00000
    448       2.7663      0.00000
 spin component 2
 k-point     1 :       0.2300   -0.1050   -0.2500
  band No.  band energies     occupation
    437       0.9543      1.00000
    438       1.0012      1.00000
    439       1.0141      1.00000
    440       1.0696      1.00000
    441       1.0856      1.00000
    442       1.1160      1.00000
    443       2.7115      0.00000
    444       2.7198      0.00000
    445       2.7264      0.00000
    446       2.7387      0.00000
    447       2.7439      0.00000
    448       2.7622      0.00000
```

The mean potential at the atoms differs from the perfect cell's so that −0.007 eV is added to each, and the perfect cell's highest filled level, 1.111 eV, is taken away. The shares are from VASP's projections on the atoms.

| Spin | Band | Level (eV) | Filling | Atoms spanned | Largest shares |
|---|---|---|---|---|---|
| up | 442 | 0.00 | 1.00 | 48.8 | Tl72 4%, Br38 4%, Tl88 4% |
| up | 443 | 1.60 | 0.00 | 2.9 | Fe13 42%, Fe15 41% |
| down | 442 | 0.00 | 1.00 | 47.5 | Br38 4%, Tl72 4%, Tl88 4% |
| down | 443 | 1.59 | 0.00 | 2.9 | Fe14 43%, Fe12 40%, Br46 3% |

E_defect − E_perfect = −2576.2641 − (−2569.5917) = −6.672 eV.

With the second sampling of k the same atoms gave this.

```
   1 F= -.25761798E+04 E0= -.25761798E+04  d E =-.130881E-11  mag=    -0.0000
```

There the difference is −2576.1798 − (−2569.5137) = −6.666 eV. The error bar is √(0.006² + 0.001²), which is rounded to 0.01 eV.

Against the pure elements, with E_F = 0, E_f = −6.672 − (−13.062) + (−5.949) = 0.44 ± 0.01 eV. It becomes 0.44 − (−0.23) + (−0.66) = 0.00 eV when fixed by the rival phases.

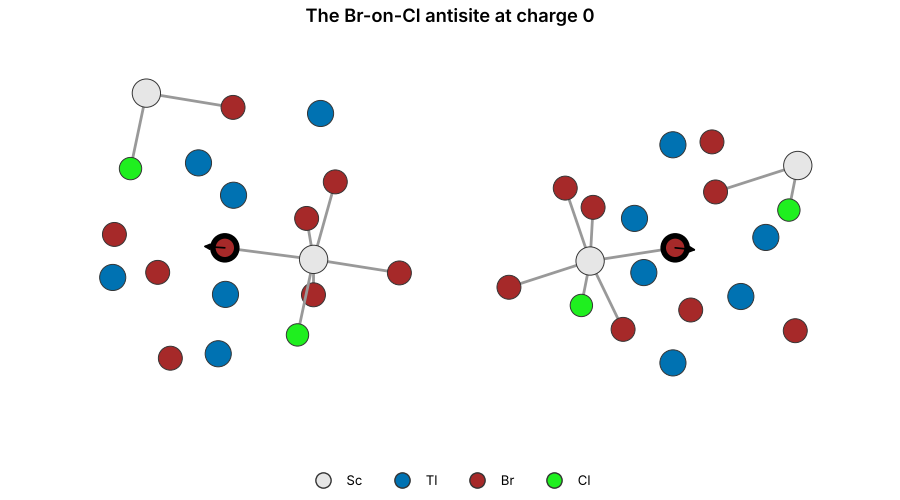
The relaxed atoms within 5.3 Å of the Br-on-Cl antisite at charge 0, in two views. The defect's own atom has a thick black ring. An arrow starts at an atom's new place and shows the move that brought it there, 6 times enlarged, where that is over 0.1 Å.

##### Charge −1

VASP printed this energy after each step of the relaxation, in eV, and then these last iterations.

```
   1 F= -.25741324E+04 E0= -.25741324E+04  d E =-.171088E-11  mag=    -1.0007
   1 F= -.25743287E+04 E0= -.25743287E+04  d E =-.257433E+04  mag=    -1.0001
   2 F= -.25743468E+04 E0= -.25743468E+04  d E =-.257435E+04  mag=    -0.9995
   3 F= -.25743538E+04 E0= -.25743538E+04  d E =-.257435E+04  mag=    -1.0001
   4 F= -.25743575E+04 E0= -.25743575E+04  d E =-.257436E+04  mag=    -1.0001
   1 F= -.25743586E+04 E0= -.25743586E+04  d E =-.595996E-51  mag=    -1.0000
   1 F= -.25743355E+04 E0= -.25743355E+04  d E =-.379991E-47  mag=    -1.0005
   1 F= -.25743587E+04 E0= -.25743587E+04  d E =-.682862E-14  mag=    -1.0000
   1 F= -.25743515E+04 E0= -.25743515E+04  d E =-.503653E-62  mag=    -1.0000
   1 F= -.25743586E+04 E0= -.25743586E+04  d E =-.634352E-59  mag=    -1.0000
   1 F= -.25743592E+04 E0= -.25743592E+04  d E =-.970735E-60  mag=    -1.0000
   1 F= -.25743606E+04 E0= -.25743606E+04  d E =-.468673E-60  mag=    -1.0000

       N       E                     dE             d eps       ncg     rms          rms(c)
...
DAV:   9    -0.257436282591E+04   -0.31399E-02   -0.50490E-02  2312   0.324E-01    0.355E-01
DAV:  10    -0.257436194209E+04    0.88382E-03   -0.40416E-03  2016   0.125E-01    0.312E-01
DAV:  11    -0.257436077600E+04    0.11661E-02   -0.65356E-03  2432   0.179E-01    0.140E-01
DAV:  12    -0.257436040907E+04    0.36693E-03   -0.69927E-03  2096   0.211E-01    0.140E-01
DAV:  13    -0.257436069990E+04   -0.29084E-03   -0.41332E-03  1768   0.101E-01    0.164E-01
DAV:  14    -0.257436061417E+04    0.85734E-04   -0.24909E-04   960   0.492E-02
   1 F= -.25743606E+04 E0= -.25743606E+04  d E =-.468673E-60  mag=    -1.0000

  free  energy   TOTEN  =     -2574.36061417 eV
  energy  without entropy=    -2574.36061417  energy(sigma->0) =    -2574.36061417
```

It has 1 electron more than the nominal charges would give. It started from the perfect crystal's positions, with the bonds round one or two ions bent to hold the extra charge, slightly shaken. In 12 steps F fell by 0.23 eV, E0 ended at −2574.3606 eV, and the largest force ended at 0.014 eV/Å. The cell's moment is −1.00 μB, against 0.00 without the defect. The relaxation and the second sampling of k took 152 min of wall time on 16 CPU cores.

Its atoms are Cl 1 to 7, Sc 8 to 11, Fe 12 to 15, Br 16 to 64 and Tl 65 to 96. These are the relaxed atoms nearest to the defect, and any others that moved far, with the moments that VASP found in their spheres.

| Atom | From the defect (Å) | Offset x, y, z (Å) | Moved (Å) | Moment (μB) |
|---|---|---|---|---|
| Br16 (the defect's) | 0.00 | 0.00 0.00 0.00 | 0.10 | 0.00 |
| Sc8 | 2.66 | −2.10 −1.41 −0.83 | 0.09 | 0.00 |
| Tl69 | 3.23 | 1.48 −0.32 −2.86 | 0.08 | 0.00 |
| Tl75 | 3.44 | 1.70 2.77 1.14 | 0.04 | 0.00 |
| Tl67 | 3.46 | 1.89 −2.03 2.06 | 0.18 | 0.00 |
| Tl86 | 3.48 | −1.58 −0.12 3.10 | 0.09 | 0.00 |
| Cl6 | 3.54 | −3.51 0.17 0.41 | 0.05 | 0.00 |
| Tl80 | 3.54 | −1.73 2.91 −1.04 | 0.02 | 0.00 |
| Br19 | 3.60 | −1.59 −2.97 1.27 | 0.06 | 0.00 |
| Cl2 | 3.67 | 3.64 0.23 0.42 | 0.02 | 0.00 |
| Br21 | 3.77 | −2.31 0.19 −2.97 | 0.03 | 0.00 |
| Br38 | 3.90 | 1.53 2.86 −2.17 | 0.05 | 0.00 |
| Br37 | 3.91 | −1.47 2.91 2.15 | 0.06 | 0.00 |
| Br32 | 3.95 | −0.71 −3.04 −2.43 | 0.06 | 0.00 |
| Fe14 | 6.39 | 2.25 −0.73 5.94 | 0.04 | 3.69 |

VASP's levels round the last filled one were these, in eV.

```
 spin component 1
 k-point     1 :       0.2300   -0.1050   -0.2500
  band No.  band energies     occupation
    437       1.0099      1.00000
    438       1.0287      1.00000
    439       1.0592      1.00000
    440       1.0892      1.00000
    441       1.1158      1.00000
    442       1.1451      1.00000
    443       2.6871      0.00000
    444       2.6921      0.00000
    445       2.7047      0.00000
    446       2.7156      0.00000
    447       2.7183      0.00000
    448       2.7398      0.00000
 spin component 2
 k-point     1 :       0.2300   -0.1050   -0.2500
  band No.  band energies     occupation
    438       0.9979      1.00000
    439       1.0137      1.00000
    440       1.0677      1.00000
    441       1.1049      1.00000
    442       1.1281      1.00000
    443       1.5475      1.00000
    444       2.7430      0.00000
    445       2.7491      0.00000
    446       2.7824      0.00000
    447       2.8066      0.00000
    448       2.8579      0.00000
    449       4.3062      0.00000
```

The mean potential at the atoms differs from the perfect cell's so that −0.042 eV is added to each, and the perfect cell's highest filled level, 1.111 eV, is taken away. The shares are from VASP's projections on the atoms.

| Spin | Band | Level (eV) | Filling | Atoms spanned | Largest shares |
|---|---|---|---|---|---|
| up | 442 | −0.01 | 1.00 | 40.3 | Br51 5%, Tl84 5%, Tl85 5% |
| up | 443 | 1.53 | 0.00 | 2.8 | Fe15 50%, Fe13 33%, Br42 4% |
| down | 443 | 0.40 | 1.00 | 1.7 | Fe14 77%, Br51 4%, Br50 3% |
| down | 444 | 1.59 | 0.00 | 1.2 | Fe12 91% |

VASP's potentials at the atoms were these, in eV.

```
       1 -96.3622       2 -96.2962       3 -96.3808       4 -96.3352       5 -96.3860
       6 -96.3739       7 -96.3662       8 -53.9420       9 -53.9366      10 -53.9086
      11 -53.9058      12 -55.3483      13 -55.3915      14 -52.6115      15 -55.3975
      16 -67.8301      17 -67.8219      18 -67.8789      19 -67.8263      20 -67.8429
      21 -67.8153      22 -67.8302      23 -67.8311      24 -67.8709      25 -67.7552
      26 -67.9051      27 -67.9859      28 -67.7477      29 -67.9031      30 -67.9133
      31 -67.5191      32 -67.8971      33 -67.5127      34 -67.9240      35 -67.9063
      36 -67.9932      37 -67.3462      38 -67.3088      39 -67.3936      40 -67.3318
      41 -67.8020      42 -67.8860      43 -67.8325      44 -67.5592      45 -67.8025
      46 -67.5861      47 -67.8304      48 -67.8748      49 -67.8197      50 -67.5805
      51 -67.5787      52 -67.7756      53 -67.8919      54 -67.9100      55 -67.8850
      56 -67.8929      57 -67.8852      58 -67.9201      59 -67.8743      60 -68.0270
      61 -67.3870      62 -67.3172      63 -67.3964      64 -67.3405      65 -92.3701
      66 -92.4759      67 -92.3630      68 -92.2655      69 -92.3668      70 -92.4485
      71 -92.4822      72 -92.3404      73 -92.5579      74 -92.6071      75 -92.5908
      76 -92.6595      77 -92.5473      78 -92.5143      79 -92.5082      80 -92.5399
      81 -92.3653      82 -92.5111      83 -92.4350      84 -92.2667      85 -92.2963
      86 -92.4240      87 -92.4639      88 -92.3378      89 -92.6007      90 -92.6434
      91 -92.6089      92 -92.5286      93 -92.5608      94 -92.4264      95 -92.4747
      96 -92.5110
```

Fe14, 6.4 Å away, lies 2.8 V from the far atoms' median, and its moment has gone from 4.04 to 3.69 μB, so it holds a carrier. So the alignment leaves out Br33, Br44 and Br51.

The point-charge model gives +0.090 eV for the images. Beyond 7.11 Å the 42 remaining far atoms' potentials differ from the model's by −0.021 V, with a scatter of 0.021 V. So E_corr = 0.090 − (−1)(−0.021) = +0.069 eV.

E_defect − E_perfect = −2574.3606 − (−2569.5917) = −4.769 eV.

With the second sampling of k the same atoms gave this.

```
   1 F= -.25742920E+04 E0= -.25742920E+04  d E =-.788660E-40  mag=    -0.9945
```

There the difference is −2574.2920 − (−2569.5137) = −4.778 eV. The error bar is √(0.009² + 0.021² + 0.001²), which is rounded to 0.02 eV.

Against the pure elements, with E_F = 0, E_f = −4.769 + (0.069) − (−13.062) + (−5.949) + (−1)(1.107) = 1.31 ± 0.02 eV. It becomes 1.31 − (−0.23) + (−0.66) = 0.87 eV when fixed by the rival phases.

##### Its transition levels

Its lowest states cross where E_F = (1.31 − (0.44))/1 = 0.87 eV, from 0 to −1.

#### The Cl vacancy, on site Cl1

##### Charge +1

VASP printed this energy after each step of the relaxation, in eV, and then these last iterations.

```
   1 F= -.25629902E+04 E0= -.25629902E+04  d E =-.100501E-13  mag=    -0.0000
   1 F= -.25635008E+04 E0= -.25635008E+04  d E =-.256350E+04  mag=    -0.0000
   2 F= -.25636387E+04 E0= -.25636387E+04  d E =-.256364E+04  mag=    -0.0000
   3 F= -.25636685E+04 E0= -.25636685E+04  d E =-.256367E+04  mag=    -0.0000
   4 F= -.25636824E+04 E0= -.25636824E+04  d E =-.256368E+04  mag=    -0.0000
   5 F= -.25636894E+04 E0= -.25636894E+04  d E =-.256369E+04  mag=    -0.0000
   6 F= -.25634591E+04 E0= -.25634591E+04  d E =-.256346E+04  mag=     0.0000
   7 F= -.25636915E+04 E0= -.25636915E+04  d E =-.256369E+04  mag=     0.0000
   8 F= -.25636958E+04 E0= -.25636958E+04  d E =-.256370E+04  mag=     0.0000
   9 F= -.25636941E+04 E0= -.25636941E+04  d E =-.256369E+04  mag=    -0.0000
  10 F= -.25636994E+04 E0= -.25636994E+04  d E =-.256370E+04  mag=    -0.0000
  11 F= -.25636905E+04 E0= -.25636905E+04  d E =-.256369E+04  mag=     0.0000
  12 F= -.25637038E+04 E0= -.25637038E+04  d E =-.256370E+04  mag=    -0.0000
  13 F= -.25636861E+04 E0= -.25636861E+04  d E =-.256369E+04  mag=    -0.0000
  14 F= -.25637062E+04 E0= -.25637062E+04  d E =-.256371E+04  mag=    -0.0000
   1 F= -.25637081E+04 E0= -.25637081E+04  d E =-.482131E-47  mag=    -0.0000
   1 F= -.25636944E+04 E0= -.25636944E+04  d E =-.985557E-49  mag=     0.0000
   1 F= -.25637093E+04 E0= -.25637093E+04  d E =-.196348E-57  mag=     0.0000

       N       E                     dE             d eps       ncg     rms          rms(c)
...
DAV:  13    -0.256371313246E+04   -0.20209E-02   -0.35842E-02  1864   0.280E-01    0.477E-01
DAV:  14    -0.256371237968E+04    0.75278E-03   -0.41044E-03  2216   0.136E-01    0.396E-01
DAV:  15    -0.256370974155E+04    0.26381E-02   -0.38586E-03  1896   0.207E-01    0.299E-01
DAV:  16    -0.256370923933E+04    0.50222E-03   -0.10694E-02  2056   0.204E-01    0.188E-01
DAV:  17    -0.256370933394E+04   -0.94611E-04   -0.23420E-03  1536   0.959E-02    0.162E-01
DAV:  18    -0.256370928939E+04    0.44553E-04   -0.19935E-04   960   0.392E-02
   1 F= -.25637093E+04 E0= -.25637093E+04  d E =-.196348E-57  mag=     0.0000

  free  energy   TOTEN  =     -2563.70928939 eV
  energy  without entropy=    -2563.70928939  energy(sigma->0) =    -2563.70928939
```

At this charge every ion could keep its nominal one. It started from the perfect crystal's positions, slightly shaken. In 18 steps F fell by 0.72 eV, E0 ended at −2563.7093 eV, and the largest force ended at 0.026 eV/Å. The cell's moment is 0.00 μB, against 0.00 without the defect. The relaxation and the second sampling of k took 106 min of wall time on 16 CPU cores.

Its atoms are Cl 1 to 7, Sc 8 to 11, Fe 12 to 15, Br 16 to 63 and Tl 64 to 95. These are the relaxed atoms nearest to the defect, and any others that moved far, with the moments that VASP found in their spheres.

| Atom | From the defect (Å) | Offset x, y, z (Å) | Moved (Å) | Moment (μB) |
|---|---|---|---|---|
| Sc8 | 2.83 | −2.20 −1.53 −0.90 | 0.34 | 0.00 |
| Br18 | 3.01 | −1.09 −2.52 1.23 | 0.57 | 0.00 |
| Tl68 | 3.20 | 1.57 −0.31 −2.77 | 0.05 | 0.00 |
| Cl6 | 3.27 | −3.24 0.19 0.45 | 0.18 | 0.00 |
| Br20 | 3.51 | −2.05 0.21 −2.84 | 0.20 | 0.00 |
| Tl66 | 3.65 | 2.14 −2.03 2.14 | 0.35 | 0.00 |
| Tl79 | 3.69 | −1.71 3.10 −1.04 | 0.17 | 0.00 |
| Cl2 | 3.69 | 3.66 0.25 0.41 | 0.08 | 0.00 |
| Br36 | 3.70 | −1.12 2.87 2.05 | 0.27 | 0.00 |
| Tl85 | 3.71 | −1.63 0.02 3.33 | 0.19 | 0.00 |
| Tl74 | 3.71 | 2.01 2.87 1.23 | 0.24 | 0.00 |
| Br37 | 3.76 | 1.50 2.81 −2.00 | 0.15 | 0.00 |
| Br31 | 3.96 | −0.67 −3.09 −2.37 | 0.11 | 0.00 |
| Br24 | 4.27 | 2.96 −2.84 −1.20 | 0.02 | 0.00 |

VASP's levels round the last filled one were these, in eV.

```
 spin component 1
 k-point     1 :       0.2300   -0.1050   -0.2500
  band No.  band energies     occupation
    433       0.9126      1.00000
    434       0.9713      1.00000
    435       0.9782      1.00000
    436       0.9893      1.00000
    437       1.0102      1.00000
    438       1.0665      1.00000
    439       2.6904      0.00000
    440       2.7025      0.00000
    441       2.7089      0.00000
    442       2.7199      0.00000
    443       2.7279      0.00000
    444       2.7378      0.00000
 spin component 2
 k-point     1 :       0.2300   -0.1050   -0.2500
  band No.  band energies     occupation
    433       0.9138      1.00000
    434       0.9536      1.00000
    435       0.9629      1.00000
    436       0.9994      1.00000
    437       1.0173      1.00000
    438       1.0669      1.00000
    439       2.6470      0.00000
    440       2.6644      0.00000
    441       2.6720      0.00000
    442       2.6797      0.00000
    443       2.6859      0.00000
    444       2.7004      0.00000
```

The mean potential at the atoms differs from the perfect cell's so that +0.053 eV is added to each, and the perfect cell's highest filled level, 1.111 eV, is taken away. The shares are from VASP's projections on the atoms.

| Spin | Band | Level (eV) | Filling | Atoms spanned | Largest shares |
|---|---|---|---|---|---|
| up | 438 | 0.01 | 1.00 | 44 | Br39 5%, Br63 4%, Tl87 4% |
| up | 439 | 1.63 | 0.00 | 3.1 | Fe13 42%, Fe15 37%, Br23 3% |
| down | 438 | 0.01 | 1.00 | 43.3 | Br39 5%, Br36 4%, Br63 4% |
| down | 439 | 1.59 | 0.00 | 2.4 | Fe12 61%, Fe14 21%, Br21 4% |

VASP's potentials at the atoms were these, in eV.

```
       1 -96.3521       2 -96.4018       3 -96.3591       4 -96.4086       5 -96.3575
       6 -96.5301       7 -96.3193       8 -54.0616       9 -53.9432      10 -53.9818
      11 -53.9253      12 -55.4404      13 -55.3945      14 -55.4219      15 -55.3876
      16 -67.7949      17 -67.8742      18 -68.1892      19 -67.9408      20 -68.0270
      21 -67.9212      22 -67.8134      23 -67.8905      24 -67.8132      25 -67.9636
      26 -68.0567      27 -67.7604      28 -67.9079      29 -67.9014      30 -67.9538
      31 -68.0414      32 -67.9260      33 -67.9036      34 -67.9044      35 -67.9987
      36 -67.4160      37 -67.3563      38 -67.4115      39 -67.3760      40 -67.8216
      41 -67.8833      42 -67.9142      43 -67.8920      44 -67.8660      45 -67.8878
      46 -67.8508      47 -67.8695      48 -68.2743      49 -67.9467      50 -68.0412
      51 -67.7524      52 -67.9009      53 -67.8955      54 -67.9503      55 -67.9138
      56 -67.9506      57 -67.8901      58 -67.8982      59 -68.0133      60 -67.4420
      61 -67.4100      62 -67.4634      63 -67.3754      64 -92.3289      65 -92.4744
      66 -92.4509      67 -92.3206      68 -92.5686      69 -92.5623      70 -92.4314
      71 -92.3379      72 -92.6200      73 -92.6564      74 -92.5352      75 -92.6427
      76 -92.5777      77 -92.5010      78 -92.5533      79 -92.4630      80 -92.3253
      81 -92.4676      82 -92.5147      83 -92.3277      84 -92.5035      85 -92.5230
      86 -92.4857      87 -92.2934      88 -92.6564      89 -92.6345      90 -92.6496
      91 -92.6480      92 -92.5326      93 -92.5023      94 -92.5936      95 -92.5075
```

The point-charge model gives +0.090 eV for the images. Beyond 7.11 Å the 45 far atoms' potentials differ from the model's by +0.052 V, with a scatter of 0.016 V. So E_corr = 0.090 − (+1)(0.052) = +0.038 eV.

E_defect − E_perfect = −2563.7093 − (−2569.5917) = 5.882 eV.

With the second sampling of k the same atoms gave this.

```
   1 F= -.25636285E+04 E0= -.25636285E+04  d E =-.148004E-16  mag=    -0.0000
```

There the difference is −2563.6285 − (−2569.5137) = 5.885 eV. The error bar is √(0.003² + 0.016² + 0.002²), which is rounded to 0.02 eV.

Against the pure elements, with E_F = 0, E_f = 5.882 + (0.038) + (−5.949) + (+1)(1.107) = 1.08 ± 0.02 eV. It becomes 1.08 + (−0.66) = 0.42 eV when fixed by the rival phases.

##### Charge 0

VASP printed this energy after each step of the relaxation, in eV, and then these last iterations.

```
   1 F= -.25616532E+04 E0= -.25616532E+04  d E =-.692690E-16  mag=    -0.9944
   1 F= -.25618210E+04 E0= -.25618210E+04  d E =-.256182E+04  mag=    -0.9992
   2 F= -.25618507E+04 E0= -.25618507E+04  d E =-.256185E+04  mag=    -0.9994
   3 F= -.25618652E+04 E0= -.25618652E+04  d E =-.256187E+04  mag=    -1.0010
   4 F= -.25618754E+04 E0= -.25618754E+04  d E =-.256188E+04  mag=    -1.0005
   5 F= -.25618785E+04 E0= -.25618785E+04  d E =-.256188E+04  mag=    -0.9997
   6 F= -.25618772E+04 E0= -.25618772E+04  d E =-.256188E+04  mag=    -0.9993
   7 F= -.25618830E+04 E0= -.25618830E+04  d E =-.256188E+04  mag=    -1.0002
   8 F= -.25618284E+04 E0= -.25618284E+04  d E =-.256183E+04  mag=    -1.0003
   9 F= -.25618838E+04 E0= -.25618838E+04  d E =-.256188E+04  mag=    -1.0000
   1 F= -.25618856E+04 E0= -.25618856E+04  d E =-.267374E-61  mag=    -1.0000
   1 F= -.25618858E+04 E0= -.25618858E+04  d E =-.142600E-64  mag=    -1.0000

       N       E                     dE             d eps       ncg     rms          rms(c)
...
DAV:   9    -0.256188959131E+04    0.32938E-03   -0.39424E-02  2336   0.350E-01    0.503E-01
DAV:  10    -0.256188837252E+04    0.12188E-02   -0.60751E-03  2192   0.146E-01    0.377E-01
DAV:  11    -0.256188667534E+04    0.16972E-02   -0.32116E-03  1984   0.158E-01    0.210E-01
DAV:  12    -0.256188553295E+04    0.11424E-02   -0.73140E-03  2320   0.227E-01    0.139E-01
DAV:  13    -0.256188587894E+04   -0.34599E-03   -0.60963E-03  1816   0.121E-01    0.140E-01
DAV:  14    -0.256188580962E+04    0.69318E-04   -0.51279E-04  1136   0.564E-02
   1 F= -.25618858E+04 E0= -.25618858E+04  d E =-.142600E-64  mag=    -1.0000

  free  energy   TOTEN  =     -2561.88580962 eV
  energy  without entropy=    -2561.88580962  energy(sigma->0) =    -2561.88580962
```

It has 1 electron more than the nominal charges would give. It started from PET-MAD's structure, with the bonds round one or two ions bent to hold the extra charge, slightly shaken. In 12 steps F fell by 0.23 eV, E0 ended at −2561.8858 eV, and the largest force ended at 0.026 eV/Å. The cell's moment is −1.00 μB, against 0.00 without the defect. The relaxation and the second sampling of k took 78 min of wall time on 16 CPU cores.

Its atoms are Cl 1 to 7, Sc 8 to 11, Fe 12 to 15, Br 16 to 63 and Tl 64 to 95. These are the relaxed atoms nearest to the defect, and any others that moved far, with the moments that VASP found in their spheres.

| Atom | From the defect (Å) | Offset x, y, z (Å) | Moved (Å) | Moment (μB) |
|---|---|---|---|---|
| Sc8 | 2.84 | −2.19 −1.55 −0.91 | 0.37 | 0.00 |
| Br18 | 2.95 | −1.00 −2.50 1.20 | 0.65 | 0.00 |
| Tl68 | 3.24 | 1.60 −0.33 −2.80 | 0.10 | 0.00 |
| Cl6 | 3.26 | −3.22 0.17 0.46 | 0.19 | 0.00 |
| Br20 | 3.50 | −2.03 0.21 −2.83 | 0.20 | 0.00 |
| Cl2 | 3.66 | 3.64 0.25 0.37 | 0.13 | 0.00 |
| Tl74 | 3.69 | 1.97 2.87 1.23 | 0.19 | −0.01 |
| Tl85 | 3.69 | −1.54 −0.01 3.35 | 0.20 | 0.00 |
| Tl79 | 3.71 | −1.72 3.11 −1.05 | 0.20 | 0.00 |
| Br36 | 3.72 | −1.17 2.88 2.05 | 0.23 | 0.00 |
| Tl66 | 3.75 | 2.21 −2.06 2.22 | 0.45 | 0.00 |
| Br37 | 3.78 | 1.48 2.81 −2.05 | 0.14 | 0.00 |
| Br31 | 3.98 | −0.67 −3.09 −2.41 | 0.14 | 0.00 |
| Br24 | 4.30 | 2.98 −2.85 −1.21 | 0.05 | 0.00 |
| Fe14 | 6.53 | 2.34 −0.68 6.06 | 0.09 | 3.69 |

VASP's levels round the last filled one were these, in eV.

```
 spin component 1
 k-point     1 :       0.2300   -0.1050   -0.2500
  band No.  band energies     occupation
    433       0.9571      1.00000
    434       0.9827      1.00000
    435       0.9995      1.00000
    436       1.0194      1.00000
    437       1.0576      1.00000
    438       1.0932      1.00000
    439       2.6494      0.00000
    440       2.6598      0.00000
    441       2.6698      0.00000
    442       2.6766      0.00000
    443       2.6837      0.00000
    444       2.7028      0.00000
 spin component 2
 k-point     1 :       0.2300   -0.1050   -0.2500
  band No.  band energies     occupation
    434       0.9447      1.00000
    435       0.9680      1.00000
    436       1.0063      1.00000
    437       1.0267      1.00000
    438       1.0737      1.00000
    439       1.4885      1.00000
    440       2.6747      0.00000
    441       2.6833      0.00000
    442       2.7237      0.00000
    443       2.7412      0.00000
    444       2.7910      0.00000
    445       4.1791      0.00000
```

The mean potential at the atoms differs from the perfect cell's so that +0.019 eV is added to each, and the perfect cell's highest filled level, 1.111 eV, is taken away. The shares are from VASP's projections on the atoms.

| Spin | Band | Level (eV) | Filling | Atoms spanned | Largest shares |
|---|---|---|---|---|---|
| up | 438 | 0.00 | 1.00 | 37.3 | Tl67 7%, Br39 5%, Br43 5% |
| up | 439 | 1.56 | 0.00 | 2.8 | Fe15 50%, Fe13 32%, Br41 4% |
| down | 439 | 0.40 | 1.00 | 1.7 | Fe14 76%, Br32 3%, Br50 3% |
| down | 440 | 1.58 | 0.00 | 1.4 | Fe12 83%, Br21 5%, Br19 4% |

E_defect − E_perfect = −2561.8858 − (−2569.5917) = 7.706 eV.

With the second sampling of k the same atoms gave this.

```
   1 F= -.25618023E+04 E0= -.25618023E+04  d E =-.588311E-19  mag=    -1.0020
```

There the difference is −2561.8023 − (−2569.5137) = 7.711 eV. The error bar is √(0.005² + 0.002²), which is rounded to 0.01 eV.

Against the pure elements, with E_F = 0, E_f = 7.706 + (−5.949) = 1.76 ± 0.01 eV. It becomes 1.76 + (−0.66) = 1.10 eV when fixed by the rival phases.

##### Charge −1

VASP printed this energy after each step of the relaxation, in eV, and then these last iterations.

```
   1 F= -.25590574E+04 E0= -.25590574E+04  d E =-.404187E-15  mag=     0.0000
   1 F= -.25597583E+04 E0= -.25597583E+04  d E =-.255976E+04  mag=    -0.0000
   2 F= -.25599497E+04 E0= -.25599497E+04  d E =-.255995E+04  mag=    -0.0000
   3 F= -.25599929E+04 E0= -.25599929E+04  d E =-.255999E+04  mag=    -0.0000
   4 F= -.25600148E+04 E0= -.25600148E+04  d E =-.256001E+04  mag=    -0.0000
   5 F= -.25600270E+04 E0= -.25600270E+04  d E =-.256003E+04  mag=    -0.0000
   6 F= -.25600161E+04 E0= -.25600161E+04  d E =-.256002E+04  mag=     0.0000
   7 F= -.25600414E+04 E0= -.25600414E+04  d E =-.256004E+04  mag=    -0.0000
   8 F= -.25600427E+04 E0= -.25600427E+04  d E =-.256004E+04  mag=    -0.0000
   9 F= -.25600385E+04 E0= -.25600385E+04  d E =-.256004E+04  mag=    -0.0000
  10 F= -.25600439E+04 E0= -.25600439E+04  d E =-.256004E+04  mag=    -0.0000
  11 F= -.25599607E+04 E0= -.25599607E+04  d E =-.255996E+04  mag=     0.0000
  12 F= -.25600524E+04 E0= -.25600524E+04  d E =-.256005E+04  mag=    -0.0000
  13 F= -.25600541E+04 E0= -.25600541E+04  d E =-.256005E+04  mag=     0.0000
  14 F= -.25600555E+04 E0= -.25600555E+04  d E =-.256006E+04  mag=     0.0000
  15 F= -.25600512E+04 E0= -.25600512E+04  d E =-.256005E+04  mag=     0.0000
  16 F= -.25600548E+04 E0= -.25600548E+04  d E =-.256005E+04  mag=     0.0000
  17 F= -.25600501E+04 E0= -.25600501E+04  d E =-.256005E+04  mag=    -0.0000
  18 F= -.25600572E+04 E0= -.25600572E+04  d E =-.256006E+04  mag=    -0.0000
  19 F= -.25600526E+04 E0= -.25600526E+04  d E =-.256005E+04  mag=     0.0000
   1 F= -.25600526E+04 E0= -.25600526E+04  d E =-.542009E-17  mag=     0.0000

       N       E                     dE             d eps       ncg     rms          rms(c)
DAV:   1    -0.256005261146E+04   -0.25601E+04   -0.31036E-04  1032   0.721E-02    0.451E-02
DAV:   2    -0.256005263095E+04   -0.19484E-04   -0.25422E-04  1016   0.409E-02    0.353E-02
DAV:   3    -0.256005263747E+04   -0.65247E-05   -0.87859E-05   992   0.278E-02    0.209E-02
DAV:   4    -0.256005264059E+04   -0.31165E-05   -0.38074E-05   976   0.167E-02
   1 F= -.25600526E+04 E0= -.25600526E+04  d E =-.542009E-17  mag=     0.0000

  free  energy   TOTEN  =     -2560.05264059 eV
  energy  without entropy=    -2560.05264059  energy(sigma->0) =    -2560.05264059
```

It has 2 electrons more than the nominal charges would give. It started from the perfect crystal's positions, with the bonds round one or two ions bent to hold the extra charge, slightly shaken. In 21 steps F fell by 1.00 eV, E0 ended at −2560.0526 eV, and the largest force ended at 0.148 eV/Å. The cell's moment is 0.00 μB, against 0.00 without the defect. The relaxation and the second sampling of k took 96 min of wall time on 16 CPU cores.

Its atoms are Cl 1 to 7, Sc 8 to 11, Fe 12 to 15, Br 16 to 63 and Tl 64 to 95. These are the relaxed atoms nearest to the defect, and any others that moved far, with the moments that VASP found in their spheres.

| Atom | From the defect (Å) | Offset x, y, z (Å) | Moved (Å) | Moment (μB) |
|---|---|---|---|---|
| Sc8 | 2.87 | −2.22 −1.56 −0.91 | 0.39 | 0.00 |
| Br18 | 2.93 | −0.98 −2.50 1.19 | 0.67 | 0.00 |
| Tl68 | 3.22 | 1.56 −0.34 −2.80 | 0.11 | 0.00 |
| Cl6 | 3.28 | −3.24 0.12 0.50 | 0.21 | 0.00 |
| Br20 | 3.50 | −2.07 0.21 −2.82 | 0.18 | 0.00 |
| Tl74 | 3.63 | 1.79 2.94 1.16 | 0.13 | −0.01 |
| Cl2 | 3.64 | 3.61 0.31 0.37 | 0.16 | 0.00 |
| Tl85 | 3.72 | −1.52 −0.05 3.39 | 0.24 | 0.00 |
| Tl66 | 3.74 | 2.23 −2.05 2.20 | 0.45 | 0.00 |
| Tl79 | 3.77 | −1.73 3.18 −1.05 | 0.25 | 0.00 |
| Br37 | 3.80 | 1.49 2.79 −2.10 | 0.16 | 0.00 |
| Br36 | 3.80 | −1.31 2.86 2.13 | 0.11 | 0.00 |
| Br31 | 3.99 | −0.70 −3.10 −2.41 | 0.16 | 0.00 |
| Br24 | 4.25 | 2.94 −2.83 −1.19 | 0.04 | 0.00 |
| Tl69 | 6.18 | 5.24 0.07 3.29 | 0.33 | 0.00 |

VASP's levels round the last filled one were these, in eV.

```
 spin component 1
 k-point     1 :       0.2300   -0.1050   -0.2500
  band No.  band energies     occupation
    434       0.9832      1.00000
    435       1.0069      1.00000
    436       1.0340      1.00000
    437       1.0571      1.00000
    438       1.0898      1.00000
    439       1.4474      1.00000
    440       2.6893      0.00000
    441       2.6955      0.00000
    442       2.7291      0.00000
    443       2.7512      0.00000
    444       2.8026      0.00000
    445       4.1599      0.00000
 spin component 2
 k-point     1 :       0.2300   -0.1050   -0.2500
  band No.  band energies     occupation
    434       0.9842      1.00000
    435       1.0164      1.00000
    436       1.0404      1.00000
    437       1.0600      1.00000
    438       1.0907      1.00000
    439       1.4206      1.00000
    440       2.6451      0.00000
    441       2.6570      0.00000
    442       2.6930      0.00000
    443       2.7083      0.00000
    444       2.7643      0.00000
    445       4.1623      0.00000
```

The mean potential at the atoms differs from the perfect cell's so that −0.016 eV is added to each, and the perfect cell's highest filled level, 1.111 eV, is taken away. The shares are from VASP's projections on the atoms.

| Spin | Band | Level (eV) | Filling | Atoms spanned | Largest shares |
|---|---|---|---|---|---|
| up | 439 | 0.32 | 1.00 | 1.6 | Fe13 80%, Br53 6%, Br23 3% |
| up | 440 | 1.56 | 0.00 | 1.2 | Fe15 92% |
| down | 439 | 0.29 | 1.00 | 1.6 | Fe14 78%, Br32 6%, Br43 3% |
| down | 440 | 1.52 | 0.00 | 1.3 | Fe12 88%, Br21 3%, Br19 3% |

VASP's potentials at the atoms were these, in eV.

```
       1 -96.3913       2 -96.4460       3 -96.4082       4 -96.4791       5 -96.3893
       6 -96.5570       7 -96.3594       8 -54.0938       9 -53.9856      10 -54.0223
      11 -53.9680      12 -55.4458      13 -52.6251      14 -52.6729      15 -55.4017
      16 -67.8357      17 -67.5761      18 -68.2064      19 -67.9556      20 -68.0982
      21 -67.9354      22 -67.8768      23 -67.5424      24 -67.8493      25 -67.9810
      26 -68.0873      27 -67.8116      28 -67.9532      29 -67.9567      30 -67.7713
      31 -68.0497      32 -67.5519      33 -67.6106      34 -67.9751      35 -67.7631
      36 -67.4300      37 -67.4038      38 -67.4472      39 -67.3517      40 -67.8850
      41 -67.9344      42 -67.9860      43 -67.5139      44 -67.8975      45 -67.5879
      46 -67.9369      47 -67.8863      48 -68.3151      49 -67.6384      50 -67.7961
      51 -67.8175      52 -67.7418      53 -67.4957      54 -67.9626      55 -67.9435
      56 -67.9883      57 -67.9277      58 -67.9485      59 -68.0475      60 -67.4695
      61 -67.3988      62 -67.4511      63 -67.3993      64 -92.3586      65 -92.4912
      66 -92.4338      67 -92.3069      68 -92.6355      69 -92.6018      70 -92.5162
      71 -92.3521      72 -92.6326      73 -92.5660      74 -92.6158      75 -92.7277
      76 -92.5666      77 -92.5559      78 -92.5890      79 -92.4871      80 -92.3954
      81 -92.5098      82 -92.5589      83 -92.3368      84 -92.5457      85 -92.5184
      86 -92.4932      87 -92.2989      88 -92.6710      89 -92.7105      90 -92.6765
      91 -92.5752      92 -92.5467      93 -92.5229      94 -92.6033      95 -92.5664
```

Fe13, 7.6 Å away, lies 2.8 V from the far atoms' median, and its moment has gone from −4.04 to −3.68 μB, so it holds a carrier. So the alignment leaves out Fe13, Br17, Br35 and Br53. Fe14, 6.5 Å away, lies 2.7 V from the far atoms' median, and its moment has gone from 4.04 to 3.68 μB, so it holds a carrier. So the alignment leaves out Br32, Br43 and Br50.

The point-charge model gives +0.090 eV for the images. Beyond 7.11 Å the 38 remaining far atoms' potentials differ from the model's by +0.018 V, with a scatter of 0.026 V. So E_corr = 0.090 − (−1)(0.018) = +0.108 eV.

E_defect − E_perfect = −2560.0526 − (−2569.5917) = 9.539 eV.

With the second sampling of k the same atoms gave this.

```
   1 F= -.25599438E+04 E0= -.25599438E+04  d E =-.255756E-16  mag=     0.0000
```

There the difference is −2559.9438 − (−2569.5137) = 9.570 eV. The error bar is √(0.031² + 0.026² + 0.011²), which is rounded to 0.04 eV.

Against the pure elements, with E_F = 0, E_f = 9.539 + (0.108) + (−5.949) + (−1)(1.107) = 2.59 ± 0.04 eV. It becomes 2.59 + (−0.66) = 1.93 eV when fixed by the rival phases.

##### Its transition levels

Its lowest states cross where E_F = (1.76 − (1.08))/1 = 0.68 eV, from +1 to 0 and E_F = (2.59 − (1.76))/1 = 0.83 eV, from 0 to −1.

#### The Cl interstitial, from void 22

##### Charge +1

VASP printed this energy after each step of the relaxation, in eV, and then these last iterations.

```
   1 F= -.25753726E+04 E0= -.25753669E+04  d E =-.113695E-01  mag=    -0.7814
   1 F= -.25760606E+04 E0= -.25760587E+04  d E =-.257606E+04  mag=    -1.9468
   2 F= -.25761754E+04 E0= -.25761734E+04  d E =-.257618E+04  mag=    -1.9156
   3 F= -.25762206E+04 E0= -.25762189E+04  d E =-.257622E+04  mag=    -1.9251
   4 F= -.25762594E+04 E0= -.25762582E+04  d E =-.257626E+04  mag=    -1.9438
   5 F= -.25763080E+04 E0= -.25763073E+04  d E =-.257631E+04  mag=    -1.9707
   6 F= -.25763585E+04 E0= -.25763576E+04  d E =-.257636E+04  mag=    -1.9679
   7 F= -.25764337E+04 E0= -.25764293E+04  d E =-.257643E+04  mag=    -1.5275
   8 F= -.25764995E+04 E0= -.25764947E+04  d E =-.257650E+04  mag=    -0.3684
   9 F= -.25766988E+04 E0= -.25766988E+04  d E =-.257670E+04  mag=    -0.0120
  10 F= -.25766468E+04 E0= -.25766468E+04  d E =-.257665E+04  mag=     0.0061
  11 F= -.25767781E+04 E0= -.25767781E+04  d E =-.257678E+04  mag=    -0.0136
  12 F= -.25768827E+04 E0= -.25768827E+04  d E =-.257688E+04  mag=    -0.0174
  13 F= -.25769166E+04 E0= -.25769166E+04  d E =-.257692E+04  mag=     0.0044
  14 F= -.25769479E+04 E0= -.25769479E+04  d E =-.257695E+04  mag=    -0.0008
  15 F= -.25769603E+04 E0= -.25769603E+04  d E =-.257696E+04  mag=     0.0070
  16 F= -.25769590E+04 E0= -.25769590E+04  d E =-.257696E+04  mag=    -0.0018
  17 F= -.25769684E+04 E0= -.25769684E+04  d E =-.257697E+04  mag=     0.0012
  18 F= -.25769699E+04 E0= -.25769699E+04  d E =-.257697E+04  mag=     0.0020
  19 F= -.25769644E+04 E0= -.25769644E+04  d E =-.257696E+04  mag=     0.0029
  20 F= -.25769724E+04 E0= -.25769724E+04  d E =-.257697E+04  mag=     0.0071
  21 F= -.25769597E+04 E0= -.25769597E+04  d E =-.257696E+04  mag=    -0.0018
  22 F= -.25769754E+04 E0= -.25769754E+04  d E =-.257698E+04  mag=     0.0016
  23 F= -.25769754E+04 E0= -.25769754E+04  d E =-.257698E+04  mag=     0.0038
  24 F= -.25769775E+04 E0= -.25769775E+04  d E =-.257698E+04  mag=    -0.0002
   1 F= -.25769784E+04 E0= -.25769784E+04  d E =-.467144E-14  mag=     0.0000

       N       E                     dE             d eps       ncg     rms          rms(c)
...
DAV:   4    -0.257697367978E+04    0.30138E-01   -0.29891E-01  2056   0.978E-01    0.600E-01
DAV:   5    -0.257697962837E+04   -0.59486E-02   -0.69014E-02  2304   0.415E-01    0.629E-01
DAV:   6    -0.257698005788E+04   -0.42950E-03   -0.86373E-03  2344   0.175E-01    0.374E-01
DAV:   7    -0.257697810068E+04    0.19572E-02   -0.70895E-03  1888   0.187E-01    0.164E-01
DAV:   8    -0.257697844408E+04   -0.34341E-03   -0.44037E-03  1904   0.986E-02    0.988E-02
DAV:   9    -0.257697837947E+04    0.64609E-04   -0.17800E-04   944   0.422E-02
   1 F= -.25769784E+04 E0= -.25769784E+04  d E =-.467144E-14  mag=     0.0000

  free  energy   TOTEN  =     -2576.97837947 eV
  energy  without entropy=    -2576.97837947  energy(sigma->0) =    -2576.97837947
```

It has 2 holes more than the nominal charges would give. It started from PET-MAD's structure, with the bonds round one or two ions bent to hold the extra charge, slightly shaken. In 26 steps F fell by 1.61 eV, E0 ended at −2576.9784 eV, and the largest force ended at 0.025 eV/Å. The cell's moment is 0.00 μB, against 0.00 without the defect. The relaxation and the second sampling of k took 109 min of wall time on 16 CPU cores.

Its atoms are Cl 1 to 9, Sc 10 to 13, Fe 14 to 17, Br 18 to 65 and Tl 66 to 97. These are the relaxed atoms nearest to the defect, and any others that moved far, with the moments that VASP found in their spheres.

| Atom | From the defect (Å) | Offset x, y, z (Å) | Moved (Å) | Moment (μB) |
|---|---|---|---|---|
| Cl9 (the defect's) | 0.00 | 0.00 0.00 0.00 |  | 0.00 |
| Tl93 | 2.52 | −2.38 −0.07 −0.81 | 0.50 | 0.00 |
| Tl81 | 3.12 | −0.28 0.02 3.11 | 0.35 | 0.00 |
| Br25 | 3.43 | −0.93 2.94 1.51 | 0.23 | −0.12 |
| Br22 | 3.45 | −0.92 −2.95 1.53 | 0.22 | 0.00 |
| Br29 | 3.49 | −1.34 1.96 −2.56 | 0.21 | 0.00 |
| Br34 | 3.49 | −1.31 −2.14 −2.43 | 0.15 | 0.08 |
| Br36 | 3.51 | 2.44 2.02 −1.53 | 0.14 | 0.00 |
| Br28 | 3.61 | 2.49 −2.13 −1.51 | 0.11 | 0.10 |
| Tl80 | 3.84 | 1.29 −0.08 −3.62 | 0.15 | 0.01 |
| Br39 | 3.86 | 3.06 −0.05 2.35 | 0.16 | 0.00 |
| Br63 | 3.87 | −3.49 −0.04 1.67 | 0.99 | 0.00 |
| Tl73 | 4.48 | 2.79 3.14 1.57 | 0.09 | 0.00 |
| Tl70 | 4.57 | 2.82 −3.20 1.65 | 0.07 | 0.00 |

VASP's levels round the last filled one were these, in eV.

```
 spin component 1
 k-point     1 :       0.2300   -0.1050   -0.2500
  band No.  band energies     occupation
    440       1.0171      1.00000
    441       1.0485      1.00000
    442       1.0816      1.00000
    443       1.1187      1.00000
    444       1.1452      1.00000
    445       1.1634      1.00000
    446       2.0150      0.00000
    447       2.8076      0.00000
    448       2.8144      0.00000
    449       2.8357      0.00000
    450       2.8416      0.00000
    451       2.8625      0.00000
 spin component 2
 k-point     1 :       0.2300   -0.1050   -0.2500
  band No.  band energies     occupation
    440       1.0117      1.00000
    441       1.0309      1.00000
    442       1.0751      1.00000
    443       1.1308      1.00000
    444       1.1461      1.00000
    445       1.1578      1.00000
    446       1.9583      0.00000
    447       2.6749      0.00000
    448       2.6857      0.00000
    449       2.7084      0.00000
    450       2.7278      0.00000
    451       2.7437      0.00000
```

The mean potential at the atoms differs from the perfect cell's so that −0.031 eV is added to each, and the perfect cell's highest filled level, 1.111 eV, is taken away. The shares are from VASP's projections on the atoms.

| Spin | Band | Level (eV) | Filling | Atoms spanned | Largest shares |
|---|---|---|---|---|---|
| up | 445 | 0.02 | 1.00 | 38.6 | Br40 9%, Br39 4%, Tl73 4% |
| up | 446 | 0.87 | 0.00 | 4.9 | Tl93 39%, Br63 13%, Cl9 12% |
| down | 445 | 0.02 | 1.00 | 25.6 | Br40 13%, Tl94 7%, Tl79 6% |
| down | 446 | 0.82 | 0.00 | 5.8 | Tl93 35%, Br63 12%, Cl9 11% |

VASP's potentials at the atoms were these, in eV.

```
       1 -96.2106       2 -96.4425       3 -96.2796       4 -96.2236       5 -96.2372
       6 -96.2599       7 -96.2360       8 -96.4091       9 -96.1796      10 -53.7334
      11 -53.7878      12 -53.8404      13 -53.9720      14 -55.2805      15 -55.2058
      16 -55.4241      17 -55.2949      18 -67.7131      19 -67.7207      20 -67.7022
      21 -67.7936      22 -67.5869      23 -67.7618      24 -67.7333      25 -67.7006
      26 -67.6745      27 -67.8054      28 -67.9156      29 -68.2621      30 -67.8144
      31 -67.7969      32 -67.9951      33 -67.7304      34 -68.4129      35 -67.7380
      36 -67.7699      37 -67.8244      38 -67.2870      39 -67.2914      40 -67.2513
      41 -67.2916      42 -67.8197      43 -67.7886      44 -67.7385      45 -67.8820
      46 -67.6868      47 -67.8473      48 -67.7763      49 -67.7666      50 -67.6748
      51 -68.0005      52 -68.3225      53 -67.6865      54 -67.7261      55 -67.7945
      56 -67.7779      57 -67.8310      58 -67.8060      59 -67.8068      60 -68.2081
      61 -67.9198      62 -67.2786      63 -68.1717      64 -67.2897      65 -67.2697
      66 -92.3581      67 -92.3952      68 -92.3649      69 -92.3277      70 -92.2257
      71 -92.4051      72 -92.3732      73 -92.1886      74 -92.4768      75 -92.4851
      76 -92.5333      77 -92.5025      78 -92.3917      79 -92.3165      80 -92.4366
      81 -92.2989      82 -92.2925      83 -92.3435      84 -92.3038      85 -92.2532
      86 -92.3219      87 -92.3376      88 -92.2849      89 -92.2631      90 -92.4988
      91 -92.5378      92 -92.6294      93 -93.8553      94 -92.3769      95 -92.4684
      96 -92.4850      97 -92.4088
```

The point-charge model gives +0.090 eV for the images. Beyond 7.11 Å the 42 far atoms' potentials differ from the model's by −0.046 V, with a scatter of 0.051 V. So E_corr = 0.090 − (+1)(−0.046) = +0.136 eV.

E_defect − E_perfect = −2576.9784 − (−2569.5917) = −7.387 eV.

With the second sampling of k the same atoms gave this.

```
   1 F= -.25768982E+04 E0= -.25768982E+04  d E =-.211797E-19  mag=    -0.0000
```

There the difference is −2576.8982 − (−2569.5137) = −7.385 eV. The error bar is √(0.002² + 0.051² + 0.001²), which is rounded to 0.05 eV.

Against the pure elements, with E_F = 0, E_f = −7.387 + (0.136) − (−5.949) + (+1)(1.107) = −0.19 ± 0.05 eV. It becomes −0.19 − (−0.66) = 0.47 eV when fixed by the rival phases.

Another start, started with one Tl oxidised by two, ended at nearly the same energy, in 152 min of wall time on 16 CPU cores.

```
1 F= -.25769789E+04 E0= -.25769789E+04  d E =-.255113E-14  mag=     0.0000
```

##### Charge 0

VASP printed this energy after each step of the relaxation, in eV, and then these last iterations.

```
   1 F= -.25747175E+04 E0= -.25747175E+04  d E =-.129695E-04  mag=    -1.0012
   1 F= -.25749763E+04 E0= -.25749763E+04  d E =-.257498E+04  mag=    -0.9991
   2 F= -.25750343E+04 E0= -.25750343E+04  d E =-.257503E+04  mag=    -1.0000
   3 F= -.25750767E+04 E0= -.25750767E+04  d E =-.257508E+04  mag=    -1.0005
   4 F= -.25751372E+04 E0= -.25751372E+04  d E =-.257514E+04  mag=    -1.0005
   5 F= -.25751773E+04 E0= -.25751773E+04  d E =-.257518E+04  mag=    -1.0001
   6 F= -.25752470E+04 E0= -.25752470E+04  d E =-.257525E+04  mag=    -0.9996
   7 F= -.25752916E+04 E0= -.25752916E+04  d E =-.257529E+04  mag=    -1.0006
   8 F= -.25753110E+04 E0= -.25753110E+04  d E =-.257531E+04  mag=    -1.0003
   9 F= -.25753192E+04 E0= -.25753192E+04  d E =-.257532E+04  mag=    -1.0001
  10 F= -.25752878E+04 E0= -.25752878E+04  d E =-.257529E+04  mag=    -1.0000
  11 F= -.25753297E+04 E0= -.25753297E+04  d E =-.257533E+04  mag=    -1.0001
  12 F= -.25753327E+04 E0= -.25753327E+04  d E =-.257533E+04  mag=    -1.0003
  13 F= -.25753344E+04 E0= -.25753344E+04  d E =-.257533E+04  mag=    -0.9999
  14 F= -.25753382E+04 E0= -.25753382E+04  d E =-.257534E+04  mag=    -1.0000
  15 F= -.25753350E+04 E0= -.25753350E+04  d E =-.257534E+04  mag=    -0.9998
  16 F= -.25753423E+04 E0= -.25753423E+04  d E =-.257534E+04  mag=    -0.9999
  17 F= -.25753428E+04 E0= -.25753428E+04  d E =-.257534E+04  mag=    -1.0001
  18 F= -.25753440E+04 E0= -.25753440E+04  d E =-.257534E+04  mag=    -1.0000
   1 F= -.25753443E+04 E0= -.25753443E+04  d E =-.328434E-22  mag=    -1.0000

       N       E                     dE             d eps       ncg     rms          rms(c)
...
DAV:   6    -0.257535105234E+04    0.20840E-02   -0.22326E-02  2528   0.318E-01    0.680E-01
DAV:   7    -0.257534536403E+04    0.56883E-02   -0.13344E-02  2392   0.278E-01    0.387E-01
DAV:   8    -0.257534482825E+04    0.53578E-03   -0.12773E-02  1752   0.209E-01    0.166E-01
DAV:   9    -0.257534448117E+04    0.34707E-03   -0.21474E-03  1896   0.102E-01    0.153E-01
DAV:  10    -0.257534427678E+04    0.20439E-03   -0.12764E-03  1608   0.638E-02    0.944E-02
DAV:  11    -0.257534425273E+04    0.24053E-04   -0.46772E-04  1184   0.550E-02
   1 F= -.25753443E+04 E0= -.25753443E+04  d E =-.328434E-22  mag=    -1.0000

  free  energy   TOTEN  =     -2575.34425273 eV
  energy  without entropy=    -2575.34425273  energy(sigma->0) =    -2575.34425273
```

It has 1 hole more than the nominal charges would give. It started from PET-MAD's structure, with the bonds round one or two ions bent to hold the extra charge, slightly shaken. In 20 steps F fell by 0.63 eV, E0 ended at −2575.3443 eV, and the largest force ended at 0.058 eV/Å. The cell's moment is −1.00 μB, against 0.00 without the defect. The relaxation and the second sampling of k took 104 min of wall time on 16 CPU cores.

Its atoms are Cl 1 to 9, Sc 10 to 13, Fe 14 to 17, Br 18 to 65 and Tl 66 to 97. These are the relaxed atoms nearest to the defect, and any others that moved far, with the moments that VASP found in their spheres.

| Atom | From the defect (Å) | Offset x, y, z (Å) | Moved (Å) | Moment (μB) |
|---|---|---|---|---|
| Cl9 (the defect's) | 0.00 | 0.00 0.00 0.00 |  | −0.17 |
| Tl93 | 2.62 | −2.55 −0.03 −0.60 | 0.21 | −0.24 |
| Tl81 | 3.11 | −0.54 0.04 3.06 | 0.31 | 0.00 |
| Br36 | 3.43 | 2.21 2.06 −1.62 | 0.16 | 0.00 |
| Br22 | 3.47 | −1.23 −2.89 1.46 | 0.22 | 0.00 |
| Br28 | 3.47 | 2.27 −2.08 −1.60 | 0.12 | 0.10 |
| Br25 | 3.48 | −1.21 2.93 1.44 | 0.19 | −0.11 |
| Br34 | 3.69 | −1.51 −2.23 −2.51 | 0.06 | 0.05 |
| Br29 | 3.70 | −1.51 2.14 −2.61 | 0.10 | −0.04 |
| Tl80 | 3.73 | 0.92 −0.03 −3.62 | 0.14 | 0.01 |
| Br39 | 3.74 | 2.93 −0.02 2.32 | 0.27 | −0.01 |
| Tl73 | 4.30 | 2.55 3.13 1.49 | 0.09 | 0.00 |
| Tl70 | 4.34 | 2.56 −3.13 1.56 | 0.09 | 0.00 |
| Br63 | 4.42 | −3.93 −0.02 2.03 | 0.56 | −0.12 |

VASP's levels round the last filled one were these, in eV.

```
 spin component 1
 k-point     1 :       0.2300   -0.1050   -0.2500
  band No.  band energies     occupation
    440       1.0041      1.00000
    441       1.0361      1.00000
    442       1.0723      1.00000
    443       1.1021      1.00000
    444       1.1291      1.00000
    445       1.1497      1.00000
    446       1.7507      0.00000
    447       2.7710      0.00000
    448       2.7756      0.00000
    449       2.7986      0.00000
    450       2.8050      0.00000
    451       2.8224      0.00000
 spin component 2
 k-point     1 :       0.2300   -0.1050   -0.2500
  band No.  band energies     occupation
    441       1.0125      1.00000
    442       1.0544      1.00000
    443       1.1179      1.00000
    444       1.1255      1.00000
    445       1.1373      1.00000
    446       1.2970      1.00000
    447       2.7159      0.00000
    448       2.7490      0.00000
    449       2.7591      0.00000
    450       2.7834      0.00000
    451       2.7995      0.00000
    452       2.8321      0.00000
```

The mean potential at the atoms differs from the perfect cell's so that −0.044 eV is added to each, and the perfect cell's highest filled level, 1.111 eV, is taken away. The shares are from VASP's projections on the atoms.

| Spin | Band | Level (eV) | Filling | Atoms spanned | Largest shares |
|---|---|---|---|---|---|
| up | 445 | 0.00 | 1.00 | 52 | Br38 4%, Tl73 4%, Br41 4% |
| up | 446 | 0.60 | 0.00 | 5.2 | Tl93 35%, Cl9 21%, Br63 14% |
| down | 446 | 0.14 | 1.00 | 7.8 | Tl93 28%, Cl9 14%, Br63 13% |
| down | 447 | 1.56 | 0.00 | 1.5 | Fe16 81%, Fe14 7% |

E_defect − E_perfect = −2575.3443 − (−2569.5917) = −5.753 eV.

With the second sampling of k the same atoms gave this.

```
   1 F= -.25752648E+04 E0= -.25752648E+04  d E =-.141506E-40  mag=    -1.0000
```

There the difference is −2575.2648 − (−2569.5137) = −5.751 eV. The error bar is √(0.001² + 0.001²), which is rounded to 0.01 eV.

Against the pure elements, with E_F = 0, E_f = −5.753 − (−5.949) = 0.20 ± 0.01 eV. It becomes 0.20 − (−0.66) = 0.86 eV when fixed by the rival phases.

##### Charge −1

VASP printed this energy after each step of the relaxation, in eV, and then these last iterations.

```
   1 F= -.25737575E+04 E0= -.25737575E+04  d E =-.192630E-12  mag=     0.0000
   1 F= -.25738419E+04 E0= -.25738419E+04  d E =-.257384E+04  mag=     0.0000
   2 F= -.25738655E+04 E0= -.25738655E+04  d E =-.257387E+04  mag=     0.0000
   3 F= -.25738746E+04 E0= -.25738746E+04  d E =-.257387E+04  mag=     0.0000
   4 F= -.25737718E+04 E0= -.25737718E+04  d E =-.257377E+04  mag=     0.0000
   5 F= -.25738807E+04 E0= -.25738807E+04  d E =-.257388E+04  mag=     0.0000
   6 F= -.25738832E+04 E0= -.25738832E+04  d E =-.257388E+04  mag=     0.0000
   7 F= -.25738787E+04 E0= -.25738787E+04  d E =-.257388E+04  mag=     0.0000
   8 F= -.25738855E+04 E0= -.25738855E+04  d E =-.257389E+04  mag=     0.0000
   9 F= -.25738813E+04 E0= -.25738813E+04  d E =-.257388E+04  mag=     0.0000
  10 F= -.25738869E+04 E0= -.25738869E+04  d E =-.257389E+04  mag=     0.0000
  11 F= -.25738861E+04 E0= -.25738861E+04  d E =-.257389E+04  mag=     0.0000
  12 F= -.25738888E+04 E0= -.25738888E+04  d E =-.257389E+04  mag=     0.0000
  13 F= -.25738899E+04 E0= -.25738899E+04  d E =-.257389E+04  mag=     0.0000
   1 F= -.25738904E+04 E0= -.25738904E+04  d E =-.117358E-38  mag=     0.0000
   1 F= -.25738449E+04 E0= -.25738449E+04  d E =-.721149E-51  mag=     0.0000
   1 F= -.25738902E+04 E0= -.25738902E+04  d E =-.770658E-39  mag=     0.0000

       N       E                     dE             d eps       ncg     rms          rms(c)
...
DAV:  15    -0.257389255867E+04    0.36778E-02   -0.14469E-02  2536   0.382E-01    0.356E-01
DAV:  16    -0.257389145699E+04    0.11017E-02   -0.10538E-02  2400   0.257E-01    0.296E-01
DAV:  17    -0.257389080559E+04    0.65140E-03   -0.16762E-03  1648   0.174E-01    0.174E-01
DAV:  18    -0.257389017204E+04    0.63355E-03   -0.23804E-03  1960   0.184E-01    0.105E-01
DAV:  19    -0.257389021641E+04   -0.44369E-04   -0.19742E-03  1712   0.910E-02    0.978E-02
DAV:  20    -0.257389024294E+04   -0.26527E-04   -0.45073E-04  1112   0.666E-02
   1 F= -.25738902E+04 E0= -.25738902E+04  d E =-.770658E-39  mag=     0.0000

  free  energy   TOTEN  =     -2573.89024294 eV
  energy  without entropy=    -2573.89024294  energy(sigma->0) =    -2573.89024294
```

At this charge every ion could keep its nominal one. It started from PET-MAD's structure, slightly shaken. In 17 steps F fell by 0.13 eV, E0 ended at −2573.8902 eV, and the largest force ended at 0.028 eV/Å. The cell's moment is 0.00 μB, against 0.00 without the defect. The relaxation and the second sampling of k took 164 min of wall time on 16 CPU cores.

Its atoms are Cl 1 to 9, Sc 10 to 13, Fe 14 to 17, Br 18 to 65 and Tl 66 to 97. These are the relaxed atoms nearest to the defect, and any others that moved far, with the moments that VASP found in their spheres.

| Atom | From the defect (Å) | Offset x, y, z (Å) | Moved (Å) | Moment (μB) |
|---|---|---|---|---|
| Cl9 (the defect's) | 0.00 | 0.00 0.00 0.00 |  | 0.01 |
| Tl93 | 2.96 | −2.82 0.10 −0.90 | 0.33 | 0.00 |
| Tl81 | 2.97 | −1.28 0.07 2.68 | 0.22 | 0.00 |
| Br28 | 3.41 | 1.65 −2.03 −2.20 | 0.16 | 0.11 |
| Br36 | 3.45 | 1.57 2.15 −2.19 | 0.16 | 0.00 |
| Tl70 | 3.45 | 1.82 −2.76 1.01 | 0.43 | 0.00 |
| Br39 | 3.51 | 2.83 0.04 2.07 | 0.80 | 0.00 |
| Br22 | 3.52 | −1.91 −2.80 0.94 | 0.27 | 0.00 |
| Br25 | 3.60 | −1.82 2.95 0.94 | 0.15 | −0.11 |
| Tl73 | 3.61 | 1.90 2.91 0.98 | 0.36 | 0.00 |
| Tl77 | 4.03 | 3.90 0.10 −1.02 | 0.13 | 0.00 |
| Tl80 | 4.23 | 0.32 0.05 −4.22 | 0.05 | 0.01 |
| Br34 | 4.29 | −2.02 −2.20 −3.08 | 0.06 | 0.10 |
| Br29 | 4.43 | −2.02 2.31 −3.20 | 0.06 | 0.00 |

VASP's levels round the last filled one were these, in eV.

```
 spin component 1
 k-point     1 :       0.2300   -0.1050   -0.2500
  band No.  band energies     occupation
    441       1.0415      1.00000
    442       1.0653      1.00000
    443       1.1110      1.00000
    444       1.1386      1.00000
    445       1.1689      1.00000
    446       1.2539      1.00000
    447       2.7707      0.00000
    448       2.7751      0.00000
    449       2.7941      0.00000
    450       2.8054      0.00000
    451       2.8144      0.00000
    452       2.8322      0.00000
 spin component 2
 k-point     1 :       0.2300   -0.1050   -0.2500
  band No.  band energies     occupation
    441       1.0290      1.00000
    442       1.0602      1.00000
    443       1.1094      1.00000
    444       1.1315      1.00000
    445       1.1546      1.00000
    446       1.2492      1.00000
    447       2.7548      0.00000
    448       2.7694      0.00000
    449       2.7856      0.00000
    450       2.7990      0.00000
    451       2.8185      0.00000
    452       2.8390      0.00000
```

The mean potential at the atoms differs from the perfect cell's so that −0.051 eV is added to each, and the perfect cell's highest filled level, 1.111 eV, is taken away. The shares are from VASP's projections on the atoms.

| Spin | Band | Level (eV) | Filling | Atoms spanned | Largest shares |
|---|---|---|---|---|---|
| up | 446 | 0.09 | 1.00 | 10.6 | Cl9 22%, Tl93 12%, Br39 12% |
| up | 447 | 1.61 | 0.00 | 2.7 | Fe15 51%, Fe17 34% |
| down | 446 | 0.09 | 1.00 | 11 | Cl9 21%, Tl93 13%, Br39 12% |
| down | 447 | 1.59 | 0.00 | 2.2 | Fe16 67%, Fe14 9%, Br47 6% |

VASP's potentials at the atoms were these, in eV.

```
       1 -96.3086       2 -96.2992       3 -96.2789       4 -96.3121       5 -96.2881
       6 -96.3444       7 -96.2995       8 -96.3128       9 -95.0326      10 -53.8270
      11 -53.8040      12 -53.8461      13 -53.8624      14 -55.2623      15 -55.3060
      16 -55.3164      17 -55.3087      18 -67.7123      19 -67.8189      20 -67.7799
      21 -67.7738      22 -67.7172      23 -67.7921      24 -67.7626      25 -67.8175
      26 -67.6603      27 -67.8573      28 -67.9972      29 -67.7344      30 -67.7968
      31 -67.8028      32 -67.8315      33 -67.8142      34 -67.8611      35 -67.8341
      36 -67.8308      37 -67.9173      38 -67.2520      39 -67.2862      40 -67.3400
      41 -67.3095      42 -67.7720      43 -67.7897      44 -67.7595      45 -67.8297
      46 -67.6891      47 -67.8524      48 -67.8203      49 -67.7747      50 -67.6998
      51 -67.8582      52 -67.8821      53 -67.7415      54 -67.8203      55 -67.8355
      56 -67.8528      57 -67.8298      58 -67.8538      59 -67.8384      60 -67.7493
      61 -67.9347      62 -67.3048      63 -67.2206      64 -67.3527      65 -67.2866
      66 -92.3404      67 -92.4463      68 -92.4297      69 -92.3147      70 -92.3328
      71 -92.4484      72 -92.3981      73 -92.3196      74 -92.5679      75 -92.5669
      76 -92.5316      77 -92.6611      78 -92.5068      79 -92.4622      80 -92.4885
      81 -92.2807      82 -92.2984      83 -92.4238      84 -92.3772      85 -92.2682
      86 -92.2824      87 -92.4237      88 -92.3860      89 -92.2685      90 -92.5856
      91 -92.6138      92 -92.5533      93 -92.1867      94 -92.4708      95 -92.4953
      96 -92.4832      97 -92.2840
```

The point-charge model gives +0.090 eV for the images. Beyond 7.11 Å the 43 far atoms' potentials differ from the model's by −0.068 V, with a scatter of 0.022 V. So E_corr = 0.090 − (−1)(−0.068) = +0.022 eV.

E_defect − E_perfect = −2573.8902 − (−2569.5917) = −4.299 eV.

With the second sampling of k the same atoms gave this.

```
   1 F= -.25738053E+04 E0= -.25738053E+04  d E =-.143691E-44  mag=    -0.0000
```

There the difference is −2573.8053 − (−2569.5137) = −4.292 eV. The error bar is √(0.007² + 0.022² + 0.001²), which is rounded to 0.02 eV.

Against the pure elements, with E_F = 0, E_f = −4.299 + (0.022) − (−5.949) + (−1)(1.107) = 0.56 ± 0.02 eV. It becomes 0.56 − (−0.66) = 1.23 eV when fixed by the rival phases.

##### Its transition levels

Its lowest states cross where E_F = (0.56 − (−0.19))/2 = 0.38 eV, from +1 to −1.

#### The Cl-on-Br antisite, on site Br10

##### Charge +2, started with one Tl oxidised by two

VASP printed this energy after each step of the relaxation, in eV, and then these last iterations.

```
   1 F= -.25642366E+04 E0= -.25642327E+04  d E =-.786839E-02  mag=     0.0680
   1 F= -.25648155E+04 E0= -.25648117E+04  d E =-.256482E+04  mag=     0.3237
   2 F= -.25649625E+04 E0= -.25649567E+04  d E =-.256496E+04  mag=     0.8248
   3 F= -.25650183E+04 E0= -.25650125E+04  d E =-.256502E+04  mag=     1.1583
   4 F= -.25650726E+04 E0= -.25650671E+04  d E =-.256507E+04  mag=     0.6949
   5 F= -.25650927E+04 E0= -.25650906E+04  d E =-.256509E+04  mag=     0.0264
   6 F= -.25651019E+04 E0= -.25651014E+04  d E =-.256510E+04  mag=     0.0238
   7 F= -.25651109E+04 E0= -.25651099E+04  d E =-.256511E+04  mag=     0.0086
   8 F= -.25651137E+04 E0= -.25651127E+04  d E =-.256511E+04  mag=     0.0507
   9 F= -.25651141E+04 E0= -.25651137E+04  d E =-.256511E+04  mag=     0.0089
  10 F= -.25651103E+04 E0= -.25651102E+04  d E =-.256511E+04  mag=     0.0333
  11 F= -.25651154E+04 E0= -.25651152E+04  d E =-.256512E+04  mag=     0.0083
  12 F= -.25651134E+04 E0= -.25651130E+04  d E =-.256511E+04  mag=    -0.0180
  13 F= -.25651178E+04 E0= -.25651174E+04  d E =-.256512E+04  mag=     0.0203
  14 F= -.25651191E+04 E0= -.25651188E+04  d E =-.256512E+04  mag=     0.0039
  15 F= -.25651204E+04 E0= -.25651202E+04  d E =-.256512E+04  mag=     0.0038
  16 F= -.25651139E+04 E0= -.25651137E+04  d E =-.256511E+04  mag=     0.0113
  17 F= -.25651215E+04 E0= -.25651213E+04  d E =-.256512E+04  mag=     0.0095
  18 F= -.25651208E+04 E0= -.25651206E+04  d E =-.256512E+04  mag=     0.0086
  19 F= -.25651235E+04 E0= -.25651233E+04  d E =-.256512E+04  mag=     0.0079
  20 F= -.25651233E+04 E0= -.25651231E+04  d E =-.256512E+04  mag=     0.0026
   1 F= -.25651256E+04 E0= -.25651254E+04  d E =-.434408E-03  mag=     0.0102
   1 F= -.25650904E+04 E0= -.25650897E+04  d E =-.136014E-02  mag=    -0.0317
   1 F= -.25651255E+04 E0= -.25651252E+04  d E =-.483103E-03  mag=     0.0321

       N       E                     dE             d eps       ncg     rms          rms(c)
...
DAV:  15    -0.256511362634E+04   -0.12050E-02   -0.11503E-03  1112   0.427E-02    0.340E-01
DAV:  16    -0.256511613680E+04   -0.25105E-02   -0.37064E-03  1680   0.631E-02    0.330E-01
DAV:  17    -0.256512098471E+04   -0.48479E-02   -0.11391E-02  1760   0.117E-01    0.266E-01
DAV:  18    -0.256512285520E+04   -0.18705E-02   -0.42970E-02  1848   0.329E-01    0.169E-01
DAV:  19    -0.256512531832E+04   -0.24631E-02   -0.10068E-02  1976   0.177E-01    0.113E-01
DAV:  20    -0.256512546383E+04   -0.14550E-03   -0.10582E-03  1528   0.542E-02
   1 F= -.25651255E+04 E0= -.25651252E+04  d E =-.483103E-03  mag=     0.0321

  free  energy   TOTEN  =     -2565.12546383 eV
  energy  without entropy=    -2565.12498072  energy(sigma->0) =    -2565.12522227
```

It started from the atoms of charge 0, with that cation's neighbours drawn in. In 24 steps F fell by 0.89 eV, E0 ended at −2565.1252 eV, and the largest force ended at 0.027 eV/Å. The cell's moment is 0.01 μB, against 0.00 without the defect. The relaxation and the second sampling of k took 165 min of wall time on 16 CPU cores.

Its atoms are Cl 1 to 9, Sc 10 to 13, Fe 14 to 17, Br 18 to 64 and Tl 65 to 96. These are the relaxed atoms nearest to the defect, and any others that moved far, with the moments that VASP found in their spheres.

| Atom | From the defect (Å) | Offset x, y, z (Å) | Moved (Å) | Moment (μB) |
|---|---|---|---|---|
| Cl5 (the defect's) | 0.00 | 0.00 0.00 0.00 | 0.15 | 0.00 |
| Sc10 | 2.48 | −1.26 1.56 1.46 | 0.06 | 0.00 |
| Tl77 | 3.16 | 1.21 −2.08 2.06 | 0.10 | −0.01 |
| Tl68 | 3.30 | −0.43 1.04 −3.10 | 0.08 | 0.00 |
| Tl74 | 3.31 | −2.33 −2.04 −1.19 | 0.08 | 0.00 |
| Tl69 | 3.49 | 2.21 2.65 −0.47 | 0.03 | −0.01 |
| Br22 | 3.55 | −1.50 3.14 −0.70 | 0.08 | 0.00 |
| Br49 | 3.63 | −3.48 0.12 1.03 | 0.06 | 0.00 |
| Br20 | 3.69 | −0.85 0.00 3.59 | 0.02 | 0.00 |
| Cl1 | 3.74 | 0.67 2.91 2.25 | 0.03 | 0.00 |
| Br26 | 3.77 | 3.63 0.10 1.01 | 0.06 | 0.00 |
| Br36 | 4.16 | 0.01 −4.16 −0.12 | 0.05 | −0.12 |
| Br40 | 4.50 | −0.55 −2.12 −3.93 | 0.05 | −0.02 |
| Br21 | 4.56 | 3.36 0.62 −3.03 | 0.05 | 0.12 |

VASP's levels round the last filled one were these, in eV.

```
 spin component 1
 k-point     1 :       0.2300   -0.1050   -0.2500
  band No.  band energies     occupation
    436       0.9148      1.00000
    437       0.9501      1.00000
    438       0.9755      1.00000
    439       1.0078      1.00000
    440       1.0329      1.00000
    441       1.0553      0.99982
    442       1.1412      0.00598
    443       2.7022      0.00000
    444       2.7068      0.00000
    445       2.7214      0.00000
    446       2.7313      0.00000
    447       2.7339      0.00000
 spin component 2
 k-point     1 :       0.2300   -0.1050   -0.2500
  band No.  band energies     occupation
    436       0.9140      1.00000
    437       0.9346      1.00000
    438       0.9674      1.00000
    439       0.9873      1.00000
    440       1.0219      1.00000
    441       1.0700      0.99420
    442       1.1865      0.00000
    443       2.6756      0.00000
    444       2.6920      0.00000
    445       2.7042      0.00000
    446       2.7116      0.00000
    447       2.7139      0.00000
```

The mean potential at the atoms differs from the perfect cell's so that +0.038 eV is added to each, and the perfect cell's highest filled level, 1.111 eV, is taken away. The shares are from VASP's projections on the atoms.

| Spin | Band | Level (eV) | Filling | Atoms spanned | Largest shares |
|---|---|---|---|---|---|
| up | 441 | −0.02 | 1.00 | 48.3 | Tl84 6%, Br62 4%, Br39 3% |
| up | 442 | 0.07 | 0.01 | 34.5 | Tl72 9%, Tl88 6%, Br38 5% |
| down | 441 | 0.00 | 0.99 | 42 | Tl72 6%, Tl88 5%, Br38 4% |
| down | 442 | 0.11 | 0.00 | 13.9 | Tl84 20%, Br64 11%, Br57 8% |

The orbital that holds the hole, or part of it, spans 34.5 atoms and lies near the valence band's edge, so the hole has gone to the band. From this start the defect doesn't localise that carrier, so this isn't counted as a charge state of its own. The carrier is taken as free, which leaves out any weaker binding.

##### Charge +1

VASP printed this energy after each step of the relaxation, in eV, and then these last iterations.

```
   1 F= -.25629638E+04 E0= -.25629591E+04  d E =-.926612E-02  mag=     0.8422
   1 F= -.25638545E+04 E0= -.25638496E+04  d E =-.256385E+04  mag=     0.6274
   2 F= -.25639802E+04 E0= -.25639755E+04  d E =-.256398E+04  mag=     0.5107
   3 F= -.25640088E+04 E0= -.25640048E+04  d E =-.256401E+04  mag=     0.6053
   4 F= -.25640124E+04 E0= -.25640087E+04  d E =-.256401E+04  mag=     0.6476
   5 F= -.25640128E+04 E0= -.25640097E+04  d E =-.256401E+04  mag=     0.7492
   6 F= -.25640119E+04 E0= -.25640095E+04  d E =-.256401E+04  mag=     0.8052
   7 F= -.25640132E+04 E0= -.25640106E+04  d E =-.256401E+04  mag=     0.7929
   8 F= -.25640136E+04 E0= -.25640110E+04  d E =-.256401E+04  mag=     0.7914
   9 F= -.25640144E+04 E0= -.25640118E+04  d E =-.256401E+04  mag=     0.8013
  10 F= -.25640128E+04 E0= -.25640101E+04  d E =-.256401E+04  mag=     0.7828
  11 F= -.25640145E+04 E0= -.25640117E+04  d E =-.256401E+04  mag=     0.7846
  12 F= -.25639913E+04 E0= -.25639894E+04  d E =-.256399E+04  mag=     0.8615
   1 F= -.25640163E+04 E0= -.25640146E+04  d E =-.348571E-02  mag=    -0.8753

       N       E                     dE             d eps       ncg     rms          rms(c)
...
DAV:   9    -0.256402025406E+04    0.66287E-03   -0.31470E-02  2368   0.329E-01    0.511E-01
DAV:  10    -0.256401880437E+04    0.14497E-02   -0.57032E-03  1896   0.121E-01    0.412E-01
DAV:  11    -0.256401632943E+04    0.24749E-02   -0.78277E-03  2016   0.227E-01    0.171E-01
DAV:  12    -0.256401634727E+04   -0.17846E-04   -0.88979E-03  2344   0.180E-01    0.174E-01
DAV:  13    -0.256401642058E+04   -0.73304E-04   -0.26357E-03  1712   0.807E-02    0.134E-01
DAV:  14    -0.256401632049E+04    0.10008E-03   -0.48011E-04  1128   0.592E-02
   1 F= -.25640163E+04 E0= -.25640146E+04  d E =-.348571E-02  mag=    -0.8753

  free  energy   TOTEN  =     -2564.01632049 eV
  energy  without entropy=    -2564.01283479  energy(sigma->0) =    -2564.01457764
```

It started from the perfect crystal's positions, with the bonds round one or two ions bent to hold the extra charge, slightly shaken. In 14 steps F fell by 1.05 eV, E0 ended at −2564.0146 eV, and the largest force ended at 0.064 eV/Å. The cell's moment is −0.88 μB, against 0.00 without the defect. The relaxation and the second sampling of k took 98 min of wall time on 16 CPU cores.

Its atoms are Cl 1 to 9, Sc 10 to 13, Fe 14 to 17, Br 18 to 64 and Tl 65 to 96. These are the relaxed atoms nearest to the defect, and any others that moved far, with the moments that VASP found in their spheres.

| Atom | From the defect (Å) | Offset x, y, z (Å) | Moved (Å) | Moment (μB) |
|---|---|---|---|---|
| Cl5 (the defect's) | 0.00 | 0.00 0.00 0.00 | 0.16 | 0.00 |
| Sc10 | 2.49 | −1.27 1.56 1.47 | 0.03 | 0.00 |
| Tl77 | 3.15 | 1.21 −2.07 2.05 | 0.11 | −0.01 |
| Tl68 | 3.31 | −0.41 1.03 −3.12 | 0.08 | −0.01 |
| Tl74 | 3.32 | −2.32 −2.04 −1.21 | 0.06 | 0.00 |
| Tl69 | 3.48 | 2.22 2.64 −0.48 | 0.02 | −0.01 |
| Br22 | 3.55 | −1.52 3.13 −0.70 | 0.04 | −0.01 |
| Br49 | 3.61 | −3.46 0.09 1.03 | 0.02 | −0.01 |
| Br20 | 3.70 | −0.84 0.00 3.61 | 0.01 | 0.00 |
| Cl1 | 3.74 | 0.67 2.90 2.25 | 0.01 | 0.00 |
| Br26 | 3.77 | 3.63 0.09 1.02 | 0.03 | 0.00 |
| Br36 | 4.16 | 0.01 −4.15 −0.13 | 0.04 | −0.11 |
| Br40 | 4.47 | −0.48 −2.12 −3.90 | 0.02 | −0.03 |
| Br21 | 4.55 | 3.33 0.65 −3.04 | 0.02 | 0.09 |

VASP's levels round the last filled one were these, in eV.

```
 spin component 1
 k-point     1 :       0.2300   -0.1050   -0.2500
  band No.  band energies     occupation
    436       0.9304      1.00000
    437       0.9433      1.00000
    438       0.9869      1.00000
    439       1.0144      1.00000
    440       1.0312      1.00000
    441       1.0579      0.99946
    442       1.1258      0.06228
    443       2.6876      0.00000
    444       2.6904      0.00000
    445       2.7029      0.00000
    446       2.7128      0.00000
    447       2.7162      0.00000
 spin component 2
 k-point     1 :       0.2300   -0.1050   -0.2500
  band No.  band energies     occupation
    437       0.9168      1.00000
    438       0.9602      1.00000
    439       0.9775      1.00000
    440       1.0186      1.00000
    441       1.0484      0.99996
    442       1.0823      0.93831
    443       2.7077      0.00000
    444       2.7192      0.00000
    445       2.7269      0.00000
    446       2.7392      0.00000
    447       2.7444      0.00000
    448       2.7598      0.00000
```

The mean potential at the atoms differs from the perfect cell's so that +0.022 eV is added to each, and the perfect cell's highest filled level, 1.111 eV, is taken away. The shares are from VASP's projections on the atoms.

| Spin | Band | Level (eV) | Filling | Atoms spanned | Largest shares |
|---|---|---|---|---|---|
| up | 441 | −0.03 | 1.00 | 42.9 | Br39 6%, Tl84 5%, Br37 4% |
| up | 442 | 0.04 | 0.06 | 43.2 | Tl88 5%, Br64 5%, Br62 4% |
| down | 442 | −0.01 | 0.94 | 47.5 | Tl84 5%, Br64 4%, Tl88 4% |
| down | 443 | 1.62 | 0.00 | 3.1 | Fe14 45%, Fe16 35%, Br23 4% |

The orbital that holds the hole, or part of it, spans 43.2 atoms and lies near the valence band's edge, so the hole has gone to the band. From this start the defect doesn't localise that carrier, so this isn't counted as a charge state of its own. The carrier is taken as free, which leaves out any weaker binding.

##### Charge 0

VASP printed this energy after each step of the relaxation, in eV, and then these last iterations.

```
   1 F= -.25628852E+04 E0= -.25628852E+04  d E =-.103728E-11  mag=     0.0000
   1 F= -.25628995E+04 E0= -.25628995E+04  d E =-.256290E+04  mag=     0.0000
   2 F= -.25629032E+04 E0= -.25629032E+04  d E =-.256290E+04  mag=     0.0000
   3 F= -.25629038E+04 E0= -.25629038E+04  d E =-.256290E+04  mag=     0.0000
   4 F= -.25629038E+04 E0= -.25629038E+04  d E =-.256290E+04  mag=     0.0000
   5 F= -.25629035E+04 E0= -.25629035E+04  d E =-.256290E+04  mag=     0.0000
   6 F= -.25629041E+04 E0= -.25629041E+04  d E =-.256290E+04  mag=    -0.0000
   7 F= -.25629039E+04 E0= -.25629039E+04  d E =-.256290E+04  mag=    -0.0000
   8 F= -.25629060E+04 E0= -.25629060E+04  d E =-.256291E+04  mag=    -0.0000
   9 F= -.25629063E+04 E0= -.25629063E+04  d E =-.256291E+04  mag=    -0.0000
   1 F= -.25629068E+04 E0= -.25629068E+04  d E =-.133812E-20  mag=    -0.0000

       N       E                     dE             d eps       ncg     rms          rms(c)
...
DAV:   3    -0.256292485786E+04    0.37311E-01   -0.45005E-02  2200   0.537E-01    0.872E-01
DAV:   4    -0.256290567417E+04    0.19184E-01   -0.94330E-02  2000   0.649E-01    0.320E-01
DAV:   5    -0.256290833972E+04   -0.26655E-02   -0.38257E-02  2488   0.307E-01    0.382E-01
DAV:   6    -0.256290786818E+04    0.47154E-03   -0.17341E-03  1760   0.104E-01    0.241E-01
DAV:   7    -0.256290701374E+04    0.85444E-03   -0.21243E-03  1712   0.112E-01    0.126E-01
DAV:   8    -0.256290682911E+04    0.18463E-03   -0.15691E-03  1640   0.944E-02
   1 F= -.25629068E+04 E0= -.25629068E+04  d E =-.133812E-20  mag=    -0.0000

  free  energy   TOTEN  =     -2562.90682911 eV
  energy  without entropy=    -2562.90682911  energy(sigma->0) =    -2562.90682911
```

At this charge every ion could keep its nominal one. It started from PET-MAD's structure, slightly shaken. In 11 steps F fell by 0.02 eV, E0 ended at −2562.9068 eV, and the largest force ended at 0.027 eV/Å. The cell's moment is 0.00 μB, against 0.00 without the defect. The relaxation and the second sampling of k took 64 min of wall time on 16 CPU cores.

Its atoms are Cl 1 to 9, Sc 10 to 13, Fe 14 to 17, Br 18 to 64 and Tl 65 to 96. These are the relaxed atoms nearest to the defect, and any others that moved far, with the moments that VASP found in their spheres.

| Atom | From the defect (Å) | Offset x, y, z (Å) | Moved (Å) | Moment (μB) |
|---|---|---|---|---|
| Cl5 (the defect's) | 0.00 | 0.00 0.00 0.00 | 0.16 | 0.00 |
| Sc10 | 2.49 | −1.27 1.56 1.46 | 0.03 | 0.00 |
| Tl77 | 3.17 | 1.22 −2.06 2.07 | 0.09 | −0.01 |
| Tl68 | 3.31 | −0.38 1.05 −3.12 | 0.09 | 0.00 |
| Tl74 | 3.31 | −2.31 −2.04 −1.23 | 0.06 | 0.00 |
| Tl69 | 3.48 | 2.20 2.65 −0.50 | 0.03 | 0.00 |
| Br22 | 3.56 | −1.54 3.14 −0.69 | 0.01 | 0.00 |
| Br49 | 3.61 | −3.46 0.08 1.04 | 0.02 | 0.00 |
| Br20 | 3.70 | −0.83 0.01 3.61 | 0.02 | 0.00 |
| Cl1 | 3.73 | 0.67 2.90 2.24 | 0.01 | 0.00 |
| Br26 | 3.77 | 3.63 0.10 1.02 | 0.04 | 0.00 |
| Br36 | 4.13 | 0.01 −4.13 −0.11 | 0.01 | −0.10 |
| Br40 | 4.46 | −0.46 −2.10 −3.91 | 0.02 | 0.00 |
| Br21 | 4.59 | 3.36 0.67 −3.05 | 0.01 | 0.10 |

VASP's levels round the last filled one were these, in eV.

```
 spin component 1
 k-point     1 :       0.2300   -0.1050   -0.2500
  band No.  band energies     occupation
    437       0.9314      1.00000
    438       0.9888      1.00000
    439       1.0103      1.00000
    440       1.0235      1.00000
    441       1.0488      1.00000
    442       1.0941      1.00000
    443       2.6996      0.00000
    444       2.7043      0.00000
    445       2.7148      0.00000
    446       2.7263      0.00000
    447       2.7301      0.00000
    448       2.7443      0.00000
 spin component 2
 k-point     1 :       0.2300   -0.1050   -0.2500
  band No.  band energies     occupation
    437       0.9325      1.00000
    438       0.9776      1.00000
    439       0.9964      1.00000
    440       1.0276      1.00000
    441       1.0563      1.00000
    442       1.0911      1.00000
    443       2.7000      0.00000
    444       2.7106      0.00000
    445       2.7174      0.00000
    446       2.7296      0.00000
    447       2.7346      0.00000
    448       2.7520      0.00000
```

The mean potential at the atoms differs from the perfect cell's so that +0.006 eV is added to each, and the perfect cell's highest filled level, 1.111 eV, is taken away. The shares are from VASP's projections on the atoms.

| Spin | Band | Level (eV) | Filling | Atoms spanned | Largest shares |
|---|---|---|---|---|---|
| up | 442 | −0.01 | 1.00 | 46.4 | Br64 5%, Tl88 5%, Br62 4% |
| up | 443 | 1.60 | 0.00 | 2.8 | Fe15 47%, Fe17 36%, Br19 3% |
| down | 442 | −0.01 | 1.00 | 45.7 | Br64 5%, Tl84 4%, Br62 4% |
| down | 443 | 1.60 | 0.00 | 3 | Fe14 45%, Fe16 35%, Br23 3% |

E_defect − E_perfect = −2562.9068 − (−2569.5917) = 6.685 eV.

With the second sampling of k the same atoms gave this.

```
   1 F= -.25628277E+04 E0= -.25628277E+04  d E =-.131036E-17  mag=     0.0000
```

There the difference is −2562.8277 − (−2569.5137) = 6.686 eV. The error bar is √(0.001² + 0.003²), which is rounded to 0.01 eV.

Against the pure elements, with E_F = 0, E_f = 6.685 + (−13.062) − (−5.949) = −0.43 ± 0.01 eV. It becomes −0.43 + (−0.23) − (−0.66) = 0.01 eV when fixed by the rival phases.

##### Charge −1

VASP printed this energy after each step of the relaxation, in eV, and then these last iterations.

```
   1 F= -.25607907E+04 E0= -.25607907E+04  d E =-.369802E-45  mag=     0.9997
   1 F= -.25610043E+04 E0= -.25610043E+04  d E =-.256100E+04  mag=     1.0001
   2 F= -.25610266E+04 E0= -.25610266E+04  d E =-.256103E+04  mag=     0.9997
   3 F= -.25610336E+04 E0= -.25610336E+04  d E =-.256103E+04  mag=     1.0002
   4 F= -.25610350E+04 E0= -.25610350E+04  d E =-.256103E+04  mag=     1.0004
   5 F= -.25610374E+04 E0= -.25610374E+04  d E =-.256104E+04  mag=     1.0000
   6 F= -.25610371E+04 E0= -.25610371E+04  d E =-.256104E+04  mag=     0.9992
   7 F= -.25610406E+04 E0= -.25610406E+04  d E =-.256104E+04  mag=     1.0001
   1 F= -.25610424E+04 E0= -.25610424E+04  d E =-.742713E-12  mag=     1.0000

       N       E                     dE             d eps       ncg     rms          rms(c)
...
DAV:   4    -0.256103680082E+04    0.37555E-01   -0.26748E-01  2056   0.102E+00    0.643E-01
DAV:   5    -0.256104489154E+04   -0.80907E-02   -0.89822E-02  2536   0.488E-01    0.695E-01
DAV:   6    -0.256104473830E+04    0.15324E-03   -0.58212E-03  2312   0.179E-01    0.467E-01
DAV:   7    -0.256104239672E+04    0.23416E-02   -0.62594E-03  2160   0.184E-01    0.233E-01
DAV:   8    -0.256104237200E+04    0.24715E-04   -0.42331E-03  1872   0.125E-01    0.107E-01
DAV:   9    -0.256104237161E+04    0.39430E-06   -0.75453E-04  1256   0.661E-02
   1 F= -.25610424E+04 E0= -.25610424E+04  d E =-.742713E-12  mag=     1.0000

  free  energy   TOTEN  =     -2561.04237161 eV
  energy  without entropy=    -2561.04237161  energy(sigma->0) =    -2561.04237161
```

It has 1 electron more than the nominal charges would give. It started from the perfect crystal's positions, with the bonds round one or two ions bent to hold the extra charge, slightly shaken. In 9 steps F fell by 0.25 eV, E0 ended at −2561.0424 eV, and the largest force ended at 0.036 eV/Å. The cell's moment is 1.00 μB, against 0.00 without the defect. The relaxation and the second sampling of k took 75 min of wall time on 16 CPU cores.

Its atoms are Cl 1 to 9, Sc 10 to 13, Fe 14 to 17, Br 18 to 64 and Tl 65 to 96. These are the relaxed atoms nearest to the defect, and any others that moved far, with the moments that VASP found in their spheres.

| Atom | From the defect (Å) | Offset x, y, z (Å) | Moved (Å) | Moment (μB) |
|---|---|---|---|---|
| Cl5 (the defect's) | 0.00 | 0.00 0.00 0.00 | 0.17 | 0.00 |
| Sc10 | 2.49 | −1.27 1.56 1.46 | 0.01 | 0.00 |
| Tl77 | 3.18 | 1.18 −2.12 2.06 | 0.10 | 0.00 |
| Tl68 | 3.30 | −0.41 1.02 −3.12 | 0.10 | 0.00 |
| Tl74 | 3.34 | −2.31 −2.10 −1.20 | 0.08 | 0.00 |
| Tl69 | 3.45 | 2.18 2.62 −0.50 | 0.05 | 0.00 |
| Br22 | 3.56 | −1.54 3.14 −0.69 | 0.02 | 0.00 |
| Br49 | 3.61 | −3.46 0.09 1.02 | 0.02 | 0.00 |
| Br20 | 3.70 | −0.85 0.00 3.60 | 0.03 | 0.00 |
| Cl1 | 3.72 | 0.67 2.89 2.24 | 0.01 | 0.00 |
| Br26 | 3.76 | 3.62 0.09 1.02 | 0.04 | 0.00 |
| Br36 | 4.12 | 0.03 −4.11 −0.18 | 0.08 | −0.03 |
| Br40 | 4.51 | −0.47 −2.12 −3.95 | 0.03 | 0.00 |
| Br21 | 4.58 | 3.35 0.65 −3.06 | 0.01 | 0.10 |
| Fe15 | 6.00 | −1.33 −5.70 1.35 | 0.03 | −3.68 |

VASP's levels round the last filled one were these, in eV.

```
 spin component 1
 k-point     1 :       0.2300   -0.1050   -0.2500
  band No.  band energies     occupation
    438       0.9981      1.00000
    439       1.0131      1.00000
    440       1.0227      1.00000
    441       1.0653      1.00000
    442       1.1082      1.00000
    443       1.4951      1.00000
    444       2.7326      0.00000
    445       2.7346      0.00000
    446       2.7682      0.00000
    447       2.7900      0.00000
    448       2.8417      0.00000
    449       4.3128      0.00000
 spin component 2
 k-point     1 :       0.2300   -0.1050   -0.2500
  band No.  band energies     occupation
    437       0.9969      1.00000
    438       1.0126      1.00000
    439       1.0346      1.00000
    440       1.0559      1.00000
    441       1.0832      1.00000
    442       1.1222      1.00000
    443       2.6671      0.00000
    444       2.6774      0.00000
    445       2.6860      0.00000
    446       2.6970      0.00000
    447       2.7011      0.00000
    448       2.7243      0.00000
```

The mean potential at the atoms differs from the perfect cell's so that −0.028 eV is added to each, and the perfect cell's highest filled level, 1.111 eV, is taken away. The shares are from VASP's projections on the atoms.

| Spin | Band | Level (eV) | Filling | Atoms spanned | Largest shares |
|---|---|---|---|---|---|
| up | 443 | 0.36 | 1.00 | 1.5 | Fe15 80%, Br54 5%, Br25 4% |
| up | 444 | 1.59 | 0.00 | 1.5 | Fe17 80%, Br42 5%, Br48 5% |
| down | 442 | −0.02 | 1.00 | 33.8 | Tl88 8%, Br54 6%, Br25 6% |
| down | 443 | 1.53 | 0.00 | 2.8 | Fe14 49%, Fe16 33%, Br23 4% |

VASP's potentials at the atoms were these, in eV.

```
       1 -96.3769       2 -96.3743       3 -96.3775       4 -96.3406       5 -96.4260
       6 -96.3776       7 -96.3529       8 -96.3301       9 -96.3514      10 -53.9233
      11 -53.9296      12 -53.9605      13 -53.9504      14 -55.4145      15 -52.5981
      16 -55.4120      17 -55.3671      18 -67.8000      19 -67.5247      20 -67.8640
      21 -67.8981      22 -67.8137      23 -67.9031      24 -67.8300      25 -67.4871
      26 -67.7981      27 -67.9283      28 -68.0304      29 -67.7796      30 -67.8743
      31 -67.8985      32 -67.9106      33 -67.9227      34 -67.5306      35 -67.9035
      36 -67.7672      37 -67.3888      38 -67.3706      39 -67.4069      40 -67.3256
      41 -67.8409      42 -67.8486      43 -67.8449      44 -67.9039      45 -67.8310
      46 -67.8706      47 -67.8255      48 -67.8483      49 -67.7752      50 -67.9339
      51 -68.0084      52 -67.7696      53 -67.6279      54 -67.5039      55 -67.9189
      56 -67.9255      57 -67.9202      58 -67.8809      59 -67.9007      60 -68.0086
      61 -67.3959      62 -67.3378      63 -67.3932      64 -67.3290      65 -92.3083
      66 -92.4320      67 -92.4886      68 -92.4191      69 -92.3985      70 -92.5332
      71 -92.4423      72 -92.2746      73 -92.6368      74 -92.6063      75 -92.6217
      76 -92.6498      77 -92.5184      78 -92.5269      79 -92.5796      80 -92.4398
      81 -92.3639      82 -92.4550      83 -92.5067      84 -92.3614      85 -92.3948
      86 -92.5055      87 -92.3761      88 -92.2526      89 -92.5817      90 -92.6648
      91 -92.5977      92 -92.6057      93 -92.5059      94 -92.5511      95 -92.5599
      96 -92.5236
```

Fe15, 6.0 Å away, lies 2.8 V from the far atoms' median, and its moment has gone from −4.04 to −3.68 μB, so it holds a carrier. So the alignment leaves out Br25, Br34 and Br53.

The point-charge model gives +0.090 eV for the images. Beyond 7.11 Å the 45 remaining far atoms' potentials differ from the model's by −0.016 V, with a scatter of 0.032 V. So E_corr = 0.090 − (−1)(−0.016) = +0.074 eV.

E_defect − E_perfect = −2561.0424 − (−2569.5917) = 8.549 eV.

With the second sampling of k the same atoms gave this.

```
   1 F= -.25609636E+04 E0= -.25609636E+04  d E =-.455720E-16  mag=     1.0000
```

There the difference is −2560.9636 − (−2569.5137) = 8.550 eV. The error bar is √(0.001² + 0.032² + 0.001²), which is rounded to 0.03 eV.

Against the pure elements, with E_F = 0, E_f = 8.549 + (0.074) + (−13.062) − (−5.949) + (−1)(1.107) = 0.40 ± 0.03 eV. It becomes 0.40 + (−0.23) − (−0.66) = 0.84 eV when fixed by the rival phases.

##### Its transition levels

Its lowest states cross where E_F = (0.40 − (−0.43))/1 = 0.83 eV, from 0 to −1.

### All the formation energies

| Defect | Charge | fixed by the rival phases (eV) | Error bar (eV) |
|---|---|---|---|
| Sc vacancy | +1 | 0.86 | 0.10 |
| Sc vacancy | 0 | 1.77 | 0.03 |
| Sc vacancy | −1 | 1.87 | 0.06 |
| Sc vacancy | −2 | 2.92 | 0.08 |
| Sc vacancy | −3 | 3.50 | 0.12 |
| Sc interstitial | +3 | 0.53 | 0.17 |
| Sc interstitial | +2 | 0.61 | 0.10 |
| Sc interstitial | +1 | 1.20 | 0.07 |
| Sc interstitial | 0 | 1.92 | 0.01 |
| Sc interstitial | −1 | 2.71 | 0.10 |
| Sc-on-Tl antisite | +2 | 0.77 | 0.10 |
| Sc-on-Tl antisite | +1 | 0.81 | 0.05 |
| Sc-on-Tl antisite | 0 | 1.43 | 0.04 |
| Sc-on-Fe antisite | 0 | 0.05 | 0.01 |
| Sc-on-Fe antisite | −1 | 0.89 | 0.03 |
| Tl vacancy | −1 | 0.90 | 0.02 |
| Tl interstitial | +1 | −0.26 | 0.03 |
| Tl interstitial | 0 | 0.42 | 0.01 |
| Tl interstitial | −1 | 1.23 | 0.05 |
| Tl-on-Sc antisite | 0 | 0.11 | 0.01 |
| Tl-on-Sc antisite | −1 | 0.95 | 0.02 |
| Tl-on-Sc antisite | −2 | 1.95 | 0.07 |
| Tl-on-Fe antisite | 0 | −0.09 | 0.01 |
| Tl-on-Fe antisite | −1 | 0.79 | 0.05 |
| Tl-on-Fe antisite | −2 | 1.74 | 0.14 |
| Fe vacancy | +1 | 2.26 | 0.08 |
| Fe vacancy | 0 | 1.81 | 0.03 |
| Fe vacancy | −1 | 1.68 | 0.06 |
| Fe vacancy | −2 | 2.80 | 0.08 |
| Fe vacancy | −3 | 3.37 | 0.12 |
| Fe interstitial | +2 | −0.12 | 0.07 |
| Fe interstitial | +1 | 0.25 | 0.05 |
| Fe interstitial | 0 | 0.98 | 0.02 |
| Fe interstitial | −1 | 1.84 | 0.08 |
| Fe-on-Sc antisite | 0 | 0.06 | 0.01 |
| Fe-on-Sc antisite | −1 | 0.91 | 0.03 |
| Fe-on-Tl antisite | +2 | 0.35 | 0.26 |
| Fe-on-Tl antisite | +1 | 0.27 | 0.16 |
| Fe-on-Tl antisite | 0 | 0.77 | 0.01 |
| Fe-on-Tl antisite | −1 | 1.60 | 0.04 |
| Br vacancy | +1 | −0.04 | 0.03 |
| Br vacancy | 0 | 0.64 | 0.03 |
| Br vacancy | −1 | 1.44 | 0.06 |
| Br interstitial | +1 | 0.35 | 0.05 |
| Br interstitial | 0 | 0.71 | 0.01 |
| Br interstitial | −1 | 1.11 | 0.03 |
| Br-on-Cl antisite | 0 | 0.00 | 0.01 |
| Br-on-Cl antisite | −1 | 0.87 | 0.02 |
| Cl vacancy | +1 | 0.42 | 0.02 |
| Cl vacancy | 0 | 1.10 | 0.01 |
| Cl vacancy | −1 | 1.93 | 0.04 |
| Cl interstitial | +1 | 0.47 | 0.05 |
| Cl interstitial | 0 | 0.86 | 0.01 |
| Cl interstitial | −1 | 1.23 | 0.02 |
| Cl-on-Br antisite | 0 | 0.01 | 0.01 |
| Cl-on-Br antisite | −1 | 0.84 | 0.03 |

These are for a Fermi level at the valence band's top, and each grows by its charge times the Fermi level.

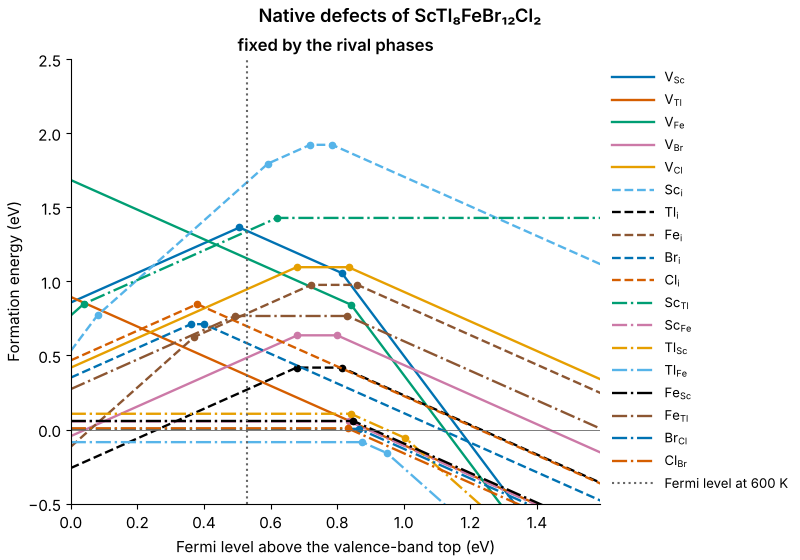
Each defect's formation energy against the Fermi level, in the lowest of the charge states that gave an energy, at the chemical potentials that the neighbouring phases fix. A line's slope is the charge, and a dot is a transition level. Vacancies (V) are solid, interstitials (i) dashed and antisites dash-dotted. The dotted line is the Fermi level at which the undoped crystal is neutral at 600 K. Lines above 2.5 eV or below −0.5 eV are cut off.

| Defect | Transition levels (eV above the valence band's top) |
|---|---|
| Sc vacancy | (+1/−1) at 0.51 ± 0.05; (−1/−3) at 0.81 ± 0.07 |
| Sc interstitial | (+3/+2) at 0.08 ± 0.19; (+2/+1) at 0.59 ± 0.11; (+1/0) at 0.72 ± 0.06; (0/−1) at 0.78 ± 0.10 (at +1 an electron is on a host Fe 7.6 Å away) (at 0 an electron is on a host Fe 7.3 Å away) (at −1 an electron is on a host Fe 7.5 Å away) |
| Sc-on-Tl antisite | (+2/+1) at 0.04 ± 0.11; (+1/0) at 0.62 ± 0.07 (no energy for charge −1) |
| Sc-on-Fe antisite | (0/−1) at 0.84 ± 0.03 (at −1 the electron is on a host Fe 10.6 Å away) |
| Tl vacancy | −1 throughout, of the charges tried |
| Tl interstitial | (+1/0) at 0.68 ± 0.03; (0/−1) at 0.81 ± 0.05 (at 0 the electron is on a host Fe 6.1 Å away) |
| Tl-on-Sc antisite | (0/−1) at 0.84 ± 0.02; (−1/−2) at 1.00 ± 0.08 (at −1 an electron is on a host Fe 7.1 Å away) (at −2 an electron is on a host Fe 7.4 Å away) |
| Tl-on-Fe antisite | (0/−1) at 0.88 ± 0.05; (−1/−2) at 0.95 ± 0.14 (at −1 an electron is on a host Fe 10.5 Å away) (at −2 an electron is on a host Fe 10.8 Å away) |
| Fe vacancy | (−1/−3) at 0.84 ± 0.06 |
| Fe interstitial | (+2/+1) at 0.37 ± 0.08; (+1/0) at 0.72 ± 0.04; (0/−1) at 0.86 ± 0.08 (at 0 an electron is on a host Fe 7.2 Å away) (at −1 an electron is on a host Fe 7.2 Å away) (no energy for charge +3) |
| Fe-on-Sc antisite | (0/−1) at 0.85 ± 0.03 |
| Fe-on-Tl antisite | (+1/0) at 0.49 ± 0.17; (0/−1) at 0.83 ± 0.04 |
| Br vacancy | (+1/0) at 0.68 ± 0.04; (0/−1) at 0.80 ± 0.06 |
| Br interstitial | (+1/0) at 0.36 ± 0.05; (0/−1) at 0.40 ± 0.02 |
| Br-on-Cl antisite | (0/−1) at 0.87 ± 0.03 (at −1 the electron is on a host Fe 6.4 Å away) |
| Cl vacancy | (+1/0) at 0.68 ± 0.02; (0/−1) at 0.83 ± 0.04 (at 0 the electron is on a host Fe 6.5 Å away) |
| Cl interstitial | (+1/−1) at 0.38 ± 0.03 |
| Cl-on-Br antisite | (0/−1) at 0.83 ± 0.03 (at −1 the electron is on a host Fe 6.0 Å away) |

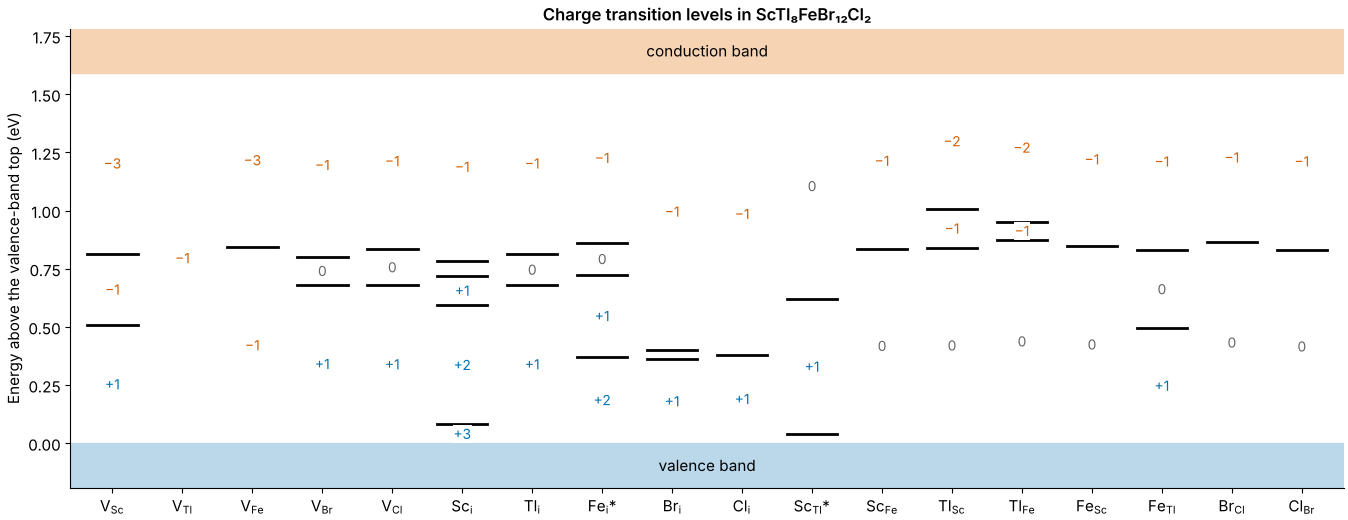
Each defect's transition levels in the gap, as black bars, with the charge that it takes for a Fermi level between them. Only some charges were tried, so a level can be missing, most of all for a dear defect. A defect without a bar keeps one of those charges across the gap, and a range too narrow for a label has none. A star marks one for which some charge gave no energy, so that its levels may be incomplete or misplaced.

### Disorder that keeps the composition

A set of defects that changes neither the composition nor the charge has an energy that depends on no chemical potential or band edge. Its members are far apart, and take the cheapest of their calculated charges that cancel, one for each kind. Where a charge gave no energy, that can force unlikely ones, and the sum is only an upper bound. In its error bar their changes with k add with their signs.

| Set | Defects | Their E_f against the pure elements (eV) | Sum (eV) | For each defect (eV) |
|---|---|---|---|---|
| Br–Cl exchange | Br-on-Cl antisite at 0, Cl-on-Br antisite at 0 | (0.44) + (−0.43) | 0.01 ± 0.01 | 0.01 |
| Sc–Fe exchange | Sc-on-Fe antisite at 0, Fe-on-Sc antisite at 0 | (−4.44) + (4.55) | 0.11 ± 0.01 | 0.06 |
| Tl Frenkel pair | Tl vacancy at −1, Tl interstitial at +1 | (2.58) + (−1.94) | 0.64 ± 0.04 | 0.32 |
| Tl–Fe exchange | Tl-on-Fe antisite at 0, Fe-on-Tl antisite at 0 | (1.12) + (−0.44) | 0.68 ± 0.02 | 0.34 |
| Br Frenkel pair | Br vacancy at +1, Br interstitial at −1 | (0.18) + (0.89) | 1.07 ± 0.04 | 0.53 |
| Schottky set | 12 × Br vacancy at +1, 2 × Cl vacancy at 0, Fe vacancy at −1, Sc vacancy at −3, 8 × Tl vacancy at −1 | 12 × (0.18) + 2 × (1.76) + (4.57) + (10.88) + 8 × (2.58), with 24 atoms returned to the crystal at −1.156 each | 14.00 ± 0.42 | 0.58 |
| Sc–Tl exchange | Sc-on-Tl antisite at 0, Tl-on-Sc antisite at 0 | (−4.27) + (5.81) | 1.53 ± 0.05 | 0.77 |
| Cl Frenkel pair | Cl vacancy at +1, Cl interstitial at −1 | (1.08) + (0.56) | 1.64 ± 0.03 | 0.82 |
| Fe Frenkel pair | Fe vacancy at −1, Fe interstitial at +1 | (4.57) + (−2.64) | 1.94 ± 0.07 | 0.97 |
| Sc Frenkel pair | Sc vacancy at −1, Sc interstitial at +1 | (9.25) + (−6.18) | 3.07 ± 0.09 | 1.54 |

### A larger supercell

The error bars leave out the supercell's size, so the leading defects were relaxed again in 192 atoms, a cell with edges of 19.43, 19.56 and 20.70 Å. Only the directions in which it grew are tested. Each started from the smaller cell's displacements, with the k-point (0.230, 0.270, −0.250).

The perfect supercell's runs took 116 min of wall time on 60 CPU cores. VASP's last iterations for it, and its energy in eV, were these.

```
       N       E                     dE             d eps       ncg     rms          rms(c)
...
DAV:   9    -0.513920472988E+04    0.34546E-02   -0.74102E-02  5025   0.378E-01    0.638E-01
DAV:  10    -0.513920629752E+04   -0.15676E-02   -0.18969E-02  3510   0.144E-01    0.403E-01
DAV:  11    -0.513920296121E+04    0.33363E-02   -0.77708E-03  3945   0.156E-01    0.374E-01
DAV:  12    -0.513920172205E+04    0.12392E-02   -0.12289E-02  4650   0.180E-01    0.174E-01
DAV:  13    -0.513920196883E+04   -0.24678E-03   -0.67124E-03  3555   0.104E-01    0.154E-01
DAV:  14    -0.513920202121E+04   -0.52385E-04   -0.84978E-04  2175   0.532E-02
   1 F= -.51392020E+04 E0= -.51392020E+04  d E =-.219047E-74  mag=     0.0000

  free  energy   TOTEN  =     -5139.20202121 eV
  energy  without entropy=    -5139.20202121  energy(sigma->0) =    -5139.20202121
```

It printed this electrostatic potential at each atom, as an electron's energy in eV. Its atoms are Cl 1 to 16, Sc 17 to 24, Fe 25 to 32, Br 33 to 128 and Tl 129 to 192.

```
       1 -96.3353       2 -96.3485       3 -96.3515       4 -96.3323       5 -96.3318
       6 -96.3409       7 -96.3439       8 -96.3274       9 -96.3364      10 -96.3481
      11 -96.3516      12 -96.3324      13 -96.3321      14 -96.3394      15 -96.3440
      16 -96.3258      17 -53.9185      18 -53.9146      19 -53.9204      20 -53.9154
      21 -53.9183      22 -53.9147      23 -53.9203      24 -53.9152      25 -55.3814
      26 -55.3741      27 -55.3823      28 -55.3749      29 -55.3814      30 -55.3741
      31 -55.3824      32 -55.3747      33 -67.7892      34 -67.8459      35 -67.8141
      36 -67.8593      37 -67.7910      38 -67.8543      39 -67.8063      40 -67.8443
      41 -67.7603      42 -67.8922      43 -67.9936      44 -67.7523      45 -67.8650
      46 -67.8829      47 -67.8788      48 -67.8850      49 -67.8986      50 -67.8833
      51 -67.8820      52 -67.9805      53 -67.3796      54 -67.3276      55 -67.3782
      56 -67.3267      57 -67.7872      58 -67.8445      59 -67.8150      60 -67.8628
      61 -67.7964      62 -67.8619      63 -67.8103      64 -67.8484      65 -67.7562
      66 -67.8952      67 -67.9966      68 -67.7490      69 -67.8650      70 -67.8790
      71 -67.8728      72 -67.8884      73 -67.8949      74 -67.8845      75 -67.8811
      76 -67.9822      77 -67.3798      78 -67.3257      79 -67.3825      80 -67.3322
      81 -67.7889      82 -67.8461      83 -67.8145      84 -67.8590      85 -67.7913
      86 -67.8546      87 -67.8061      88 -67.8442      89 -67.7609      90 -67.8921
      91 -67.9938      92 -67.7525      93 -67.8660      94 -67.8835      95 -67.8787
      96 -67.8846      97 -67.8982      98 -67.8826      99 -67.8814     100 -67.9801
     101 -67.3796     102 -67.3274     103 -67.3781     104 -67.3267     105 -67.7879
     106 -67.8444     107 -67.8152     108 -67.8630     109 -67.7973     110 -67.8618
     111 -67.8103     112 -67.8473     113 -67.7566     114 -67.8945     115 -67.9962
     116 -67.7496     117 -67.8651     118 -67.8793     119 -67.8725     120 -67.8882
     121 -67.8944     122 -67.8840     123 -67.8816     124 -67.9814     125 -67.3795
     126 -67.3258     127 -67.3824     128 -67.3324     129 -92.3245     130 -92.4601
     131 -92.4340     132 -92.2970     133 -92.3333     134 -92.4704     135 -92.4267
     136 -92.2878     137 -92.5936     138 -92.6180     139 -92.5966     140 -92.6184
     141 -92.5263     142 -92.4813     143 -92.5283     144 -92.4772     145 -92.3271
     146 -92.4626     147 -92.4366     148 -92.3003     149 -92.3348     150 -92.4705
     151 -92.4259     152 -92.2831     153 -92.5984     154 -92.6188     155 -92.5965
     156 -92.6171     157 -92.5286     158 -92.4839     159 -92.5294     160 -92.4808
     161 -92.3244     162 -92.4606     163 -92.4345     164 -92.2967     165 -92.3333
     166 -92.4707     167 -92.4266     168 -92.2876     169 -92.5935     170 -92.6176
     171 -92.5965     172 -92.6185     173 -92.5267     174 -92.4808     175 -92.5283
     176 -92.4773     177 -92.3270     178 -92.4620     179 -92.4360     180 -92.3002
     181 -92.3349     182 -92.4700     183 -92.4264     184 -92.2829     185 -92.5988
     186 -92.6187     187 -92.5963     188 -92.6172     189 -92.5277     190 -92.4840
     191 -92.5295     192 -92.4808
```

#### The Br-on-Cl antisite at 0

VASP's energies, step by step, were these.

```
   1 F= -.51458550E+04 E0= -.51458550E+04  d E =-.280484E-14  mag=    -0.0000
   1 F= -.51458653E+04 E0= -.51458653E+04  d E =-.514587E+04  mag=    -0.0000
   2 F= -.51458680E+04 E0= -.51458680E+04  d E =-.514587E+04  mag=     0.0000
   3 F= -.51458687E+04 E0= -.51458687E+04  d E =-.514587E+04  mag=     0.0000
   4 F= -.51458699E+04 E0= -.51458699E+04  d E =-.514587E+04  mag=     0.0000
   5 F= -.51458697E+04 E0= -.51458697E+04  d E =-.514587E+04  mag=     0.0000
   6 F= -.51458695E+04 E0= -.51458695E+04  d E =-.514587E+04  mag=    -0.0000
   7 F= -.51458676E+04 E0= -.51458676E+04  d E =-.514587E+04  mag=    -0.0000
   8 F= -.51458713E+04 E0= -.51458713E+04  d E =-.514587E+04  mag=    -0.0000
   9 F= -.51458641E+04 E0= -.51458641E+04  d E =-.514586E+04  mag=     0.0000
  10 F= -.51458711E+04 E0= -.51458711E+04  d E =-.514587E+04  mag=     0.0000
  11 F= -.51458691E+04 E0= -.51458691E+04  d E =-.514587E+04  mag=    -0.0000
  12 F= -.51458723E+04 E0= -.51458723E+04  d E =-.514587E+04  mag=    -0.0000
   1 F= -.51458727E+04 E0= -.51458727E+04  d E =-.108747E-73  mag=    -0.0000

  free  energy   TOTEN  =     -5145.87268355 eV
  energy  without entropy=    -5145.87268355  energy(sigma->0) =    -5145.87268355
```

The difference from the perfect cell is −5145.8727 − (−5139.2020) = −6.671 eV. So the formation energy changes by (−6.671) − (−6.672) = 0.00 eV. The relaxation took 83 min of wall time on 60 CPU cores.

#### The Tl-on-Fe antisite at 0

VASP's energies, step by step, were these.

```
   1 F= -.51784850E+04 E0= -.51784850E+04  d E =-.268918E-19  mag=    -5.0000
   1 F= -.51785109E+04 E0= -.51785109E+04  d E =-.517851E+04  mag=    -5.0000
   2 F= -.51785110E+04 E0= -.51785110E+04  d E =-.517851E+04  mag=    -5.0000
   3 F= -.51785151E+04 E0= -.51785151E+04  d E =-.517852E+04  mag=    -5.0000
   4 F= -.51785169E+04 E0= -.51785169E+04  d E =-.517852E+04  mag=    -5.0000
   5 F= -.51785177E+04 E0= -.51785177E+04  d E =-.517852E+04  mag=    -5.0000
   6 F= -.51785136E+04 E0= -.51785136E+04  d E =-.517851E+04  mag=    -5.0000
   7 F= -.51785179E+04 E0= -.51785179E+04  d E =-.517852E+04  mag=    -5.0000
   8 F= -.51784837E+04 E0= -.51784837E+04  d E =-.517848E+04  mag=    -5.0000
   9 F= -.51785191E+04 E0= -.51785191E+04  d E =-.517852E+04  mag=    -5.0000
  10 F= -.51785201E+04 E0= -.51785201E+04  d E =-.517852E+04  mag=    -5.0000
   1 F= -.51785204E+04 E0= -.51785204E+04  d E =-.160183E-14  mag=    -5.0000

  free  energy   TOTEN  =     -5178.52037608 eV
  energy  without entropy=    -5178.52037608  energy(sigma->0) =    -5178.52037608
```

The difference from the perfect cell is −5178.5204 − (−5139.2020) = −39.318 eV. So the formation energy changes by (−39.318) − (−39.319) = 0.00 eV. The relaxation took 198 min of wall time on 60 CPU cores.

The tables and diagrams keep the smaller cell's energies, so that all the defects are treated alike.

### Equilibrium

A charge state's concentration is its sites per cm³ times exp(−E_f/kT), held below the number of sites, which a defect's charges share, and the Fermi level is where all charges cancel. Different defects don't compete for a site. Only the chosen site and its equivalents are counted. The entropy of vibrations and of spins is left out, as are clusters of defects. Free carriers follow Boltzmann's statistics in one parabolic valley, whose mass comes from the curvatures along x, y and z at the band's very edge. Those are taken from the calculation that relaxed the crystal with no Hubbard term and parallel spins. In a band this undercounts the states, and so the carriers, if there are several valleys, other bands near the edge, or a heavy direction between the axes. For holes the inverse masses along x, y and z are 0.168, 0.609 and 0.220, so the mass is (1² × 5.95 × 1.64 × 4.55)^(1/3) = 3.54, where the first factor is the edge's degeneracy. For electrons the inverse masses along x, y and z are 0.168, 0.031 and 0.000, of which any under 0.02 in size counts as that, so the mass is (1² × 5.95 × 32.26 × 50.00)^(1/3) = 21.25, where the first factor is the edge's degeneracy. A band then offers 2(2πmkT/h²)^(3/2) states, which at 600 K is 4.7×10²⁰ cm⁻³ for holes and 7.0×10²¹ cm⁻³ for electrons. The temperatures are chosen to show the trend, and aren't a recipe for growth. The crystal may not survive the higher ones.

#### fixed by the rival phases

|  | 450 K | 600 K | 750 K | 900 K | E_f at 600 K (eV) |
|---|---|---|---|---|---|
| Fermi level (eV) | 0.54 | 0.53 | 0.52 | 0.51 |  |
| Tl-on-Fe antisite at 0 (cm⁻³) | 1.2×10²¹ | 1.1×10²¹ | 1.0×10²¹ | 9.9×10²⁰ | −0.09 |
| Br-on-Cl antisite at 0 (cm⁻³) | 6.3×10²⁰ | 6.4×10²⁰ | 6.4×10²⁰ | 6.4×10²⁰ | 0.00 |
| Cl-on-Br antisite at 0 (cm⁻³) | 6.0×10²⁰ | 6.1×10²⁰ | 6.2×10²⁰ | 6.3×10²⁰ | 0.01 |
| Sc-on-Fe antisite at 0 (cm⁻³) | 2.6×10²⁰ | 3.4×10²⁰ | 4.0×10²⁰ | 4.4×10²⁰ | 0.05 |
| Fe-on-Sc antisite at 0 (cm⁻³) | 2.5×10²⁰ | 3.3×10²⁰ | 3.9×10²⁰ | 4.3×10²⁰ | 0.06 |
| Tl-on-Sc antisite at 0 (cm⁻³) | 8.1×10¹⁹ | 1.5×10²⁰ | 2.2×10²⁰ | 2.7×10²⁰ | 0.11 |
| Tl interstitial at +1 (cm⁻³) | 1.0×10¹⁸ | 7.2×10¹⁸ | 2.3×10¹⁹ | 4.9×10¹⁹ | 0.27 |
| Cl-on-Br antisite at −1 (cm⁻³) | 3.1×10¹⁷ | 1.8×10¹⁸ | 5.1×10¹⁸ | 1.0×10¹⁹ | 0.31 |
| Tl-on-Fe antisite at −1 (cm⁻³) | 2.0×10¹⁷ | 1.4×10¹⁸ | 4.4×10¹⁸ | 9.3×10¹⁸ | 0.26 |
| Tl vacancy at −1 (cm⁻³) | 1.4×10¹⁷ | 1.1×10¹⁸ | 4.1×10¹⁸ | 9.6×10¹⁸ | 0.37 |
| Br-on-Cl antisite at −1 (cm⁻³) | 1.4×10¹⁷ | 9.7×10¹⁷ | 3.1×10¹⁸ | 6.9×10¹⁸ | 0.34 |
| Sc-on-Fe antisite at −1 (cm⁻³) | 1.2×10¹⁷ | 9.2×10¹⁷ | 3.1×10¹⁸ | 6.8×10¹⁸ | 0.36 |
| Fe-on-Sc antisite at −1 (cm⁻³) | 8.2×10¹⁶ | 6.9×10¹⁷ | 2.4×10¹⁸ | 5.6×10¹⁸ | 0.38 |
| Tl interstitial at 0 (cm⁻³) | 2.8×10¹⁶ | 4.1×10¹⁷ | 2.0×10¹⁸ | 5.8×10¹⁸ | 0.42 |
| Free holes (cm⁻³) | 2.9×10¹⁴ | 1.7×10¹⁶ | 2.1×10¹⁷ | 1.2×10¹⁸ |  |
| Free electrons (cm⁻³) | 7.4×10⁹ | 8.5×10¹² | 6.3×10¹⁴ | 1.2×10¹⁶ |  |
| Fermi level after cooling to 300 K (eV) | 0.64 | 0.67 | 0.69 | 0.69 |  |
| Free holes after cooling (cm⁻³) | 3.4×10⁹ | 8.8×10⁸ | 4.8×10⁸ | 3.5×10⁸ |  |
| Free electrons after cooling (cm⁻³) | 2.3×10⁵ | 8.8×10⁵ | 1.6×10⁶ | 2.2×10⁶ |  |

The neutrality was solved again 300 times, with each formation energy drawn independently from its error bar. The middle 68% of those put the Fermi level at 600 K at 0.51 to 0.54 eV and the Tl-on-Fe antisite at 0 at 1.1×10²¹ cm⁻³, and after cooling gave 6.3×10⁸ to 2.5×10⁹ free holes and 3.2×10⁵ to 1.2×10⁶ free electrons per cm³.

When fixed by the rival phases, the Tl-on-Fe antisite at 0 fills 84% of the sites equivalent to its own at 600 K, which is beyond the dilute limit, so the figures only show that such disorder is easy.

In cooling, each kind of defect keeps the number that it had when hot, and only its charge changes.

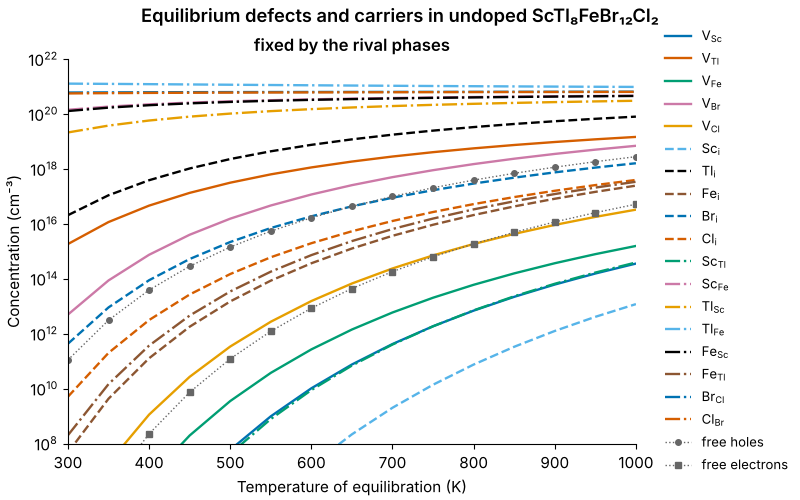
The concentrations of defects, summed over their charge states, and of carriers, if the crystal reaches equilibrium at each temperature. The formation energies and chemical potentials are those at 0 K. Two defects that compensate each other have nearly the same curve, so one can hide the other. What stays below the axis is left out.

### Limits on doping

Doping moves the Fermi level towards a band, which makes the defects of opposite sign cheaper, and it stops where one of them costs nothing. Each limit is taken at the point of the chemical potentials' region that favours it most, which a linear programme finds, and which can lie between corners. For p-type doping that is Δμ = −7.38 eV for Sc, −1.68 eV for Tl, −2.89 eV for Fe, −0.23 eV for Br and −0.66 eV for Cl. For n-type doping that is Δμ = −7.38 eV for Sc, −1.68 eV for Tl, −2.89 eV for Fe, −0.23 eV for Br and −0.66 eV for Cl. Even under the best conditions for p-type doping, the Tl interstitial at +1 costs nothing once the Fermi level falls to 0.26 eV, which is 0.26 eV short of the valence band. Even under the best conditions for n-type doping, the Tl-on-Fe antisite at −1 costs nothing once the Fermi level rises to 0.79 eV, which is 0.80 eV short of the conduction band. This says nothing of whether a suitable dopant exists.

### Limits

The supercell has 96 atoms. In 192 atoms the energy changed by 0.00 eV for the Br-on-Cl antisite at 0 and 0.00 eV for the Tl-on-Fe antisite at 0. Each kind was calculated on one site, from one start for each charge, except for the few that were started again, where the lowest corrected formation energy counts. Clusters and impurities are left out, so the commonest defect is only that among defects of single atoms. The diagrams, the sets and the equilibrium lack the Sc-on-Tl antisite at −1 and Fe interstitial at +3, for which no run reached a usable energy. In 8 of the states that count the energy had nearly stopped falling, but a force of over 0.1 eV/Å was left. The error bars cover the k-points, the charge correction and the unfinished relaxation, and leave out the cell's size, the functional and any lower minimum that no start found. The gap of 1.59 eV is that of r²SCAN+rVV10+U, against 2.03 eV in HSE06, and the free carriers and doping limits depend on it. Charges beyond those listed weren't tried. Semilocal DFT tends to bind holes on anions too weakly. Self-trapping wasn't tried. The filling of the shells with U wasn't controlled, so part of an energy's change with k may be a change of filling. Spin–orbit coupling is left out. The balance between an ion's charges, and so the levels and chemical potentials, depends on U. Only one of the polymorph's orderings was used, and it stands for orderings with 21% of the weight at 300 K. The ions' moments start with 1 Fe up and 1 Fe down in the cell of 48 atoms, an order taken from the study of its magnetism. A Hubbard term is added, with U − J = 2.5 eV on the d shell of Fe (fitted so that the shell has HSE06's moment), in the crystal and in every phase that holds that element.

## Dopants and hydrogen in polymorph F1 of ScTl₈FeBr₁₂Cl₂

### The set-up

A dopant is useful if it takes a site as an ion of another charge, and leaves its spare electron or hole in a band. For each of the crystal's ions, the ion of one charge more or less that is nearest to it in tabulated radius, from a list of common dopants, was tried where one was near enough. Hydrogen, which gets into most crystals, was put between the sites.

The supercell of 96 atoms, the settings of VASP's r²SCAN+rVV10+U, the formation energy and the crystal's chemical potentials are those of the native point defects. There the perfect cell's energy was −2569.5917 eV, and the band edges gave E_v = 1.107 eV and a gap of 1.59 eV.

### The dopants' chemical potentials

Each dopant is as rich as it can be without forming its pure element, or one of a few of its binaries with the crystal's elements. Unlike the crystal's own competing phases, these keep their calculated energies. Its other compounds weren't calculated, and any that form first would raise its formation energy, so these values favour dissolving it. The transition levels don't depend on that. A substitute was tried ionised and neutral, and with one more carrier if the neutral one kept its first, since two carriers together can be cheaper than one.

VASP's last line for each pure dopant is this, with the cell that it's for.

```
Zn2     1 F= -.17116649E+02 E0= -.17116188E+02  d E =-.922897E-03
Se3     1 F= -.42470223E+02 E0= -.42470223E+02  d E =-.333289E-14
Zr2     1 F= -.45072217E+02 E0= -.45066985E+02  d E =-.104633E-01
S32     1 F= -.25202777E+03 E0= -.25202777E+03  d E =-.457657E-12
Ti3     1 F= -.38150348E+02 E0= -.38145159E+02  d E =-.103782E-01
Mg2     1 F= -.80571146E+01 E0= -.80553713E+01  d E =-.348669E-02
H2      1 F= -.67942095E+01 E0= -.67942095E+01  d E =-.125739E-33
```

So for each atom they have −8.5581 eV for Zn, −14.1567 eV for Se, −22.5335 eV for Zr, −7.8759 eV for S, −12.7151 eV for Ti, −4.0277 eV for Mg and −3.3971 eV for H.

For the binaries it printed these.

```
Zn2Br4      1 F= -.75407387E+02 E0= -.75407387E+02  d E =-.756613E-35
Zn2Cl4      1 F= -.48504291E+02 E0= -.48504291E+02  d E =-.455458E-15
Sc8Se12     1 F= -.29823628E+03 E0= -.29823628E+03  d E =-.954124E-52
Tl6Se3      1 F= -.36320409E+03 E0= -.36320409E+03  d E =-.303970E-11
Tl4Se4      1 F= -.27084243E+03 E0= -.27084243E+03  d E =-.283177E-16
Fe2Se4      1 F= -.82648313E+02 E0= -.82648313E+02  d E =-.134392E-13
Fe2Se2      1 F= -.55059270E+02 E0= -.55057113E+02  d E =-.431441E-02  mag=     7.9619
Zr2Br8      1 F= -.16546413E+03 E0= -.16546413E+03  d E =-.484134E-16
Zr2Br6      1 F= -.13613460E+03 E0= -.13612962E+03  d E =-.996660E-02  mag=     0.3163
Zr2Br2      1 F= -.75956244E+02 E0= -.75954999E+02  d E =-.249133E-02
Zr2Cl8      1 F= -.11251746E+03 E0= -.11251746E+03  d E =-.244122E-55
Zr6Cl18     1 F= -.28771149E+03 E0= -.28770889E+03  d E =-.520888E-02  mag=     2.0000
Zr1Cl2      1 F= -.40107429E+02 E0= -.40107429E+02  d E =-.842508E-49
Sc8S12      1 F= -.22729075E+03 E0= -.22729075E+03  d E =-.243809E-16
Sc1S1       1 F= -.23231972E+02 E0= -.23229250E+02  d E =-.544438E-02
Tl2S1       1 F= -.11469175E+03 E0= -.11469113E+03  d E =-.124085E-02
Tl4S4       1 F= -.24528941E+03 E0= -.24528941E+03  d E =-.140996E-12
Fe6S8       1 F= -.14502988E+03 E0= -.14502931E+03  d E =-.113029E-02  mag=    24.0130
Fe2S4       1 F= -.58758083E+02 E0= -.58758083E+02  d E =-.772237E-16
Ti4Br16     1 F= -.28641300E+03 E0= -.28641300E+03  d E =-.383027E-31
Ti2Br6      1 F= -.11505563E+03 E0= -.11504189E+03  d E =-.274812E-01  mag=     2.0000
Ti4Cl16     1 F= -.17988937E+03 E0= -.17988937E+03  d E =-.130623E-40
Ti2Cl6      1 F= -.75273815E+02 E0= -.75273815E+02  d E =-.548338E-31
Mg1Br2      1 F= -.35289858E+02 E0= -.35289858E+02  d E =-.227758E-20
Mg1Cl2      1 F= -.22166382E+02 E0= -.22166382E+02  d E =-.103048E-20
Sc2H6       1 F= -.47555041E+02 E0= -.47554186E+02  d E =-.171066E-02
Sc1H2       1 F= -.20214695E+02 E0= -.20213524E+02  d E =-.234108E-02
H2Br2       1 F= -.33998450E+02 E0= -.33998450E+02  d E =-.102736E-11
H2Cl2       1 F= -.20805412E+02 E0= -.20805412E+02  d E =-.170802E-24
```

A binary D_m X_n with a formation energy ΔH from the pure elements allows at most Δμ(D) = (ΔH − n Δμ(X))/m.

| Binary | ΔH (eV for its formula) | Most Δμ of the dopant, fixed by the rival phases (eV) |
|---|---|---|
| ZnBr₂ | −3.02 | −2.57 |
| ZnCl₂ | −3.80 | −2.47 |
| Sc₂Se₃ | −9.92 | 1.62 |
| Tl₂Se | −1.28 | 2.09 |
| TlSe | −0.74 | 0.94 |
| FeSe₂ | −0.64 | 1.13 |
| FeSe | −1.00 | 1.89 |
| ZrBr₄ | −7.95 | −7.05 |
| ZrBr₃ | −6.35 | −5.67 |
| ZrBr | −2.38 | −2.16 |
| ZrCl₄ | −9.93 | −7.28 |
| ZrCl₃ | −7.57 | −5.59 |
| ZrCl₂ | −5.68 | −4.35 |
| Sc₂S₃ | −11.02 | 1.25 |
| ScS | −4.27 | 3.12 |
| Tl₂S | −1.18 | 2.18 |
| TlS | −0.63 | 1.05 |
| Fe₃S₄ | −3.89 | 1.20 |
| FeS₂ | −1.25 | 0.82 |
| TiBr₄ | −6.64 | −5.74 |
| TiBr₃ | −5.62 | −4.94 |
| TiCl₄ | −8.46 | −5.82 |
| TiCl₃ | −7.08 | −5.09 |
| MgBr₂ | −5.14 | −4.69 |
| MgCl₂ | −6.24 | −4.92 |
| ScH₃ | −2.50 | 1.63 |
| ScH₂ | −2.33 | 2.52 |
| HBr | −0.54 | −0.32 |
| HCl | −1.06 | −0.40 |

The lowest limit counts, and the pure element's is 0.

| Dopant | Δμ, fixed by the rival phases (eV) |
|---|---|
| Zn | −2.57, by ZnBr₂ |
| Se | 0.00, by Se |
| Zr | −7.28, by ZrCl₄ |
| S | 0.00, by S |
| Ti | −5.82, by TiCl₄ |
| Mg | −4.92, by MgCl₂ |
| H | −0.40, by HCl |

### Choosing each dopant's site

Each was first relaxed on every distinct site, neutral, in the potential PET-MAD, which returned these energies in eV. A star marks a relaxation that hadn't ended. An element's distinct sites are numbered, and so are the voids between the atoms, the widest first.

| Dopant | Sites |
|---|---|
| Zn-on-Sc substitute | Sc1 −335.230 |
| Se-on-Br substitute | Br1 −343.680; Br2 −344.330; Br3 −343.749; Br4 −344.421; Br5 −343.627; Br6 −344.459; Br7 −344.464; Br8 −344.444; Br9 −344.427; Br10 −343.738; Br11 −343.575; Br12 −343.550 |
| Zr-on-Sc substitute | Sc1 −346.534 |
| S-on-Cl substitute | Cl1 −343.759; Cl2 −343.764 |
| Ti-on-Fe substitute | Fe1 −347.512 |
| Mg-on-Fe substitute | Fe1 −341.322 |
| H interstitial | void 1 −345.631*; void 2 −345.113*; void 3 −346.046*; void 4 −344.387*; void 5 −344.918*; void 6 −346.725*; void 7 −347.127; void 8 −347.162*; void 9 −347.293; void 10 −347.252*; void 11 −346.728; void 12 −345.422; void 13 −346.871*; void 14 −346.960; void 15 −346.988; void 16 −347.311; void 17 −347.126; void 18 −344.685*; void 19 −347.253; void 20 −347.293; void 21 −345.131*; void 22 −347.174; void 23 −347.122*; void 24 −346.960; void 25 −346.979*; void 26 −347.187; void 27 −344.861*; void 28 −347.058; void 29 −345.026*; void 30 −347.188; void 31 −346.911; void 32 −346.985*; void 33 −345.030*; void 34 −346.858; void 35 −345.248*; void 36 −346.911; void 37 −346.920; void 38 −344.555*; void 39 −347.043; void 40 −345.119*; void 41 −347.211*; void 42 −347.319; void 43 −346.902; void 44 −346.756*; void 45 −346.970; void 46 −346.724; void 47 −346.966*; void 48 −347.060*; void 49 −346.898*; void 50 −347.065; void 51 −346.727; void 52 −345.121*; void 53 −346.926*; void 54 −346.961; void 55 −345.018*; void 56 −347.089*; void 57 −347.064*; void 58 −347.155; void 59 −346.896*; void 60 −347.029 |

Together these 78 relaxations took 3 min of wall time on 60 CPU cores.

### The dopants, one by one

Each cell's orbitals, correction and error bar are found as for the native defects.

#### The Zn-on-Sc substitute, on site Sc1

##### Charge +1, started with one Tl oxidised by two

VASP printed this energy after each step of the relaxation, in eV, and then these last iterations.

```
   1 F= -.25617216E+04 E0= -.25617215E+04  d E =-.469378E-05  mag=    -0.0001
   1 F= -.25624021E+04 E0= -.25624021E+04  d E =-.256240E+04  mag=     0.0004
   2 F= -.25625151E+04 E0= -.25625151E+04  d E =-.256252E+04  mag=     0.0020
   3 F= -.25625654E+04 E0= -.25625654E+04  d E =-.256257E+04  mag=    -0.0001
   4 F= -.25626308E+04 E0= -.25626308E+04  d E =-.256263E+04  mag=     0.0016
   5 F= -.25626755E+04 E0= -.25626755E+04  d E =-.256268E+04  mag=     0.0003
   6 F= -.25627385E+04 E0= -.25627385E+04  d E =-.256274E+04  mag=    -0.0008
   7 F= -.25627882E+04 E0= -.25627882E+04  d E =-.256279E+04  mag=     0.0008
   8 F= -.25628142E+04 E0= -.25628142E+04  d E =-.256281E+04  mag=     0.0006
   9 F= -.25628341E+04 E0= -.25628341E+04  d E =-.256283E+04  mag=    -0.0008
  10 F= -.25628463E+04 E0= -.25628463E+04  d E =-.256285E+04  mag=    -0.0005
  11 F= -.25628580E+04 E0= -.25628580E+04  d E =-.256286E+04  mag=    -0.0028
  12 F= -.25628698E+04 E0= -.25628698E+04  d E =-.256287E+04  mag=     0.0014
  13 F= -.25628906E+04 E0= -.25628906E+04  d E =-.256289E+04  mag=     0.0009
  14 F= -.25629159E+04 E0= -.25629159E+04  d E =-.256292E+04  mag=    -0.0001
  15 F= -.25629382E+04 E0= -.25629382E+04  d E =-.256294E+04  mag=    -0.0005
  16 F= -.25629544E+04 E0= -.25629544E+04  d E =-.256295E+04  mag=     0.0010
  17 F= -.25629632E+04 E0= -.25629632E+04  d E =-.256296E+04  mag=    -0.0008
  18 F= -.25629283E+04 E0= -.25629283E+04  d E =-.256293E+04  mag=    -0.0007
  19 F= -.25629701E+04 E0= -.25629701E+04  d E =-.256297E+04  mag=    -0.0005
  20 F= -.25629737E+04 E0= -.25629737E+04  d E =-.256297E+04  mag=    -0.0003
  21 F= -.25629725E+04 E0= -.25629725E+04  d E =-.256297E+04  mag=    -0.0008
  22 F= -.25629727E+04 E0= -.25629727E+04  d E =-.256297E+04  mag=    -0.0001
  23 F= -.25629730E+04 E0= -.25629730E+04  d E =-.256297E+04  mag=     0.0002
  24 F= -.25629794E+04 E0= -.25629794E+04  d E =-.256298E+04  mag=    -0.0006
  25 F= -.25629674E+04 E0= -.25629674E+04  d E =-.256297E+04  mag=    -0.0008
  26 F= -.25629844E+04 E0= -.25629844E+04  d E =-.256298E+04  mag=     0.0001
  27 F= -.25629877E+04 E0= -.25629877E+04  d E =-.256299E+04  mag=    -0.0002
  28 F= -.25629914E+04 E0= -.25629914E+04  d E =-.256299E+04  mag=     0.0001
  29 F= -.25629955E+04 E0= -.25629955E+04  d E =-.256300E+04  mag=    -0.0000
  30 F= -.25629996E+04 E0= -.25629996E+04  d E =-.256300E+04  mag=    -0.0000
  31 F= -.25629994E+04 E0= -.25629994E+04  d E =-.256300E+04  mag=    -0.0003
  32 F= -.25630098E+04 E0= -.25630098E+04  d E =-.256301E+04  mag=     0.0000
  33 F= -.25630125E+04 E0= -.25630125E+04  d E =-.256301E+04  mag=     0.0000
  34 F= -.25630127E+04 E0= -.25630127E+04  d E =-.256301E+04  mag=     0.0001
  35 F= -.25630146E+04 E0= -.25630146E+04  d E =-.256301E+04  mag=     0.0001
  36 F= -.25630146E+04 E0= -.25630146E+04  d E =-.256301E+04  mag=    -0.0003
  37 F= -.25630154E+04 E0= -.25630154E+04  d E =-.256302E+04  mag=     0.0000
  38 F= -.25630157E+04 E0= -.25630157E+04  d E =-.256302E+04  mag=     0.0001
  39 F= -.25630180E+04 E0= -.25630180E+04  d E =-.256302E+04  mag=    -0.0001
  40 F= -.25630177E+04 E0= -.25630177E+04  d E =-.256302E+04  mag=    -0.0000
   1 F= -.25630190E+04 E0= -.25630190E+04  d E =-.247227E-16  mag=    -0.0000
   1 F= -.25629897E+04 E0= -.25629897E+04  d E =-.160078E-16  mag=    -0.0000
   1 F= -.25630189E+04 E0= -.25630189E+04  d E =-.426012E-76  mag=     0.0041

       N       E                     dE             d eps       ncg     rms          rms(c)
...
DAV:  13    -0.256302469061E+04    0.85247E-03   -0.40866E-02  2608   0.621E-01    0.636E-01
DAV:  14    -0.256302104113E+04    0.36495E-02   -0.22883E-02  2528   0.455E-01    0.359E-01
DAV:  15    -0.256302026802E+04    0.77311E-03   -0.12945E-02  2368   0.256E-01    0.267E-01
DAV:  16    -0.256301960974E+04    0.65828E-03   -0.14409E-03  1656   0.142E-01    0.173E-01
DAV:  17    -0.256301893137E+04    0.67837E-03   -0.24127E-03  1832   0.157E-01    0.146E-01
DAV:  18    -0.256301892107E+04    0.10303E-04   -0.17452E-03  1632   0.868E-02
   1 F= -.25630189E+04 E0= -.25630189E+04  d E =-.426012E-76  mag=     0.0041

  free  energy   TOTEN  =     -2563.01892107 eV
  energy  without entropy=    -2563.01892107  energy(sigma->0) =    -2563.01892107
```

It has 2 holes more than the nominal charges would give. It started from the atoms of charge 0, with that cation's neighbours drawn in. In 44 steps F fell by 1.30 eV, E0 ended at −2563.0189 eV, and the largest force ended at 0.026 eV/Å. The cell's moment is 0.00 μB, against 0.00 without the defect. The relaxation and the second sampling of k took 251 min of wall time on 16 CPU cores.

Its atoms are Cl 1 to 8, Sc 9 to 11, Fe 12 to 15, Zn 16, Br 17 to 64 and Tl 65 to 96. These are the relaxed atoms nearest to the defect, and any others that moved far, with the moments that VASP found in their spheres.

| Atom | From the defect (Å) | Offset x, y, z (Å) | Moved (Å) | Moment (μB) |
|---|---|---|---|---|
| Zn16 (the defect's) | 0.00 | 0.00 0.00 0.00 | 0.70 | 0.00 |
| Cl1 | 2.28 | 2.07 0.52 0.79 | 0.29 | 0.00 |
| Cl7 | 2.31 | −1.31 1.26 1.42 | 0.35 | 0.00 |
| Br49 | 2.44 | −1.40 −1.96 −0.37 | 0.49 | 0.00 |
| Br21 | 2.45 | 0.00 1.18 −2.14 | 0.27 | 0.00 |
| Br19 | 3.41 | 0.62 −2.16 2.57 | 0.36 | 0.00 |
| Tl85 | 3.73 | −3.25 0.48 −1.77 | 0.10 | 0.00 |
| Tl80 | 3.77 | 0.74 3.70 −0.04 | 0.14 | 0.00 |
| Br32 | 3.84 | 1.75 −2.12 −2.69 | 1.26 | 0.00 |
| Tl83 | 4.04 | −2.72 −1.27 2.71 | 0.34 | 0.00 |
| Tl86 | 4.06 | 0.51 0.72 3.96 | 0.20 | 0.00 |
| Tl69 | 4.21 | 3.77 0.50 −1.82 | 0.07 | 0.00 |
| Tl77 | 4.59 | 2.35 −3.88 0.65 | 0.67 | 0.00 |
| Br37 | 4.94 | 1.20 3.66 3.10 | 0.27 | 0.00 |
| Tl68 | 5.39 | 0.69 −1.68 −5.07 | 0.90 | 0.00 |
| Br33 | 5.84 | −0.04 0.94 −5.77 | 0.59 | 0.08 |
| Br63 | 6.67 | 3.84 −4.19 3.48 | 0.34 | 0.00 |
| Br46 | 6.97 | 4.63 1.63 4.95 | 0.42 | 0.13 |
| Br40 | 7.04 | 0.63 −4.39 −5.47 | 0.52 | 0.00 |
| Br26 | 7.58 | 2.67 −1.49 −6.94 | 0.41 | 0.05 |
| Tl94 | 8.44 | −2.91 −4.39 −6.59 | 0.31 | 0.00 |
| Tl78 | 8.60 | −2.53 −4.30 7.01 | 0.35 | 0.00 |

VASP's levels round the last filled one were these, in eV.

```
 spin component 1
 k-point     1 :       0.2300   -0.1050   -0.2500
  band No.  band energies     occupation
    437       0.9553      1.00000
    438       0.9933      1.00000
    439       1.0009      1.00000
    440       1.0323      1.00000
    441       1.0699      1.00000
    442       1.1062      1.00000
    443       2.1834      0.00000
    444       2.6869      0.00000
    445       2.7029      0.00000
    446       2.7108      0.00000
    447       2.7260      0.00000
    448       2.7339      0.00000
 spin component 2
 k-point     1 :       0.2300   -0.1050   -0.2500
  band No.  band energies     occupation
    437       0.9676      1.00000
    438       0.9927      1.00000
    439       1.0054      1.00000
    440       1.0302      1.00000
    441       1.0542      1.00000
    442       1.1010      1.00000
    443       2.1072      0.00000
    444       2.5045      0.00000
    445       2.5151      0.00000
    446       2.5242      0.00000
    447       2.5725      0.00000
    448       2.5924      0.00000
```

The mean potential at the atoms differs from the perfect cell's so that +0.063 eV is added to each, and the perfect cell's highest filled level, 1.111 eV, is taken away. The shares are from VASP's projections on the atoms.

| Spin | Band | Level (eV) | Filling | Atoms spanned | Largest shares |
|---|---|---|---|---|---|
| up | 442 | 0.06 | 1.00 | 40.6 | Tl88 6%, Br38 5%, Br63 4% |
| up | 443 | 1.13 | 0.00 | 5 | Tl68 38%, Br32 14%, Br26 11% |
| down | 442 | 0.05 | 1.00 | 33.2 | Br19 8%, Br38 8%, Tl69 6% |
| down | 443 | 1.06 | 0.00 | 6.7 | Tl68 30%, Fe14 15%, Br32 11% |
| down | 444 | 1.46 | 0.00 | 1.8 | Fe14 75%, Fe12 9%, Br46 5% |
| down | 445 | 1.47 | 0.00 | 1.3 | Fe14 88%, Br46 3% |
| down | 446 | 1.48 | 0.00 | 1.5 | Fe14 81%, Fe12 7%, Br46 3% |

VASP's potentials at the atoms were these, in eV.

```
       1 -96.2851       2 -96.3442       3 -96.3765       4 -96.3059       5 -96.3284
       6 -96.3472       7 -96.3324       8 -96.3801       9 -53.9233      10 -53.9374
      11 -53.9206      12 -55.4226      13 -55.3885      14 -55.5771      15 -55.3718
      16 -42.1760      17 -67.7878      18 -67.8877      19 -67.2887      20 -67.8520
      21 -67.6383      22 -67.8933      23 -67.8292      24 -67.9085      25 -67.7223
      26 -68.5350      27 -68.0133      28 -67.8171      29 -67.8763      30 -67.8241
      31 -68.1526      32 -68.2219      33 -68.5809      34 -67.9307      35 -67.9013
      36 -68.0084      37 -67.3672      38 -67.3175      39 -67.4192      40 -68.1762
      41 -67.8267      42 -67.9062      43 -67.8004      44 -68.4699      45 -67.7524
      46 -68.1437      47 -67.7986      48 -67.8885      49 -67.8280      50 -68.1411
      51 -68.1653      52 -67.6997      53 -67.8663      54 -67.9775      55 -67.9465
      56 -67.9221      57 -68.0406      58 -67.8590      59 -67.8661      60 -67.9825
      61 -67.3926      62 -67.3565      63 -67.4241      64 -67.2919      65 -92.4849
      66 -92.3426      67 -92.4434      68 -93.9039      69 -92.1673      70 -92.5116
      71 -92.4027      72 -92.2755      73 -92.5997      74 -92.7135      75 -92.5235
      76 -92.5793      77 -92.6162      78 -92.5859      79 -92.5742      80 -92.3660
      81 -92.3186      82 -92.4616      83 -92.4680      84 -92.3278      85 -92.3680
      86 -92.4231      87 -92.4061      88 -92.2757      89 -92.4411      90 -92.5398
      91 -92.5597      92 -92.6334      93 -92.6201      94 -92.5414      95 -92.5582
      96 -92.5028
```

Tl68, 5.4 Å away, lies 1.6 V from the far atoms' median. So the alignment leaves out Br26 and Br31.

The point-charge model gives +0.090 eV for the images. Beyond 7.11 Å the 45 remaining far atoms' potentials differ from the model's by +0.041 V, with a scatter of 0.050 V. So E_corr = 0.090 − (+1)(0.041) = +0.049 eV.

E_defect − E_perfect = −2563.0189 − (−2569.5917) = 6.573 eV.

With the second sampling of k the same atoms gave this.

```
   1 F= -.25629569E+04 E0= -.25629569E+04  d E =-.515012E-13  mag=     0.0000
```

There the difference is −2562.9569 − (−2569.5137) = 6.557 eV. The error bar is √(0.016² + 0.050² + 0.002²), which is rounded to 0.05 eV.

Against the pure elements, with E_F = 0, E_f = 6.573 + (0.049) + (−11.085) − (−8.558) + (+1)(1.107) = 5.20 ± 0.05 eV. It becomes 5.20 + (−7.38) − (−2.57) = 0.39 eV when fixed by the rival phases.

##### Charge 0

VASP printed this energy after each step of the relaxation, in eV, and then these last iterations.

```
   1 F= -.25607193E+04 E0= -.25607141E+04  d E =-.103372E-01  mag=     0.9604
   1 F= -.25612279E+04 E0= -.25612230E+04  d E =-.256123E+04  mag=     0.9710
   2 F= -.25613179E+04 E0= -.25613146E+04  d E =-.256132E+04  mag=     0.9477
   3 F= -.25613325E+04 E0= -.25613302E+04  d E =-.256133E+04  mag=     0.9368
   4 F= -.25613372E+04 E0= -.25613358E+04  d E =-.256134E+04  mag=     0.9611
   5 F= -.25613350E+04 E0= -.25613346E+04  d E =-.256134E+04  mag=     0.9748
   6 F= -.25613472E+04 E0= -.25613469E+04  d E =-.256135E+04  mag=     0.9803
   7 F= -.25613416E+04 E0= -.25613409E+04  d E =-.256134E+04  mag=     0.9747
   8 F= -.25613530E+04 E0= -.25613525E+04  d E =-.256135E+04  mag=     0.9819
   9 F= -.25613542E+04 E0= -.25613539E+04  d E =-.256135E+04  mag=     0.9867
  10 F= -.25613569E+04 E0= -.25613566E+04  d E =-.256136E+04  mag=     0.9904
  11 F= -.25613571E+04 E0= -.25613568E+04  d E =-.256136E+04  mag=     0.9895
  12 F= -.25613573E+04 E0= -.25613571E+04  d E =-.256136E+04  mag=     0.9881
  13 F= -.25613588E+04 E0= -.25613587E+04  d E =-.256136E+04  mag=     0.9934
  14 F= -.25613613E+04 E0= -.25613613E+04  d E =-.256136E+04  mag=     0.9957
  15 F= -.25613614E+04 E0= -.25613614E+04  d E =-.256136E+04  mag=     0.9963
  16 F= -.25613642E+04 E0= -.25613642E+04  d E =-.256136E+04  mag=     0.9993
  17 F= -.25613586E+04 E0= -.25613586E+04  d E =-.256136E+04  mag=     0.9930
  18 F= -.25613654E+04 E0= -.25613654E+04  d E =-.256137E+04  mag=     0.9982
  19 F= -.25613653E+04 E0= -.25613653E+04  d E =-.256137E+04  mag=     1.0013
   1 F= -.25613665E+04 E0= -.25613665E+04  d E =-.982400E-05  mag=     0.9998
   1 F= -.25590482E+04 E0= -.25590482E+04  d E =-.139141E-05  mag=     4.9991
   1 F= -.25613779E+04 E0= -.25613779E+04  d E =-.924681E-05  mag=    -0.9976

       N       E                     dE             d eps       ncg     rms          rms(c)
...
DAV:  24    -0.256137432697E+04    0.96558E-03   -0.27045E-02  2200   0.358E-01    0.893E-01
DAV:  25    -0.256138210733E+04   -0.77804E-02   -0.10892E-02  2264   0.314E-01    0.848E-01
DAV:  26    -0.256137942638E+04    0.26809E-02   -0.85246E-03  2272   0.332E-01    0.593E-01
DAV:  27    -0.256137856990E+04    0.85648E-03   -0.12675E-02  2296   0.258E-01    0.426E-01
DAV:  28    -0.256137792826E+04    0.64163E-03   -0.43707E-03  2088   0.143E-01    0.305E-01
DAV:  29    -0.256137792712E+04    0.11488E-05   -0.77348E-04  1432   0.915E-02
   1 F= -.25613779E+04 E0= -.25613779E+04  d E =-.924681E-05  mag=    -0.9976

  free  energy   TOTEN  =     -2561.37792712 eV
  energy  without entropy=    -2561.37791787  energy(sigma->0) =    -2561.37792249
```

It has 1 hole more than the nominal charges would give. It started from PET-MAD's structure, with the bonds round one or two ions bent to hold the extra charge, slightly shaken. In 23 steps F fell by 0.66 eV, E0 ended at −2561.3779 eV, and the largest force ended at 0.042 eV/Å. The cell's moment is −1.00 μB, against 0.00 without the defect. The relaxation and the second sampling of k took 152 min of wall time on 16 CPU cores.

Its atoms are Cl 1 to 8, Sc 9 to 11, Fe 12 to 15, Zn 16, Br 17 to 64 and Tl 65 to 96. These are the relaxed atoms nearest to the defect, and any others that moved far, with the moments that VASP found in their spheres.

| Atom | From the defect (Å) | Offset x, y, z (Å) | Moved (Å) | Moment (μB) |
|---|---|---|---|---|
| Zn16 (the defect's) | 0.00 | 0.00 0.00 0.00 | 0.05 | 0.00 |
| Cl7 | 2.43 | −1.48 1.56 1.13 | 0.14 | 0.00 |
| Cl1 | 2.43 | 1.89 1.32 0.75 | 0.05 | −0.01 |
| Br49 | 2.66 | −2.14 −1.51 −0.44 | 0.09 | −0.01 |
| Br19 | 2.67 | 0.41 −1.57 2.12 | 0.04 | −0.01 |
| Br32 | 2.67 | 1.32 −1.65 −1.63 | 0.09 | −0.07 |
| Br21 | 2.75 | −0.21 1.55 −2.26 | 0.16 | −0.05 |
| Tl86 | 3.98 | 0.28 1.23 3.78 | 0.18 | −0.01 |
| Tl69 | 4.04 | 3.40 1.05 −1.91 | 0.08 | −0.02 |
| Tl85 | 4.06 | −3.45 1.01 −1.89 | 0.20 | −0.01 |
| Tl80 | 4.11 | 0.24 4.09 −0.21 | 0.17 | −0.01 |
| Tl83 | 4.20 | −3.21 −0.62 2.63 | 0.20 | 0.00 |
| Tl77 | 4.41 | 2.41 −3.64 0.63 | 0.13 | −0.02 |
| Tl67 | 4.63 | 3.70 −0.58 2.73 | 0.09 | 0.00 |

VASP's levels round the last filled one were these, in eV.

```
 spin component 1
 k-point     1 :       0.2300   -0.1050   -0.2500
  band No.  band energies     occupation
    437       0.9286      1.00000
    438       0.9358      1.00000
    439       0.9747      1.00000
    440       1.0041      1.00000
    441       1.0266      1.00000
    442       1.0675      1.00000
    443       1.1955      0.00008
    444       2.6427      0.00000
    445       2.6734      0.00000
    446       2.6892      0.00000
    447       2.7047      0.00000
    448       2.7114      0.00000
 spin component 2
 k-point     1 :       0.2300   -0.1050   -0.2500
  band No.  band energies     occupation
    438       0.9181      1.00000
    439       0.9732      1.00000
    440       0.9829      1.00000
    441       1.0132      1.00000
    442       1.0481      1.00000
    443       1.0888      0.99992
    444       2.6434      0.00000
    445       2.6558      0.00000
    446       2.6759      0.00000
    447       2.7054      0.00000
    448       2.7127      0.00000
    449       2.7387      0.00000
```

The mean potential at the atoms differs from the perfect cell's so that +0.041 eV is added to each, and the perfect cell's highest filled level, 1.111 eV, is taken away. The shares are from VASP's projections on the atoms.

| Spin | Band | Level (eV) | Filling | Atoms spanned | Largest shares |
|---|---|---|---|---|---|
| up | 442 | 0.00 | 1.00 | 40.9 | Br62 8%, Tl88 5%, Tl85 5% |
| up | 443 | 0.13 | 0.00 | 16.9 | Tl68 17%, Br40 8%, Br32 8% |
| down | 443 | 0.02 | 1.00 | 40.3 | Tl68 6%, Tl69 5%, Br38 4% |
| down | 444 | 1.57 | 0.00 | 2 | Fe14 70%, Br46 7%, Fe15 7% |

E_defect − E_perfect = −2561.3779 − (−2569.5917) = 8.214 eV.

With the second sampling of k the same atoms gave this.

```
   1 F= -.25613082E+04 E0= -.25613082E+04  d E =-.623575E-05  mag=    -0.9999
```

There the difference is −2561.3082 − (−2569.5137) = 8.205 eV. The error bar is √(0.008² + 0.003²), which is rounded to 0.01 eV.

Against the pure elements, with E_F = 0, E_f = 8.214 + (−11.085) − (−8.558) = 5.69 ± 0.01 eV. It becomes 5.69 + (−7.38) − (−2.57) = 0.87 eV when fixed by the rival phases.

##### Charge −1

VASP printed this energy after each step of the relaxation, in eV, and then these last iterations.

```
   1 F= -.25599801E+04 E0= -.25599801E+04  d E =-.225483E-15  mag=     0.0000
   1 F= -.25601933E+04 E0= -.25601933E+04  d E =-.256019E+04  mag=    -0.0000
   2 F= -.25602120E+04 E0= -.25602120E+04  d E =-.256021E+04  mag=    -0.0000
   3 F= -.25602189E+04 E0= -.25602189E+04  d E =-.256022E+04  mag=    -0.0000
   4 F= -.25602209E+04 E0= -.25602209E+04  d E =-.256022E+04  mag=    -0.0000
   5 F= -.25602221E+04 E0= -.25602221E+04  d E =-.256022E+04  mag=    -0.0000
   6 F= -.25602173E+04 E0= -.25602173E+04  d E =-.256022E+04  mag=    -0.0000
   7 F= -.25602238E+04 E0= -.25602238E+04  d E =-.256022E+04  mag=    -0.0000
   8 F= -.25602233E+04 E0= -.25602233E+04  d E =-.256022E+04  mag=    -0.0000
   9 F= -.25602235E+04 E0= -.25602235E+04  d E =-.256022E+04  mag=    -0.0000
  10 F= -.25602209E+04 E0= -.25602209E+04  d E =-.256022E+04  mag=    -0.0000
  11 F= -.25602248E+04 E0= -.25602248E+04  d E =-.256022E+04  mag=    -0.0000
  12 F= -.25602254E+04 E0= -.25602254E+04  d E =-.256023E+04  mag=    -0.0000
   1 F= -.25602255E+04 E0= -.25602255E+04  d E =-.121915E-43  mag=    -0.0000

       N       E                     dE             d eps       ncg     rms          rms(c)
...
DAV:   5    -0.256023135199E+04   -0.81491E-02   -0.11990E-01  2608   0.556E-01    0.670E-01
DAV:   6    -0.256023039969E+04    0.95230E-03   -0.63452E-03  2176   0.167E-01    0.466E-01
DAV:   7    -0.256022644660E+04    0.39531E-02   -0.68893E-03  1920   0.193E-01    0.254E-01
DAV:   8    -0.256022563519E+04    0.81140E-03   -0.66134E-03  2032   0.174E-01    0.114E-01
DAV:   9    -0.256022562456E+04    0.10639E-04   -0.22657E-03  1768   0.776E-02    0.100E-01
DAV:  10    -0.256022551116E+04    0.11340E-03   -0.17705E-04   960   0.406E-02
   1 F= -.25602255E+04 E0= -.25602255E+04  d E =-.121915E-43  mag=    -0.0000

  free  energy   TOTEN  =     -2560.22551116 eV
  energy  without entropy=    -2560.22551116  energy(sigma->0) =    -2560.22551116
```

At this charge every ion could keep its nominal one. It started from the perfect crystal's positions, slightly shaken. In 14 steps F fell by 0.25 eV, E0 ended at −2560.2255 eV, and the largest force ended at 0.032 eV/Å. The cell's moment is 0.00 μB, against 0.00 without the defect. The relaxation and the second sampling of k took 80 min of wall time on 16 CPU cores.

Its atoms are Cl 1 to 8, Sc 9 to 11, Fe 12 to 15, Zn 16, Br 17 to 64 and Tl 65 to 96. These are the relaxed atoms nearest to the defect, and any others that moved far, with the moments that VASP found in their spheres.

| Atom | From the defect (Å) | Offset x, y, z (Å) | Moved (Å) | Moment (μB) |
|---|---|---|---|---|
| Zn16 (the defect's) | 0.00 | 0.00 0.00 0.00 | 0.03 | 0.00 |
| Cl7 | 2.42 | −1.45 1.55 1.17 | 0.07 | 0.00 |
| Cl1 | 2.47 | 1.92 1.34 0.79 | 0.06 | 0.00 |
| Br32 | 2.60 | 1.31 −1.65 −1.52 | 0.10 | 0.00 |
| Br49 | 2.68 | −2.15 −1.54 −0.41 | 0.04 | 0.00 |
| Br19 | 2.70 | 0.45 −1.60 2.13 | 0.02 | 0.00 |
| Br21 | 2.71 | −0.23 1.56 −2.20 | 0.06 | 0.00 |
| Tl86 | 3.97 | 0.35 1.22 3.77 | 0.16 | 0.00 |
| Tl69 | 4.01 | 3.38 1.01 −1.91 | 0.15 | 0.00 |
| Tl85 | 4.07 | −3.45 0.98 −1.92 | 0.17 | 0.00 |
| Tl80 | 4.09 | 0.29 4.08 −0.21 | 0.17 | 0.00 |
| Tl83 | 4.19 | −3.18 −0.64 2.66 | 0.16 | 0.00 |
| Tl77 | 4.47 | 2.46 −3.68 0.63 | 0.11 | −0.01 |
| Tl74 | 4.59 | −1.05 −3.59 −2.66 | 0.11 | 0.00 |

VASP's levels round the last filled one were these, in eV.

```
 spin component 1
 k-point     1 :       0.2300   -0.1050   -0.2500
  band No.  band energies     occupation
    438       0.9396      1.00000
    439       0.9749      1.00000
    440       1.0109      1.00000
    441       1.0334      1.00000
    442       1.0657      1.00000
    443       1.1134      1.00000
    444       2.6470      0.00000
    445       2.6542      0.00000
    446       2.6618      0.00000
    447       2.6755      0.00000
    448       2.6793      0.00000
    449       2.6963      0.00000
 spin component 2
 k-point     1 :       0.2300   -0.1050   -0.2500
  band No.  band energies     occupation
    438       0.9352      1.00000
    439       0.9661      1.00000
    440       0.9965      1.00000
    441       1.0479      1.00000
    442       1.0712      1.00000
    443       1.1174      1.00000
    444       2.6734      0.00000
    445       2.6865      0.00000
    446       2.6937      0.00000
    447       2.7056      0.00000
    448       2.7113      0.00000
    449       2.7282      0.00000
```

The mean potential at the atoms differs from the perfect cell's so that +0.026 eV is added to each, and the perfect cell's highest filled level, 1.111 eV, is taken away. The shares are from VASP's projections on the atoms.

| Spin | Band | Level (eV) | Filling | Atoms spanned | Largest shares |
|---|---|---|---|---|---|
| up | 443 | 0.03 | 1.00 | 33.6 | Tl68 8%, Br21 5%, Br32 5% |
| up | 444 | 1.56 | 0.00 | 2.8 | Fe15 50%, Fe13 33%, Br42 3% |
| down | 443 | 0.03 | 1.00 | 33.9 | Tl68 8%, Br21 5%, Br32 5% |
| down | 444 | 1.59 | 0.00 | 3 | Fe14 48%, Fe12 31%, Br46 4% |

VASP's potentials at the atoms were these, in eV.

```
       1 -96.0862       2 -96.4123       3 -96.3773       4 -96.4028       5 -96.3684
       6 -96.4063       7 -96.1473       8 -96.4159       9 -53.9881      10 -53.9492
      11 -53.9800      12 -55.3981      13 -55.4258      14 -55.4074      15 -55.4395
      16 -42.1406      17 -67.8622      18 -67.9065      19 -67.5391      20 -67.8705
      21 -67.5404      22 -67.8923      23 -67.8843      24 -67.9067      25 -67.7754
      26 -67.8890      27 -68.0184      28 -67.7960      29 -67.9388      30 -67.9386
      31 -67.8932      32 -67.6922      33 -67.9158      34 -67.9463      35 -67.9487
      36 -68.0259      37 -67.4333      38 -67.3889      39 -67.4204      40 -67.3344
      41 -67.8549      42 -67.9082      43 -67.8329      44 -67.8911      45 -67.7773
      46 -67.8874      47 -67.8594      48 -67.9210      49 -67.5187      50 -67.9257
      51 -68.0135      52 -67.8251      53 -67.9215      54 -67.9366      55 -67.8991
      56 -67.9283      57 -67.9109      58 -67.9625      59 -67.9130      60 -68.0446
      61 -67.4198      62 -67.3699      63 -67.4086      64 -67.3648      65 -92.4193
      66 -92.5471      67 -92.4251      68 -92.2921      69 -92.2963      70 -92.4987
      71 -92.5305      72 -92.3894      73 -92.6637      74 -92.6016      75 -92.6697
      76 -92.6829      77 -92.4967      78 -92.5438      79 -92.5982      80 -92.4742
      81 -92.4445      82 -92.5602      83 -92.4259      84 -92.3426      85 -92.2813
      86 -92.4076      87 -92.5063      88 -92.3888      89 -92.6282      90 -92.6889
      91 -92.6396      92 -92.6594      93 -92.5737      94 -92.5514      95 -92.5741
      96 -92.5510
```

The point-charge model gives +0.090 eV for the images. Beyond 7.11 Å the 52 far atoms' potentials differ from the model's by +0.025 V, with a scatter of 0.018 V. So E_corr = 0.090 − (−1)(0.025) = +0.115 eV.

E_defect − E_perfect = −2560.2255 − (−2569.5917) = 9.366 eV.

With the second sampling of k the same atoms gave this.

```
   1 F= -.25601452E+04 E0= -.25601452E+04  d E =-.661609E-12  mag=    -0.0000
```

There the difference is −2560.1452 − (−2569.5137) = 9.368 eV. The error bar is √(0.002² + 0.018² + 0.003²), which is rounded to 0.02 eV.

Against the pure elements, with E_F = 0, E_f = 9.366 + (0.115) + (−11.085) − (−8.558) + (−1)(1.107) = 5.85 ± 0.02 eV. It becomes 5.85 + (−7.38) − (−2.57) = 1.03 eV when fixed by the rival phases.

##### Its transition levels

Its lowest states cross where E_F = (5.85 − (5.20))/2 = 0.32 eV, from +1 to −1.

#### The Se-on-Br substitute, on site Br7

##### Charge +1, started with one Tl oxidised by two

VASP printed this energy after each step of the relaxation, in eV, and then these last iterations.

```
   1 F= -.25694173E+04 E0= -.25694173E+04  d E =-.445254E-13  mag=     0.0000
   1 F= -.25699706E+04 E0= -.25699684E+04  d E =-.256997E+04  mag=     2.7265
   2 F= -.25699843E+04 E0= -.25699843E+04  d E =-.256998E+04  mag=    -0.3190
   3 F= -.25702430E+04 E0= -.25702430E+04  d E =-.257024E+04  mag=     0.0107
   4 F= -.25704039E+04 E0= -.25704039E+04  d E =-.257040E+04  mag=     0.0054
   5 F= -.25704990E+04 E0= -.25704990E+04  d E =-.257050E+04  mag=    -0.0041
   6 F= -.25705401E+04 E0= -.25705401E+04  d E =-.257054E+04  mag=     0.0061
   7 F= -.25705594E+04 E0= -.25705594E+04  d E =-.257056E+04  mag=    -0.0012
   8 F= -.25705763E+04 E0= -.25705763E+04  d E =-.257058E+04  mag=     0.0039
   9 F= -.25705929E+04 E0= -.25705929E+04  d E =-.257059E+04  mag=     0.0006
  10 F= -.25705991E+04 E0= -.25705991E+04  d E =-.257060E+04  mag=    -0.0024
  11 F= -.25706165E+04 E0= -.25706165E+04  d E =-.257062E+04  mag=     0.0012
  12 F= -.25706238E+04 E0= -.25706238E+04  d E =-.257062E+04  mag=    -0.0024
  13 F= -.25705961E+04 E0= -.25705961E+04  d E =-.257060E+04  mag=    -0.0020
  14 F= -.25706284E+04 E0= -.25706284E+04  d E =-.257063E+04  mag=     0.0012
  15 F= -.25706301E+04 E0= -.25706301E+04  d E =-.257063E+04  mag=    -0.0016
  16 F= -.25706286E+04 E0= -.25706286E+04  d E =-.257063E+04  mag=    -0.0025
  17 F= -.25706316E+04 E0= -.25706316E+04  d E =-.257063E+04  mag=    -0.0002
  18 F= -.25706321E+04 E0= -.25706321E+04  d E =-.257063E+04  mag=     0.0016
  19 F= -.25706298E+04 E0= -.25706298E+04  d E =-.257063E+04  mag=     0.0020
  20 F= -.25706326E+04 E0= -.25706326E+04  d E =-.257063E+04  mag=    -0.0009
  21 F= -.25706327E+04 E0= -.25706327E+04  d E =-.257063E+04  mag=     0.0002
   1 F= -.25706336E+04 E0= -.25706336E+04  d E =-.825394E-44  mag=    -0.0000

       N       E                     dE             d eps       ncg     rms          rms(c)
...
DAV:   4    -0.257062955397E+04    0.47858E-01   -0.25998E-01  1920   0.880E-01    0.679E-01
DAV:   5    -0.257063659732E+04   -0.70434E-02   -0.94423E-02  2672   0.469E-01    0.662E-01
DAV:   6    -0.257063597179E+04    0.62553E-03   -0.43491E-03  2160   0.142E-01    0.424E-01
DAV:   7    -0.257063368002E+04    0.22918E-02   -0.55556E-03  1872   0.177E-01    0.153E-01
DAV:   8    -0.257063368262E+04   -0.25953E-05   -0.37162E-03  1976   0.109E-01    0.125E-01
DAV:   9    -0.257063360447E+04    0.78145E-04   -0.36959E-04  1056   0.480E-02
   1 F= -.25706336E+04 E0= -.25706336E+04  d E =-.825394E-44  mag=    -0.0000

  free  energy   TOTEN  =     -2570.63360447 eV
  energy  without entropy=    -2570.63360447  energy(sigma->0) =    -2570.63360447
```

It has 2 holes more than the nominal charges would give. It started from the atoms of charge 0, with that cation's neighbours drawn in. In 23 steps F fell by 1.22 eV, E0 ended at −2570.6336 eV, and the largest force ended at 0.032 eV/Å. The cell's moment is 0.00 μB, against 0.00 without the defect. The relaxation and the second sampling of k took 85 min of wall time on 16 CPU cores.

Its atoms are Cl 1 to 8, Sc 9 to 12, Fe 13 to 16, Se 17, Br 18 to 64 and Tl 65 to 96. These are the relaxed atoms nearest to the defect, and any others that moved far, with the moments that VASP found in their spheres.

| Atom | From the defect (Å) | Offset x, y, z (Å) | Moved (Å) | Moment (μB) |
|---|---|---|---|---|
| Se17 (the defect's) | 0.00 | 0.00 0.00 0.00 | 0.37 | 0.13 |
| Fe13 | 2.55 | 1.40 −1.66 −1.34 | 0.20 | 4.02 |
| Tl79 | 2.57 | −0.36 1.71 −1.88 | 0.90 | 0.00 |
| Tl76 | 3.32 | 2.37 1.81 1.44 | 0.10 | 0.00 |
| Br21 | 3.45 | 1.48 −3.01 0.81 | 0.31 | 0.11 |
| Tl69 | 3.61 | 0.34 −1.16 3.40 | 0.19 | 0.00 |
| Tl68 | 3.62 | −2.18 −2.82 0.64 | 0.16 | 0.00 |
| Br57 | 3.63 | 3.51 −0.29 −0.87 | 0.20 | 0.10 |
| Br23 | 3.72 | 1.14 −0.23 −3.53 | 0.32 | 0.07 |
| Br33 | 3.78 | −3.69 −0.35 −0.77 | 0.08 | 0.11 |
| Br27 | 3.80 | −0.59 −3.06 −2.17 | 0.19 | 0.09 |
| Br35 | 3.86 | −0.18 3.85 0.24 | 0.14 | 0.00 |
| Br38 | 4.62 | 0.55 1.89 4.18 | 0.07 | 0.00 |
| Br22 | 4.64 | −3.27 −0.79 3.20 | 0.10 | 0.00 |
| Br61 | 4.77 | −2.25 1.92 −3.74 | 1.19 | 0.00 |

VASP's levels round the last filled one were these, in eV.

```
 spin component 1
 k-point     1 :       0.2300   -0.1050   -0.2500
  band No.  band energies     occupation
    436       0.9893      1.00000
    437       1.0238      1.00000
    438       1.0466      1.00000
    439       1.0728      1.00000
    440       1.0970      1.00000
    441       1.1493      1.00000
    442       2.5205      0.00000
    443       2.7187      0.00000
    444       2.7311      0.00000
    445       2.7443      0.00000
    446       2.7534      0.00000
    447       2.7620      0.00000
 spin component 2
 k-point     1 :       0.2300   -0.1050   -0.2500
  band No.  band energies     occupation
    436       0.9596      1.00000
    437       1.0007      1.00000
    438       1.0533      1.00000
    439       1.0727      1.00000
    440       1.0862      1.00000
    441       1.1437      1.00000
    442       2.3793      0.00000
    443       2.7807      0.00000
    444       2.7929      0.00000
    445       2.8141      0.00000
    446       2.8244      0.00000
    447       2.8404      0.00000
```

The mean potential at the atoms differs from the perfect cell's so that +0.014 eV is added to each, and the perfect cell's highest filled level, 1.111 eV, is taken away. The shares are from VASP's projections on the atoms.

| Spin | Band | Level (eV) | Filling | Atoms spanned | Largest shares |
|---|---|---|---|---|---|
| up | 441 | 0.05 | 1.00 | 31.2 | Se17 10%, Br40 7%, Tl68 6% |
| up | 442 | 1.42 | 0.00 | 5.2 | Tl79 32%, Se17 25%, Br61 13% |
| down | 441 | 0.05 | 1.00 | 39.4 | Br40 7%, Tl68 6%, Se17 5% |
| down | 442 | 1.28 | 0.00 | 5.4 | Fe13 28%, Tl79 24%, Se17 16% |

VASP's potentials at the atoms were these, in eV.

```
       1 -96.3544       2 -96.3208       3 -96.3018       4 -96.4031       5 -96.3158
       6 -96.4357       7 -96.3241       8 -96.2711       9 -53.9065      10 -54.0033
      11 -53.9350      12 -53.8391      13 -55.1867      14 -55.3624      15 -55.2976
      16 -55.3702      17 -60.2902      18 -67.9257      19 -67.8305      20 -67.7747
      21 -68.0291      22 -67.7513      23 -68.1682      24 -68.4358      25 -67.8076
      26 -67.7563      27 -67.8421      28 -67.6065      29 -67.8571      30 -67.8849
      31 -67.8376      32 -67.8191      33 -67.7800      34 -67.8774      35 -68.1324
      36 -67.9550      37 -67.3535      38 -67.3570      39 -67.3780      40 -67.2683
      41 -67.7362      42 -67.8401      43 -67.7928      44 -67.7790      45 -67.8045
      46 -67.7847      47 -67.7670      48 -67.8376      49 -67.7395      50 -67.8298
      51 -67.9463      52 -67.7704      53 -67.8627      54 -67.8322      55 -67.8073
      56 -67.8629      57 -67.8506      58 -67.8693      59 -67.7962      60 -67.9728
      61 -68.2891      62 -67.3585      63 -67.3261      64 -67.3008      65 -92.3110
      66 -92.4019      67 -92.4202      68 -92.2469      69 -92.4166      70 -92.3572
      71 -92.3626      72 -92.2980      73 -92.5299      74 -92.5293      75 -92.5729
      76 -92.5716      77 -92.4909      78 -92.5025      79 -93.8160      80 -92.4971
      81 -92.3184      82 -92.4836      83 -92.4251      84 -92.2870      85 -92.2734
      86 -92.3715      87 -92.4119      88 -92.2178      89 -92.5537      90 -92.6640
      91 -92.7325      92 -92.5128      93 -92.5231      94 -92.4280      95 -92.4519
      96 -92.6267
```

The point-charge model gives +0.090 eV for the images. Beyond 7.11 Å the 50 far atoms' potentials differ from the model's by +0.009 V, with a scatter of 0.042 V. So E_corr = 0.090 − (+1)(0.009) = +0.081 eV.

E_defect − E_perfect = −2570.6336 − (−2569.5917) = −1.042 eV.

With the second sampling of k the same atoms gave this.

```
   1 F= -.25705654E+04 E0= -.25705654E+04  d E =-.122782E-13  mag=    -0.0000
```

There the difference is −2570.5654 − (−2569.5137) = −1.052 eV. The error bar is √(0.010² + 0.042² + 0.004²), which is rounded to 0.05 eV.

Against the pure elements, with E_F = 0, E_f = −1.042 + (0.081) + (−13.062) − (−14.157) + (+1)(1.107) = 1.24 ± 0.05 eV. It becomes 1.24 + (−0.23) − (0.00) = 1.02 eV when fixed by the rival phases.

##### Charge 0

VASP printed this energy after each step of the relaxation, in eV, and then these last iterations.

```
   1 F= -.25686891E+04 E0= -.25686891E+04  d E =-.579753E-14  mag=     1.0007
   1 F= -.25687758E+04 E0= -.25687758E+04  d E =-.256878E+04  mag=     1.0000
   2 F= -.25687934E+04 E0= -.25687934E+04  d E =-.256879E+04  mag=     1.0000
   3 F= -.25688013E+04 E0= -.25688013E+04  d E =-.256880E+04  mag=     1.0000
   4 F= -.25687704E+04 E0= -.25687704E+04  d E =-.256877E+04  mag=     1.0000
   5 F= -.25688059E+04 E0= -.25688059E+04  d E =-.256881E+04  mag=     1.0000
   6 F= -.25688081E+04 E0= -.25688081E+04  d E =-.256881E+04  mag=     1.0000
   7 F= -.25688065E+04 E0= -.25688065E+04  d E =-.256881E+04  mag=     1.0000
   8 F= -.25688105E+04 E0= -.25688105E+04  d E =-.256881E+04  mag=     1.0000
   9 F= -.25688107E+04 E0= -.25688107E+04  d E =-.256881E+04  mag=     1.0000
  10 F= -.25688115E+04 E0= -.25688115E+04  d E =-.256881E+04  mag=     1.0000
  11 F= -.25688056E+04 E0= -.25688056E+04  d E =-.256881E+04  mag=     1.0000
  12 F= -.25688118E+04 E0= -.25688118E+04  d E =-.256881E+04  mag=     1.0000
   1 F= -.25688124E+04 E0= -.25688124E+04  d E =-.119873E-74  mag=     1.0000

       N       E                     dE             d eps       ncg     rms          rms(c)
...
DAV:   5    -0.256881841635E+04   -0.60766E-02   -0.15893E-01  2584   0.638E-01    0.674E-01
DAV:   6    -0.256881750903E+04    0.90732E-03   -0.10896E-02  2272   0.218E-01    0.519E-01
DAV:   7    -0.256881454961E+04    0.29594E-02   -0.29128E-03  1976   0.139E-01    0.335E-01
DAV:   8    -0.256881250748E+04    0.20421E-02   -0.93126E-03  1968   0.243E-01    0.155E-01
DAV:   9    -0.256881249144E+04    0.16045E-04   -0.32729E-03  2080   0.105E-01    0.161E-01
DAV:  10    -0.256881242446E+04    0.66979E-04   -0.30841E-04  1016   0.370E-02
   1 F= -.25688124E+04 E0= -.25688124E+04  d E =-.119873E-74  mag=     1.0000

  free  energy   TOTEN  =     -2568.81242446 eV
  energy  without entropy=    -2568.81242446  energy(sigma->0) =    -2568.81242446
```

It has 1 hole more than the nominal charges would give. It started from PET-MAD's structure, with the bonds round one or two ions bent to hold the extra charge, slightly shaken. In 14 steps F fell by 0.12 eV, E0 ended at −2568.8124 eV, and the largest force ended at 0.037 eV/Å. The cell's moment is 1.00 μB, against 0.00 without the defect. The relaxation and the second sampling of k took 109 min of wall time on 16 CPU cores.

Its atoms are Cl 1 to 8, Sc 9 to 12, Fe 13 to 16, Se 17, Br 18 to 64 and Tl 65 to 96. These are the relaxed atoms nearest to the defect, and any others that moved far, with the moments that VASP found in their spheres.

| Atom | From the defect (Å) | Offset x, y, z (Å) | Moved (Å) | Moment (μB) |
|---|---|---|---|---|
| Se17 (the defect's) | 0.00 | 0.00 0.00 0.00 | 0.07 | 0.54 |
| Fe13 | 2.52 | 1.37 −1.48 −1.50 | 0.07 | 4.00 |
| Tl79 | 3.03 | −1.12 1.94 −2.04 | 0.21 | 0.09 |
| Tl76 | 3.27 | 2.31 2.03 1.13 | 0.13 | 0.00 |
| Tl69 | 3.31 | 0.39 −0.97 3.14 | 0.14 | 0.03 |
| Br21 | 3.40 | 1.54 −2.97 0.61 | 0.10 | 0.13 |
| Tl68 | 3.40 | −2.15 −2.60 0.42 | 0.11 | 0.01 |
| Br57 | 3.67 | 3.51 −0.13 −1.06 | 0.10 | 0.09 |
| Br23 | 3.72 | 1.02 0.00 −3.58 | 0.05 | 0.10 |
| Br33 | 3.79 | −3.65 −0.12 −1.01 | 0.04 | 0.10 |
| Br27 | 3.79 | −0.61 −2.91 −2.36 | 0.11 | 0.09 |
| Br35 | 4.11 | −0.08 4.11 0.07 | 0.04 | 0.01 |
| Br38 | 4.45 | 0.51 2.10 3.89 | 0.04 | 0.00 |
| Br22 | 4.49 | −3.31 −0.58 2.98 | 0.03 | 0.00 |

VASP's levels round the last filled one were these, in eV.

```
 spin component 1
 k-point     1 :       0.2300   -0.1050   -0.2500
  band No.  band energies     occupation
    437       1.0138      1.00000
    438       1.0305      1.00000
    439       1.0763      1.00000
    440       1.0941      1.00000
    441       1.2078      1.00000
    442       1.2119      1.00000
    443       2.7147      0.00000
    444       2.7170      0.00000
    445       2.7321      0.00000
    446       2.7418      0.00000
    447       2.7473      0.00000
    448       2.7566      0.00000
 spin component 2
 k-point     1 :       0.2300   -0.1050   -0.2500
  band No.  band energies     occupation
    436       0.9524      1.00000
    437       0.9985      1.00000
    438       1.0297      1.00000
    439       1.0652      1.00000
    440       1.1023      1.00000
    441       1.2854      1.00000
    442       1.9108      0.00000
    443       2.7300      0.00000
    444       2.7467      0.00000
    445       2.7771      0.00000
    446       2.7982      0.00000
    447       2.8062      0.00000
```

The mean potential at the atoms differs from the perfect cell's so that 0.000 eV is added to each, and the perfect cell's highest filled level, 1.111 eV, is taken away. The shares are from VASP's projections on the atoms.

| Spin | Band | Level (eV) | Filling | Atoms spanned | Largest shares |
|---|---|---|---|---|---|
| up | 442 | 0.10 | 1.00 | 13.2 | Se17 22%, Tl68 11%, Br40 7% |
| up | 443 | 1.60 | 0.00 | 3.1 | Fe16 43%, Fe14 37%, Br30 3% |
| down | 441 | 0.17 | 1.00 | 6.2 | Se17 37%, Tl68 8%, Fe13 7% |
| down | 442 | 0.80 | 0.00 | 4.6 | Se17 42%, Tl79 13%, Fe13 11% |

E_defect − E_perfect = −2568.8124 − (−2569.5917) = 0.779 eV.

With the second sampling of k the same atoms gave this.

```
   1 F= -.25687321E+04 E0= -.25687321E+04  d E =-.839746E-20  mag=     1.0000
```

There the difference is −2568.7321 − (−2569.5137) = 0.782 eV. The error bar is √(0.002² + 0.002²), which is rounded to 0.01 eV.

Against the pure elements, with E_F = 0, E_f = 0.779 + (−13.062) − (−14.157) = 1.87 ± 0.01 eV. It becomes 1.87 + (−0.23) − (0.00) = 1.65 eV when fixed by the rival phases.

##### Charge −1

VASP printed this energy after each step of the relaxation, in eV, and then these last iterations.

```
   1 F= -.25666582E+04 E0= -.25666582E+04  d E =-.248151E-17  mag=    -0.0000
   1 F= -.25665556E+04 E0= -.25665556E+04  d E =-.256656E+04  mag=    -1.9948
   2 F= -.25665102E+04 E0= -.25665102E+04  d E =-.256651E+04  mag=    -2.0014
   3 F= -.25667059E+04 E0= -.25667059E+04  d E =-.256671E+04  mag=    -1.9990
   4 F= -.25667607E+04 E0= -.25667607E+04  d E =-.256676E+04  mag=    -1.9993
   5 F= -.25667795E+04 E0= -.25667795E+04  d E =-.256678E+04  mag=    -1.9998
   6 F= -.25667912E+04 E0= -.25667912E+04  d E =-.256679E+04  mag=    -1.9999
   7 F= -.25667968E+04 E0= -.25667968E+04  d E =-.256680E+04  mag=    -2.0006
   8 F= -.25667984E+04 E0= -.25667984E+04  d E =-.256680E+04  mag=    -1.9995
   9 F= -.25668009E+04 E0= -.25668009E+04  d E =-.256680E+04  mag=    -2.0005
  10 F= -.25667983E+04 E0= -.25667983E+04  d E =-.256680E+04  mag=    -2.0003
  11 F= -.25668034E+04 E0= -.25668034E+04  d E =-.256680E+04  mag=    -2.0000
  12 F= -.25668024E+04 E0= -.25668024E+04  d E =-.256680E+04  mag=    -2.0006
  13 F= -.25667991E+04 E0= -.25667991E+04  d E =-.256680E+04  mag=    -2.0000
  14 F= -.25668022E+04 E0= -.25668022E+04  d E =-.256680E+04  mag=    -1.9999
  15 F= -.25667995E+04 E0= -.25667995E+04  d E =-.256680E+04  mag=    -2.0002
   1 F= -.25667995E+04 E0= -.25667995E+04  d E =-.405197E-52  mag=    -2.0000

       N       E                     dE             d eps       ncg     rms          rms(c)
DAV:   1    -0.256679953597E+04   -0.25668E+04   -0.83115E-04  1448   0.988E-02    0.372E-02
DAV:   2    -0.256679954541E+04   -0.94425E-05   -0.34325E-04   960   0.439E-02    0.387E-02
DAV:   3    -0.256679954606E+04   -0.64727E-06   -0.10105E-04   960   0.328E-02    0.235E-02
DAV:   4    -0.256679953269E+04    0.13369E-04   -0.39158E-05   952   0.200E-02
   1 F= -.25667995E+04 E0= -.25667995E+04  d E =-.405197E-52  mag=    -2.0000

  free  energy   TOTEN  =     -2566.79953269 eV
  energy  without entropy=    -2566.79953269  energy(sigma->0) =    -2566.79953269
```

At this charge every ion could keep its nominal one. It started from the perfect crystal's positions, slightly shaken. In 17 steps F fell by 0.14 eV, E0 ended at −2566.7995 eV, and the largest force ended at 0.084 eV/Å. The cell's moment is −2.00 μB, against 0.00 without the defect. The relaxation and the second sampling of k took 82 min of wall time on 16 CPU cores.

Its atoms are Cl 1 to 8, Sc 9 to 12, Fe 13 to 16, Se 17, Br 18 to 64 and Tl 65 to 96. These are the relaxed atoms nearest to the defect, and any others that moved far, with the moments that VASP found in their spheres.

| Atom | From the defect (Å) | Offset x, y, z (Å) | Moved (Å) | Moment (μB) |
|---|---|---|---|---|
| Se17 (the defect's) | 0.00 | 0.00 0.00 0.00 | 0.05 | −0.32 |
| Fe13 | 2.52 | 1.34 −1.49 −1.52 | 0.08 | 3.65 |
| Tl79 | 2.92 | −0.92 1.79 −2.12 | 0.39 | −0.11 |
| Tl76 | 3.20 | 2.29 1.96 1.06 | 0.20 | 0.00 |
| Tl69 | 3.24 | 0.41 −1.03 3.05 | 0.15 | −0.03 |
| Tl68 | 3.33 | −2.03 −2.62 0.35 | 0.19 | 0.00 |
| Br21 | 3.53 | 1.51 −3.12 0.70 | 0.15 | −0.01 |
| Br57 | 3.74 | 3.57 −0.02 −1.11 | 0.18 | 0.02 |
| Br33 | 3.76 | −3.60 −0.17 −1.07 | 0.05 | 0.09 |
| Br23 | 3.91 | 1.04 −0.02 −3.77 | 0.20 | 0.02 |
| Br27 | 3.97 | −0.65 −3.04 −2.47 | 0.24 | 0.02 |
| Br35 | 4.08 | −0.07 4.08 0.00 | 0.04 | −0.01 |
| Br22 | 4.43 | −3.27 −0.62 2.92 | 0.05 | 0.00 |
| Br38 | 4.43 | 0.53 2.06 3.89 | 0.07 | 0.00 |

VASP's levels round the last filled one were these, in eV.

```
 spin component 1
 k-point     1 :       0.2300   -0.1050   -0.2500
  band No.  band energies     occupation
    436       1.0045      1.00000
    437       1.0380      1.00000
    438       1.0684      1.00000
    439       1.1079      1.00000
    440       1.3784      1.00000
    441       1.5159      1.00000
    442       2.1138      0.00000
    443       2.6795      0.00000
    444       2.6860      0.00000
    445       2.6990      0.00000
    446       2.7095      0.00000
    447       2.7210      0.00000
 spin component 2
 k-point     1 :       0.2300   -0.1050   -0.2500
  band No.  band energies     occupation
    438       1.0242      1.00000
    439       1.0622      1.00000
    440       1.1010      1.00000
    441       1.2646      1.00000
    442       1.3112      1.00000
    443       1.5636      1.00000
    444       2.7655      0.00000
    445       2.7704      0.00000
    446       2.8080      0.00000
    447       2.8254      0.00000
    448       2.8661      0.00000
    449       4.3080      0.00000
```

The mean potential at the atoms differs from the perfect cell's so that −0.028 eV is added to each, and the perfect cell's highest filled level, 1.111 eV, is taken away. The shares are from VASP's projections on the atoms.

| Spin | Band | Level (eV) | Filling | Atoms spanned | Largest shares |
|---|---|---|---|---|---|
| up | 440 | 0.24 | 1.00 | 5.9 | Se17 38%, Fe13 11%, Tl76 8% |
| up | 441 | 0.38 | 1.00 | 5.1 | Se17 41%, Br57 11%, Fe13 8% |
| up | 442 | 0.98 | 0.00 | 3.8 | Se17 46%, Tl79 19%, Br61 8% |
| down | 441 | 0.13 | 1.00 | 8.5 | Se17 31%, Tl76 8%, Tl79 6% |
| down | 442 | 0.17 | 1.00 | 10.9 | Se17 24%, Tl79 10%, Fe13 9% |
| down | 443 | 0.43 | 1.00 | 1.6 | Fe13 79%, Br57 4%, Br27 3% |
| down | 444 | 1.63 | 0.00 | 1.5 | Fe15 81%, Br44 5%, Br46 5% |

But the nominal charges don't describe this state. The highest filled orbital is led by Fe13, where an electron's potential energy has changed by +2.9 eV, so that ion has been reduced.

VASP's potentials at the atoms were these, in eV.

```
       1 -96.3796       2 -96.3381       3 -96.3555       4 -96.3915       5 -96.3789
       6 -96.3787       7 -96.3639       8 -96.3479       9 -53.9401      10 -53.9454
      11 -53.9502      12 -53.9248      13 -52.4245      14 -55.4060      15 -55.3279
      16 -55.3942      17 -59.6999      18 -67.8204      19 -67.8690      20 -67.8614
      21 -67.5930      22 -67.8091      23 -67.6625      24 -67.8961      25 -67.8937
      26 -67.7663      27 -67.5547      28 -67.7281      29 -67.8994      30 -67.9085
      31 -67.8529      32 -67.8998      33 -67.9017      34 -67.9237      35 -67.9422
      36 -68.0176      37 -67.4118      38 -67.3575      39 -67.4080      40 -67.3245
      41 -67.7964      42 -67.8757      43 -67.8549      44 -67.7931      45 -67.8241
      46 -67.8127      47 -67.8287      48 -67.8469      49 -67.7740      50 -67.8661
      51 -67.9810      52 -67.7537      53 -67.9206      54 -67.8994      55 -67.6466
      56 -67.9071      57 -67.4788      58 -67.9436      59 -67.8848      60 -68.0071
      61 -67.5160      62 -67.3180      63 -67.3699      64 -67.3237      65 -92.3702
      66 -92.5000      67 -92.4542      68 -92.1967      69 -92.4241      70 -92.4126
      71 -92.4211      72 -92.3565      73 -92.5987      74 -92.6225      75 -92.6244
      76 -92.4218      77 -92.5846      78 -92.4691      79 -92.8055      80 -92.5384
      81 -92.3854      82 -92.5073      83 -92.4197      84 -92.2541      85 -92.3491
      86 -92.4350      87 -92.4943      88 -92.3368      89 -92.5925      90 -92.6545
      91 -92.6221      92 -92.6423      93 -92.5724      94 -92.5031      95 -92.4542
      96 -92.6172
```

The point-charge model gives +0.090 eV for the images. Beyond 7.11 Å the 49 far atoms' potentials differ from the model's by −0.010 V, with a scatter of 0.024 V. So E_corr = 0.090 − (−1)(−0.010) = +0.080 eV.

E_defect − E_perfect = −2566.7995 − (−2569.5917) = 2.792 eV.

With the second sampling of k the same atoms gave this.

```
   1 F= -.25668349E+04 E0= -.25668349E+04  d E =-.226476E-17  mag=    -0.0000
```

There the difference is −2566.8349 − (−2569.5137) = 2.679 eV. The error bar is √(0.113² + 0.024² + 0.010²), which is rounded to 0.12 eV.

Against the pure elements, with E_F = 0, E_f = 2.792 + (0.080) + (−13.062) − (−14.157) + (−1)(1.107) = 2.86 ± 0.12 eV. It becomes 2.86 + (−0.23) − (0.00) = 2.63 eV when fixed by the rival phases.

##### Its transition levels

Its lowest states cross where E_F = (1.87 − (1.24))/1 = 0.63 eV, from +1 to 0 and E_F = (2.86 − (1.87))/1 = 0.99 eV, from 0 to −1.

#### The Zr-on-Sc substitute, on site Sc1

##### Charge +1

VASP printed this energy after each step of the relaxation, in eV, and then these last iterations.

```
   1 F= -.25825544E+04 E0= -.25825544E+04  d E =-.104772E-57  mag=     0.0000
   1 F= -.25827518E+04 E0= -.25827518E+04  d E =-.258275E+04  mag=     0.0010
   2 F= -.25827687E+04 E0= -.25827687E+04  d E =-.258277E+04  mag=     0.0006
   3 F= -.25827760E+04 E0= -.25827760E+04  d E =-.258278E+04  mag=     0.0005
   4 F= -.25827774E+04 E0= -.25827774E+04  d E =-.258278E+04  mag=    -0.0002
   5 F= -.25827730E+04 E0= -.25827730E+04  d E =-.258277E+04  mag=    -0.0031
   6 F= -.25827790E+04 E0= -.25827790E+04  d E =-.258278E+04  mag=     0.0006
   7 F= -.25827721E+04 E0= -.25827721E+04  d E =-.258277E+04  mag=     0.0004
   8 F= -.25827802E+04 E0= -.25827802E+04  d E =-.258278E+04  mag=     0.0001
   9 F= -.25827792E+04 E0= -.25827792E+04  d E =-.258278E+04  mag=     0.0000
  10 F= -.25827818E+04 E0= -.25827818E+04  d E =-.258278E+04  mag=     0.0001
   1 F= -.25827818E+04 E0= -.25827818E+04  d E =-.202980E-62  mag=    -0.0000

       N       E                     dE             d eps       ncg     rms          rms(c)
...
DAV:   4    -0.258277913175E+04    0.23191E-01   -0.19469E-01  2160   0.791E-01    0.735E-01
DAV:   5    -0.258278481400E+04   -0.56823E-02   -0.65271E-02  2536   0.406E-01    0.571E-01
DAV:   6    -0.258278426652E+04    0.54749E-03   -0.48157E-03  2328   0.164E-01    0.363E-01
DAV:   7    -0.258278184778E+04    0.24187E-02   -0.66906E-03  2024   0.173E-01    0.148E-01
DAV:   8    -0.258278192341E+04   -0.75627E-04   -0.32465E-03  1840   0.102E-01    0.971E-02
DAV:   9    -0.258278184612E+04    0.77289E-04   -0.22455E-04   960   0.499E-02
   1 F= -.25827818E+04 E0= -.25827818E+04  d E =-.202980E-62  mag=    -0.0000

  free  energy   TOTEN  =     -2582.78184612 eV
  energy  without entropy=    -2582.78184612  energy(sigma->0) =    -2582.78184612
```

At this charge every ion could keep its nominal one. It started from the perfect crystal's positions, slightly shaken. In 12 steps F fell by 0.23 eV, E0 ended at −2582.7818 eV, and the largest force ended at 0.028 eV/Å. The cell's moment is 0.00 μB, against 0.00 without the defect. The relaxation and the second sampling of k took 41 min of wall time on 16 CPU cores.

Its atoms are Cl 1 to 8, Sc 9 to 11, Fe 12 to 15, Br 16 to 63, Zr 64 and Tl 65 to 96. These are the relaxed atoms nearest to the defect, and any others that moved far, with the moments that VASP found in their spheres.

| Atom | From the defect (Å) | Offset x, y, z (Å) | Moved (Å) | Moment (μB) |
|---|---|---|---|---|
| Zr64 (the defect's) | 0.00 | 0.00 0.00 0.00 | 0.03 | 0.00 |
| Cl7 | 2.45 | −1.43 1.55 1.24 | 0.04 | 0.00 |
| Cl1 | 2.46 | 1.96 1.29 0.74 | 0.07 | 0.00 |
| Br48 | 2.64 | −2.16 −1.45 −0.46 | 0.04 | 0.00 |
| Br20 | 2.64 | −0.26 1.54 −2.13 | 0.04 | 0.00 |
| Br31 | 2.65 | 1.37 −1.65 −1.56 | 0.01 | 0.00 |
| Br18 | 2.65 | 0.46 −1.55 2.10 | 0.03 | 0.00 |
| Tl86 | 4.28 | 0.41 1.31 4.06 | 0.13 | 0.00 |
| Tl69 | 4.29 | 3.62 1.11 −2.03 | 0.13 | 0.00 |
| Tl85 | 4.38 | −3.71 1.14 −2.02 | 0.14 | 0.00 |
| Tl80 | 4.45 | 0.33 4.43 −0.23 | 0.14 | 0.00 |
| Tl83 | 4.46 | −3.38 −0.61 2.84 | 0.11 | 0.00 |
| Tl77 | 4.62 | 2.62 −3.75 0.65 | 0.10 | −0.01 |
| Tl74 | 4.77 | −1.10 −3.70 −2.79 | 0.12 | 0.00 |

VASP's levels round the last filled one were these, in eV.

```
 spin component 1
 k-point     1 :       0.2300   -0.1050   -0.2500
  band No.  band energies     occupation
    437       0.9982      1.00000
    438       1.0619      1.00000
    439       1.0743      1.00000
    440       1.0932      1.00000
    441       1.1170      1.00000
    442       1.1690      1.00000
    443       2.7783      0.00000
    444       2.7815      0.00000
    445       2.7963      0.00000
    446       2.8084      0.00000
    447       2.8104      0.00000
    448       2.8253      0.00000
 spin component 2
 k-point     1 :       0.2300   -0.1050   -0.2500
  band No.  band energies     occupation
    437       0.9973      1.00000
    438       1.0502      1.00000
    439       1.0612      1.00000
    440       1.0988      1.00000
    441       1.1241      1.00000
    442       1.1656      1.00000
    443       2.7661      0.00000
    444       2.7748      0.00000
    445       2.7855      0.00000
    446       2.7970      0.00000
    447       2.8037      0.00000
    448       2.8178      0.00000
```

The mean potential at the atoms differs from the perfect cell's so that −0.033 eV is added to each, and the perfect cell's highest filled level, 1.111 eV, is taken away. The shares are from VASP's projections on the atoms.

| Spin | Band | Level (eV) | Filling | Atoms spanned | Largest shares |
|---|---|---|---|---|---|
| up | 442 | 0.02 | 1.00 | 44.5 | Br63 5%, Tl88 5%, Tl72 4% |
| up | 443 | 1.63 | 0.00 | 2.9 | Fe15 44%, Fe13 38%, Br41 3% |
| down | 442 | 0.02 | 1.00 | 44.1 | Br63 5%, Tl72 4%, Tl88 4% |
| down | 443 | 1.62 | 0.00 | 2.7 | Fe12 55%, Fe14 26%, Br21 4% |

VASP's potentials at the atoms were these, in eV.

```
       1 -96.7994       2 -96.2764       3 -96.2870       4 -96.2617       5 -96.2826
       6 -96.2799       7 -96.8189       8 -96.2570       9 -53.8414      10 -53.8616
      11 -53.8551      12 -55.3264      13 -55.3114      14 -55.3126      15 -55.3044
      16 -67.7047      17 -67.7829      18 -68.1721      19 -67.7996      20 -68.1811
      21 -67.7852      22 -67.7437      23 -67.7855      24 -67.6754      25 -67.8729
      26 -67.9235      27 -67.6901      28 -67.8001      29 -67.8202      30 -67.8225
      31 -68.2416      32 -67.8246      33 -67.8347      34 -67.8026      35 -67.9199
      36 -67.3136      37 -67.2547      38 -67.3144      39 -67.3012      40 -67.7336
      41 -67.7922      42 -67.7684      43 -67.7746      44 -67.7708      45 -67.7861
      46 -67.7560      47 -67.7768      48 -68.1240      49 -67.8304      50 -67.9179
      51 -67.6737      52 -67.8134      53 -67.8158      54 -67.8178      55 -67.7995
      56 -67.8429      57 -67.8183      58 -67.8331      59 -67.9107      60 -67.3247
      61 -67.2644      62 -67.3372      63 -67.2766      64 -88.6423      65 -92.2380
      66 -92.3834      67 -92.3962      68 -92.2766      69 -92.3208      70 -92.3964
      71 -92.3350      72 -92.2028      73 -92.5050      74 -92.6154      75 -92.5114
      76 -92.5384      77 -92.5298      78 -92.3951      79 -92.4373      80 -92.4392
      81 -92.2261      82 -92.3708      83 -92.3991      84 -92.2122      85 -92.3316
      86 -92.4795      87 -92.3597      88 -92.2044      89 -92.5210      90 -92.5138
      91 -92.5435      92 -92.5471      93 -92.4554      94 -92.3952      95 -92.4626
      96 -92.3964
```

The point-charge model gives +0.090 eV for the images. Beyond 7.11 Å the 52 far atoms' potentials differ from the model's by −0.040 V, with a scatter of 0.017 V. So E_corr = 0.090 − (+1)(−0.040) = +0.130 eV.

E_defect − E_perfect = −2582.7818 − (−2569.5917) = −13.190 eV.

With the second sampling of k the same atoms gave this.

```
   1 F= -.25826994E+04 E0= -.25826994E+04  d E =-.226244E-19  mag=     0.0000
```

There the difference is −2582.6994 − (−2569.5137) = −13.186 eV. The error bar is √(0.004² + 0.017² + 0.001²), which is rounded to 0.02 eV.

Against the pure elements, with E_F = 0, E_f = −13.190 + (0.130) + (−11.085) − (−22.533) + (+1)(1.107) = −0.50 ± 0.02 eV. It becomes −0.50 + (−7.38) − (−7.28) = −0.60 eV when fixed by the rival phases.

##### Charge 0

VASP printed this energy after each step of the relaxation, in eV, and then these last iterations.

```
   1 F= -.25800334E+04 E0= -.25800334E+04  d E =-.263683E-14  mag=    -1.0003
   1 F= -.25805162E+04 E0= -.25805162E+04  d E =-.258052E+04  mag=    -1.0001
   2 F= -.25808191E+04 E0= -.25808191E+04  d E =-.258082E+04  mag=    -0.9998
   3 F= -.25808451E+04 E0= -.25808451E+04  d E =-.258085E+04  mag=    -1.0000
   4 F= -.25808516E+04 E0= -.25808516E+04  d E =-.258085E+04  mag=    -0.9996
   5 F= -.25808546E+04 E0= -.25808546E+04  d E =-.258085E+04  mag=    -0.9999
   6 F= -.25808301E+04 E0= -.25808301E+04  d E =-.258083E+04  mag=    -1.0010
   7 F= -.25808564E+04 E0= -.25808564E+04  d E =-.258086E+04  mag=    -1.0000
   8 F= -.25808578E+04 E0= -.25808578E+04  d E =-.258086E+04  mag=    -1.0001
   1 F= -.25808585E+04 E0= -.25808585E+04  d E =-.147346E-74  mag=    -1.0000
   1 F= -.25808425E+04 E0= -.25808425E+04  d E =-.628552E-22  mag=    -1.0000
   1 F= -.25808590E+04 E0= -.25808590E+04  d E =-.481867E-18  mag=    -1.0000

       N       E                     dE             d eps       ncg     rms          rms(c)
...
DAV:   9    -0.258086352407E+04    0.10321E-02   -0.20274E-02  2392   0.277E-01    0.318E-01
DAV:  10    -0.258086203182E+04    0.14923E-02   -0.36749E-03  2184   0.145E-01    0.226E-01
DAV:  11    -0.258085895929E+04    0.30725E-02   -0.84480E-03  2328   0.326E-01    0.153E-01
DAV:  12    -0.258085895567E+04    0.36251E-05   -0.85266E-03  2160   0.190E-01    0.124E-01
DAV:  13    -0.258085917328E+04   -0.21761E-03   -0.25796E-03  1656   0.850E-02    0.123E-01
DAV:  14    -0.258085904032E+04    0.13295E-03   -0.35542E-04  1032   0.642E-02
   1 F= -.25808590E+04 E0= -.25808590E+04  d E =-.481867E-18  mag=    -1.0000

  free  energy   TOTEN  =     -2580.85904032 eV
  energy  without entropy=    -2580.85904032  energy(sigma->0) =    -2580.85904032
```

It has 1 electron more than the nominal charges would give. It started from PET-MAD's structure, with the bonds round one or two ions bent to hold the extra charge, slightly shaken. In 12 steps F fell by 0.83 eV, E0 ended at −2580.8590 eV, and the largest force ended at 0.019 eV/Å. The cell's moment is −1.00 μB, against 0.00 without the defect. The relaxation and the second sampling of k took 86 min of wall time on 16 CPU cores.

Its atoms are Cl 1 to 8, Sc 9 to 11, Fe 12 to 15, Br 16 to 63, Zr 64 and Tl 65 to 96. These are the relaxed atoms nearest to the defect, and any others that moved far, with the moments that VASP found in their spheres.

| Atom | From the defect (Å) | Offset x, y, z (Å) | Moved (Å) | Moment (μB) |
|---|---|---|---|---|
| Zr64 (the defect's) | 0.00 | 0.00 0.00 0.00 | 0.03 | 0.00 |
| Cl7 | 2.45 | −1.43 1.56 1.22 | 0.04 | 0.00 |
| Cl1 | 2.45 | 1.96 1.28 0.73 | 0.08 | 0.00 |
| Br20 | 2.64 | −0.26 1.53 −2.14 | 0.05 | 0.00 |
| Br48 | 2.64 | −2.16 −1.45 −0.46 | 0.04 | 0.00 |
| Br18 | 2.65 | 0.44 −1.55 2.10 | 0.04 | 0.00 |
| Br31 | 2.65 | 1.36 −1.66 −1.56 | 0.01 | 0.00 |
| Tl69 | 4.30 | 3.63 1.07 −2.06 | 0.14 | 0.00 |
| Tl86 | 4.37 | 0.27 1.32 4.15 | 0.24 | 0.00 |
| Tl85 | 4.38 | −3.72 1.11 −2.03 | 0.15 | 0.00 |
| Tl80 | 4.43 | 0.38 4.41 −0.22 | 0.13 | 0.00 |
| Tl83 | 4.48 | −3.34 −0.62 2.92 | 0.16 | 0.00 |
| Tl77 | 4.62 | 2.62 −3.75 0.66 | 0.09 | −0.01 |
| Tl74 | 4.76 | −1.11 −3.69 −2.78 | 0.11 | 0.00 |
| Fe12 | 7.34 | −2.80 0.66 6.76 | 0.02 | 3.69 |

VASP's levels round the last filled one were these, in eV.

```
 spin component 1
 k-point     1 :       0.2300   -0.1050   -0.2500
  band No.  band energies     occupation
    437       1.0685      1.00000
    438       1.0807      1.00000
    439       1.0967      1.00000
    440       1.1209      1.00000
    441       1.1563      1.00000
    442       1.1891      1.00000
    443       2.7427      0.00000
    444       2.7477      0.00000
    445       2.7600      0.00000
    446       2.7726      0.00000
    447       2.7799      0.00000
    448       2.7979      0.00000
 spin component 2
 k-point     1 :       0.2300   -0.1050   -0.2500
  band No.  band energies     occupation
    438       1.0434      1.00000
    439       1.0655      1.00000
    440       1.1105      1.00000
    441       1.1395      1.00000
    442       1.1775      1.00000
    443       1.5627      1.00000
    444       2.8089      0.00000
    445       2.8124      0.00000
    446       2.8453      0.00000
    447       2.8631      0.00000
    448       2.9093      0.00000
    449       3.6921      0.00000
```

The mean potential at the atoms differs from the perfect cell's so that −0.068 eV is added to each, and the perfect cell's highest filled level, 1.111 eV, is taken away. The shares are from VASP's projections on the atoms.

| Spin | Band | Level (eV) | Filling | Atoms spanned | Largest shares |
|---|---|---|---|---|---|
| up | 442 | 0.01 | 1.00 | 39.1 | Tl84 7%, Br19 5%, Br63 5% |
| up | 443 | 1.56 | 0.00 | 2.6 | Fe13 57%, Fe15 23%, Br17 5% |
| down | 443 | 0.38 | 1.00 | 1.5 | Fe12 80%, Br56 5%, Br19 3% |
| down | 444 | 1.63 | 0.00 | 1.2 | Fe14 89% |

The extra carrier sits on Fe12, 7.3 Å away, so this state is a polaron at a distance from the defect, and a nearer ion might bind it more strongly.

E_defect − E_perfect = −2580.8590 − (−2569.5917) = −11.267 eV.

With the second sampling of k the same atoms gave this.

```
   1 F= -.25807757E+04 E0= -.25807757E+04  d E =-.155271E-40  mag=    -0.9938
```

There the difference is −2580.7757 − (−2569.5137) = −11.262 eV. The error bar is √(0.005² + 0.002²), which is rounded to 0.01 eV.

Against the pure elements, with E_F = 0, E_f = −11.267 + (−11.085) − (−22.533) = 0.18 ± 0.01 eV. It becomes 0.18 + (−7.38) − (−7.28) = 0.08 eV when fixed by the rival phases.

##### Charge −1

VASP printed this energy after each step of the relaxation, in eV, and then these last iterations.

```
   1 F= -.25785591E+04 E0= -.25785591E+04  d E =-.371637E-46  mag=    -0.0011
   1 F= -.25788791E+04 E0= -.25788791E+04  d E =-.257888E+04  mag=    -0.0078
   2 F= -.25788975E+04 E0= -.25788975E+04  d E =-.257890E+04  mag=    -0.0001
   3 F= -.25789059E+04 E0= -.25789059E+04  d E =-.257891E+04  mag=    -0.0011
   4 F= -.25789078E+04 E0= -.25789078E+04  d E =-.257891E+04  mag=    -0.0002
   5 F= -.25789098E+04 E0= -.25789098E+04  d E =-.257891E+04  mag=    -0.0031
   6 F= -.25789125E+04 E0= -.25789125E+04  d E =-.257891E+04  mag=    -0.0004
   1 F= -.25789150E+04 E0= -.25789150E+04  d E =-.436989E-58  mag=    -0.0000
   1 F= -.25788781E+04 E0= -.25788781E+04  d E =-.103522E-59  mag=    -0.0000
   1 F= -.25789192E+04 E0= -.25789192E+04  d E =-.307001E-76  mag=    -0.0000
   1 F= -.25789174E+04 E0= -.25789174E+04  d E =-.252413E-11  mag=    -0.0000
   1 F= -.25789234E+04 E0= -.25789234E+04  d E =-.313722E-11  mag=    -0.0000
   1 F= -.25771142E+04 E0= -.25771142E+04  d E =-.112454E-08  mag=     3.9988
   1 F= -.25789231E+04 E0= -.25789231E+04  d E =-.169649E-17  mag=    -0.0009
   1 F= -.25789306E+04 E0= -.25789306E+04  d E =-.478393E-15  mag=    -0.0000

       N       E                     dE             d eps       ncg     rms          rms(c)
...
DAV:   9    -0.257893147870E+04    0.77921E-03   -0.21428E-02  2696   0.283E-01    0.317E-01
DAV:  10    -0.257893106077E+04    0.41793E-03   -0.36438E-03  2104   0.118E-01    0.230E-01
DAV:  11    -0.257893072116E+04    0.33961E-03   -0.19690E-03  1776   0.939E-02    0.149E-01
DAV:  12    -0.257893032502E+04    0.39614E-03   -0.66865E-03  2064   0.193E-01    0.106E-01
DAV:  13    -0.257893067040E+04   -0.34538E-03   -0.33616E-03  1568   0.904E-02    0.115E-01
DAV:  14    -0.257893064714E+04    0.23261E-04   -0.19975E-04   992   0.469E-02
   1 F= -.25789306E+04 E0= -.25789306E+04  d E =-.478393E-15  mag=    -0.0000

  free  energy   TOTEN  =     -2578.93064714 eV
  energy  without entropy=    -2578.93064714  energy(sigma->0) =    -2578.93064714
```

It has 2 electrons more than the nominal charges would give. It started from the neutral state's atoms. In 15 steps F fell by 0.37 eV, E0 ended at −2578.9306 eV, and the largest force ended at 0.032 eV/Å. The cell's moment is 0.00 μB, against 0.00 without the defect. The relaxation and the second sampling of k took 124 min of wall time on 16 CPU cores.

Its atoms are Cl 1 to 8, Sc 9 to 11, Fe 12 to 15, Br 16 to 63, Zr 64 and Tl 65 to 96. These are the relaxed atoms nearest to the defect, and any others that moved far, with the moments that VASP found in their spheres.

| Atom | From the defect (Å) | Offset x, y, z (Å) | Moved (Å) | Moment (μB) |
|---|---|---|---|---|
| Zr64 (the defect's) | 0.00 | 0.00 0.00 0.00 | 0.04 | 0.00 |
| Cl7 | 2.45 | −1.43 1.57 1.21 | 0.05 | 0.00 |
| Cl1 | 2.45 | 1.97 1.27 0.73 | 0.08 | 0.00 |
| Br48 | 2.64 | −2.15 −1.46 −0.45 | 0.05 | 0.00 |
| Br20 | 2.64 | −0.25 1.53 −2.14 | 0.03 | 0.00 |
| Br18 | 2.65 | 0.44 −1.55 2.10 | 0.07 | 0.00 |
| Br31 | 2.65 | 1.36 −1.67 −1.55 | 0.03 | 0.00 |
| Tl69 | 4.32 | 3.65 1.07 −2.05 | 0.14 | 0.00 |
| Tl86 | 4.35 | 0.26 1.29 4.14 | 0.25 | 0.00 |
| Tl85 | 4.38 | −3.72 1.10 −2.03 | 0.18 | 0.00 |
| Tl80 | 4.44 | 0.41 4.41 −0.21 | 0.16 | 0.00 |
| Tl83 | 4.45 | −3.29 −0.66 2.93 | 0.16 | 0.00 |
| Tl77 | 4.65 | 2.63 −3.78 0.64 | 0.08 | 0.00 |
| Tl74 | 4.79 | −1.11 −3.74 −2.79 | 0.15 | 0.00 |
| Fe12 | 7.36 | −2.78 0.64 6.78 | 0.04 | 3.68 |

VASP's levels round the last filled one were these, in eV.

```
 spin component 1
 k-point     1 :       0.2300   -0.1050   -0.2500
  band No.  band energies     occupation
    438       1.0735      1.00000
    439       1.1050      1.00000
    440       1.1387      1.00000
    441       1.1572      1.00000
    442       1.1931      1.00000
    443       1.5541      1.00000
    444       2.7733      0.00000
    445       2.7796      0.00000
    446       2.8136      0.00000
    447       2.8288      0.00000
    448       2.8810      0.00000
    449       3.6567      0.00000
 spin component 2
 k-point     1 :       0.2300   -0.1050   -0.2500
  band No.  band energies     occupation
    438       1.0774      1.00000
    439       1.1089      1.00000
    440       1.1307      1.00000
    441       1.1354      1.00000
    442       1.1939      1.00000
    443       1.5744      1.00000
    444       2.7663      0.00000
    445       2.7710      0.00000
    446       2.8055      0.00000
    447       2.8225      0.00000
    448       2.8678      0.00000
    449       3.6584      0.00000
```

The mean potential at the atoms differs from the perfect cell's so that −0.103 eV is added to each, and the perfect cell's highest filled level, 1.111 eV, is taken away. The shares are from VASP's projections on the atoms.

| Spin | Band | Level (eV) | Filling | Atoms spanned | Largest shares |
|---|---|---|---|---|---|
| up | 443 | 0.34 | 1.00 | 1.5 | Fe15 81%, Br29 4%, Br47 4% |
| up | 444 | 1.56 | 0.00 | 1.2 | Fe13 91% |
| down | 443 | 0.36 | 1.00 | 1.9 | Fe12 73%, Br26 5%, Br21 3% |
| down | 444 | 1.55 | 0.00 | 1.2 | Fe14 91% |

An extra carrier sits on Fe12, 7.4 Å away, so this state is a polaron at a distance from the defect, and a nearer ion might bind it more strongly.

VASP's potentials at the atoms were these, in eV.

```
       1 -96.8434       2 -96.3113       3 -96.3152       4 -96.2768       5 -96.2899
       6 -96.3177       7 -96.8593       8 -96.3002       9 -53.8697      10 -53.9036
      11 -53.8852      12 -52.5519      13 -55.3262      14 -55.3337      15 -52.5328
      16 -67.7670      17 -67.8186      18 -68.2355      19 -67.4616      20 -68.2507
      21 -67.4373      22 -67.7897      23 -67.8230      24 -67.7110      25 -67.6910
      26 -67.5497      27 -67.7214      28 -67.5640      29 -67.4652      30 -67.8706
      31 -68.3096      32 -67.8745      33 -67.8800      34 -67.8404      35 -67.9713
      36 -67.3280      37 -67.2569      38 -67.3191      39 -67.3174      40 -67.7900
      41 -67.4837      42 -67.8053      43 -67.8204      44 -67.8105      45 -67.8149
      46 -67.8005      47 -67.4387      48 -68.1831      49 -67.8837      50 -67.9650
      51 -67.6961      52 -67.8599      53 -67.8686      54 -67.5035      55 -67.8479
      56 -67.6184      57 -67.4926      58 -67.8717      59 -67.6661      60 -67.3141
      61 -67.2900      62 -67.3824      63 -67.2822      64 -88.6806      65 -92.3124
      66 -92.4108      67 -92.4824      68 -92.3114      69 -92.3236      70 -92.4229
      71 -92.3272      72 -92.2073      73 -92.5111      74 -92.7007      75 -92.5083
      76 -92.4811      77 -92.5324      78 -92.4026      79 -92.4153      80 -92.5114
      81 -92.2452      82 -92.3734      83 -92.3966      84 -92.2566      85 -92.4142
      86 -92.5039      87 -92.4296      88 -92.2302      89 -92.5203      90 -92.4564
      91 -92.5231      92 -92.6293      93 -92.4498      94 -92.4813      95 -92.5324
      96 -92.4063
```

Fe15, 10.1 Å away, lies 2.8 V from the far atoms' median, and its moment has gone from −4.04 to −3.68 μB, so it holds a carrier. So the alignment leaves out Br28, Br29, Fe15, Br41, Br47, Br57 and Br59. Fe12, 7.4 Å away, lies 2.7 V from the far atoms' median, and its moment has gone from 4.04 to 3.68 μB, so it holds a carrier. So the alignment leaves out Fe12, Br25 and Br56.

The point-charge model gives +0.090 eV for the images. Beyond 7.11 Å the 42 remaining far atoms' potentials differ from the model's by −0.079 V, with a scatter of 0.042 V. So E_corr = 0.090 − (−1)(−0.079) = +0.011 eV.

E_defect − E_perfect = −2578.9306 − (−2569.5917) = −9.339 eV.

With the second sampling of k the same atoms gave this.

```
   1 F= -.25788386E+04 E0= -.25788386E+04  d E =-.959294E-14  mag=    -0.0000
```

There the difference is −2578.8386 − (−2569.5137) = −9.325 eV. The error bar is √(0.014² + 0.042² + 0.001²), which is rounded to 0.05 eV.

Against the pure elements, with E_F = 0, E_f = −9.339 + (0.011) + (−11.085) − (−22.533) + (−1)(1.107) = 1.01 ± 0.05 eV. It becomes 1.01 + (−7.38) − (−7.28) = 0.91 eV when fixed by the rival phases.

##### Its transition levels

Its lowest states cross where E_F = (0.18 − (−0.50))/1 = 0.69 eV, from +1 to 0 and E_F = (1.01 − (0.18))/1 = 0.83 eV, from 0 to −1.

#### The S-on-Cl substitute, on site Cl2

##### Charge +1, started with one Tl oxidised by two

VASP printed this energy after each step of the relaxation, in eV, and then these last iterations.

```
   1 F= -.25677130E+04 E0= -.25677130E+04  d E =-.254411E-16  mag=     0.0000
   1 F= -.25697990E+04 E0= -.25697990E+04  d E =-.256980E+04  mag=    -0.0013
   2 F= -.25703400E+04 E0= -.25703400E+04  d E =-.257034E+04  mag=     0.0004
   3 F= -.25705398E+04 E0= -.25705398E+04  d E =-.257054E+04  mag=    -0.0008
   4 F= -.25705976E+04 E0= -.25705976E+04  d E =-.257060E+04  mag=    -0.0006
   5 F= -.25706224E+04 E0= -.25706224E+04  d E =-.257062E+04  mag=     0.0019
   6 F= -.25706326E+04 E0= -.25706326E+04  d E =-.257063E+04  mag=    -0.0013
   7 F= -.25706381E+04 E0= -.25706381E+04  d E =-.257064E+04  mag=     0.0002
   8 F= -.25706440E+04 E0= -.25706440E+04  d E =-.257064E+04  mag=    -0.0005
   9 F= -.25706448E+04 E0= -.25706448E+04  d E =-.257064E+04  mag=     0.0000
  10 F= -.25706501E+04 E0= -.25706501E+04  d E =-.257065E+04  mag=     0.0004
  11 F= -.25706500E+04 E0= -.25706500E+04  d E =-.257065E+04  mag=    -0.0013
  12 F= -.25706539E+04 E0= -.25706539E+04  d E =-.257065E+04  mag=     0.0004
  13 F= -.25706536E+04 E0= -.25706536E+04  d E =-.257065E+04  mag=     0.0000
  14 F= -.25706622E+04 E0= -.25706622E+04  d E =-.257066E+04  mag=    -0.0002
  15 F= -.25706641E+04 E0= -.25706641E+04  d E =-.257066E+04  mag=    -0.0004
  16 F= -.25706671E+04 E0= -.25706671E+04  d E =-.257067E+04  mag=     0.0001
  17 F= -.25706736E+04 E0= -.25706736E+04  d E =-.257067E+04  mag=    -0.0003
  18 F= -.25706767E+04 E0= -.25706767E+04  d E =-.257068E+04  mag=     0.0014
  19 F= -.25706854E+04 E0= -.25706854E+04  d E =-.257069E+04  mag=     0.0002
  20 F= -.25706904E+04 E0= -.25706904E+04  d E =-.257069E+04  mag=    -0.0004
  21 F= -.25706990E+04 E0= -.25706990E+04  d E =-.257070E+04  mag=     0.0001
  22 F= -.25706960E+04 E0= -.25706960E+04  d E =-.257070E+04  mag=    -0.0007
  23 F= -.25707102E+04 E0= -.25707102E+04  d E =-.257071E+04  mag=     0.0001
  24 F= -.25707083E+04 E0= -.25707083E+04  d E =-.257071E+04  mag=     0.0002
  25 F= -.25707134E+04 E0= -.25707134E+04  d E =-.257071E+04  mag=    -0.0003
  26 F= -.25707070E+04 E0= -.25707070E+04  d E =-.257071E+04  mag=     0.0001
  27 F= -.25707186E+04 E0= -.25707186E+04  d E =-.257072E+04  mag=     0.0001
  28 F= -.25707169E+04 E0= -.25707169E+04  d E =-.257072E+04  mag=    -0.0002
  29 F= -.25707209E+04 E0= -.25707209E+04  d E =-.257072E+04  mag=    -0.0000
  30 F= -.25707225E+04 E0= -.25707225E+04  d E =-.257072E+04  mag=    -0.0001
   1 F= -.25707210E+04 E0= -.25707210E+04  d E =-.103371E-59  mag=    -0.0000

       N       E                     dE             d eps       ncg     rms          rms(c)
...
DAV:   4    -0.257070488094E+04    0.11313E+00   -0.14312E+00  2168   0.216E+00    0.155E+00
DAV:   5    -0.257073007371E+04   -0.25193E-01   -0.29589E-01  2456   0.882E-01    0.152E+00
DAV:   6    -0.257073121189E+04   -0.11382E-02   -0.26176E-02  2384   0.332E-01    0.822E-01
DAV:   7    -0.257072014097E+04    0.11071E-01   -0.44401E-02  1936   0.453E-01    0.405E-01
DAV:   8    -0.257072111760E+04   -0.97664E-03   -0.14743E-02  2080   0.202E-01    0.148E-01
DAV:   9    -0.257072102689E+04    0.90717E-04   -0.85712E-04  1432   0.734E-02
   1 F= -.25707210E+04 E0= -.25707210E+04  d E =-.103371E-59  mag=    -0.0000

  free  energy   TOTEN  =     -2570.72102689 eV
  energy  without entropy=    -2570.72102689  energy(sigma->0) =    -2570.72102689
```

It has 2 holes more than the nominal charges would give. It started from the atoms of charge 0, with that cation's neighbours drawn in. In 32 steps F fell by 3.01 eV, E0 ended at −2570.7210 eV, and the largest force ended at 0.076 eV/Å. The cell's moment is 0.00 μB, against 0.00 without the defect. The relaxation and the second sampling of k took 232 min of wall time on 16 CPU cores.

Its atoms are S 1, Cl 2 to 8, Sc 9 to 12, Fe 13 to 16, Br 17 to 64 and Tl 65 to 96. These are the relaxed atoms nearest to the defect, and any others that moved far, with the moments that VASP found in their spheres.

| Atom | From the defect (Å) | Offset x, y, z (Å) | Moved (Å) | Moment (μB) |
|---|---|---|---|---|
| S1 (the defect's) | 0.00 | 0.00 0.00 0.00 | 0.63 | 0.00 |
| Tl71 | 2.39 | 0.77 −2.02 −1.03 | 1.07 | 0.00 |
| Sc12 | 2.60 | −1.56 −1.29 1.63 | 0.17 | 0.00 |
| Tl66 | 3.13 | −2.19 0.17 −2.23 | 0.33 | 0.00 |
| Tl73 | 3.31 | 1.64 2.86 −0.31 | 0.26 | 0.00 |
| Cl8 | 3.55 | −3.44 0.09 0.87 | 0.11 | 0.00 |
| Br28 | 3.56 | 0.63 −2.84 2.05 | 0.22 | 0.00 |
| Br42 | 3.62 | 1.74 0.99 −3.02 | 0.13 | −0.11 |
| Br47 | 3.66 | −2.13 −2.93 −0.48 | 0.28 | 0.00 |
| Cl4 | 3.70 | 3.60 −0.04 0.85 | 0.24 | 0.00 |
| Br41 | 3.83 | −1.14 0.35 3.64 | 0.26 | 0.00 |
| Br63 | 3.86 | −2.01 3.09 −1.17 | 0.13 | 0.00 |
| Tl65 | 4.20 | 2.13 −0.15 3.62 | 0.10 | 0.00 |
| Tl94 | 4.24 | −1.85 3.24 2.02 | 0.16 | 0.00 |
| Br61 | 4.94 | 1.70 −4.33 −1.65 | 0.65 | 0.00 |
| Tl75 | 6.36 | −2.24 −5.06 −3.14 | 0.32 | 0.00 |

VASP's levels round the last filled one were these, in eV.

```
 spin component 1
 k-point     1 :       0.2300   -0.1050   -0.2500
  band No.  band energies     occupation
    436       0.9641      1.00000
    437       1.0126      1.00000
    438       1.0371      1.00000
    439       1.0785      1.00000
    440       1.1026      1.00000
    441       1.1464      1.00000
    442       2.4977      0.00000
    443       2.6979      0.00000
    444       2.7120      0.00000
    445       2.7447      0.00000
    446       2.7698      0.00000
    447       2.7802      0.00000
 spin component 2
 k-point     1 :       0.2300   -0.1050   -0.2500
  band No.  band energies     occupation
    436       0.9615      1.00000
    437       1.0126      1.00000
    438       1.0380      1.00000
    439       1.0871      1.00000
    440       1.1026      1.00000
    441       1.1426      1.00000
    442       2.5376      0.00000
    443       2.7428      0.00000
    444       2.7551      0.00000
    445       2.7602      0.00000
    446       2.7709      0.00000
    447       2.7779      0.00000
```

The mean potential at the atoms differs from the perfect cell's so that +0.014 eV is added to each, and the perfect cell's highest filled level, 1.111 eV, is taken away. The shares are from VASP's projections on the atoms.

| Spin | Band | Level (eV) | Filling | Atoms spanned | Largest shares |
|---|---|---|---|---|---|
| up | 441 | 0.05 | 1.00 | 38.4 | S1 8%, Tl66 5%, Br63 5% |
| up | 442 | 1.40 | 0.00 | 5.4 | Tl71 27%, Fe16 20%, S1 20% |
| down | 441 | 0.05 | 1.00 | 42.6 | S1 7%, Br63 5%, Tl66 4% |
| down | 442 | 1.44 | 0.00 | 4.5 | Tl71 35%, S1 24%, Br61 20% |

VASP's potentials at the atoms were these, in eV.

```
       1 -92.0956       2 -96.3438       3 -96.3460       4 -96.1965       5 -96.2869
       6 -96.3016       7 -96.3205       8 -96.4084       9 -53.8872      10 -53.8289
      11 -53.9238      12 -53.9002      13 -55.3409      14 -55.3334      15 -55.3477
      16 -55.3849      17 -67.7434      18 -67.7931      19 -67.7870      20 -67.8252
      21 -67.7308      22 -67.8200      23 -67.6378      24 -67.7997      25 -67.7142
      26 -67.8873      27 -67.9668      28 -67.8568      29 -68.2456      30 -67.8625
      31 -67.8976      32 -67.8554      33 -67.8624      34 -67.8488      35 -67.8860
      36 -67.9476      37 -67.3655      38 -67.3044      39 -67.2911      40 -67.2829
      41 -67.8944      42 -67.8160      43 -67.7712      44 -67.8196      45 -67.8003
      46 -67.8071      47 -68.0581      48 -67.8655      49 -67.6947      50 -67.8633
      51 -67.9374      52 -67.6721      53 -67.8272      54 -67.8359      55 -67.8454
      56 -67.8312      57 -67.8698      58 -67.8399      59 -67.8574      60 -68.0268
      61 -68.8344      62 -67.3359      63 -67.4015      64 -67.3246      65 -92.2925
      66 -92.3903      67 -92.3863      68 -92.2522      69 -92.2701      70 -92.6726
      71 -94.0644      72 -92.2408      73 -92.4732      74 -92.5542      75 -92.6005
      76 -92.5595      77 -92.5344      78 -92.3507      79 -92.4915      80 -92.4635
      81 -92.3324      82 -92.3222      83 -92.3672      84 -92.2649      85 -92.2979
      86 -92.4321      87 -92.3731      88 -92.2943      89 -92.6025      90 -92.6087
      91 -92.6635      92 -92.5353      93 -92.4612      94 -92.4873      95 -92.4928
      96 -92.6435
```

The point-charge model gives +0.090 eV for the images. Beyond 7.11 Å the 48 far atoms' potentials differ from the model's by +0.016 V, with a scatter of 0.051 V. So E_corr = 0.090 − (+1)(0.016) = +0.074 eV.

E_defect − E_perfect = −2570.7210 − (−2569.5917) = −1.129 eV.

With the second sampling of k the same atoms gave this.

```
   1 F= -.25706505E+04 E0= -.25706505E+04  d E =-.112292E-11  mag=    -0.0000
```

There the difference is −2570.6505 − (−2569.5137) = −1.137 eV. The error bar is √(0.007² + 0.051² + 0.004²), which is rounded to 0.05 eV.

Against the pure elements, with E_F = 0, E_f = −1.129 + (0.074) + (−5.949) − (−7.876) + (+1)(1.107) = 1.98 ± 0.05 eV. It becomes 1.98 + (−0.66) − (0.00) = 1.32 eV when fixed by the rival phases.

##### Charge 0

VASP printed this energy after each step of the relaxation, in eV, and then these last iterations.

```
   1 F= -.25686002E+04 E0= -.25686002E+04  d E =-.268428E-12  mag=     1.0000
   1 F= -.25687609E+04 E0= -.25687609E+04  d E =-.256876E+04  mag=     1.0000
   2 F= -.25687953E+04 E0= -.25687953E+04  d E =-.256880E+04  mag=     1.0000
   3 F= -.25688115E+04 E0= -.25688115E+04  d E =-.256881E+04  mag=     1.0000
   4 F= -.25687581E+04 E0= -.25687581E+04  d E =-.256876E+04  mag=     1.0000
   5 F= -.25688535E+04 E0= -.25688535E+04  d E =-.256885E+04  mag=     1.0000
   6 F= -.25688399E+04 E0= -.25688399E+04  d E =-.256884E+04  mag=     1.0000
   7 F= -.25688764E+04 E0= -.25688764E+04  d E =-.256888E+04  mag=     1.0000
   8 F= -.25688840E+04 E0= -.25688840E+04  d E =-.256888E+04  mag=     1.0000
   9 F= -.25688690E+04 E0= -.25688690E+04  d E =-.256887E+04  mag=     1.0000
  10 F= -.25689033E+04 E0= -.25689033E+04  d E =-.256890E+04  mag=     1.0000
  11 F= -.25689034E+04 E0= -.25689034E+04  d E =-.256890E+04  mag=     1.0000
  12 F= -.25689051E+04 E0= -.25689051E+04  d E =-.256891E+04  mag=     1.0000
  13 F= -.25689087E+04 E0= -.25689087E+04  d E =-.256891E+04  mag=     1.0000
  14 F= -.25688934E+04 E0= -.25688934E+04  d E =-.256889E+04  mag=     1.0000
  15 F= -.25689106E+04 E0= -.25689106E+04  d E =-.256891E+04  mag=     1.0000
  16 F= -.25689059E+04 E0= -.25689059E+04  d E =-.256891E+04  mag=     1.0000
  17 F= -.25689105E+04 E0= -.25689105E+04  d E =-.256891E+04  mag=     1.0000
  18 F= -.25688936E+04 E0= -.25688936E+04  d E =-.256889E+04  mag=     1.0000
  19 F= -.25689134E+04 E0= -.25689134E+04  d E =-.256891E+04  mag=     1.0000
   1 F= -.25689135E+04 E0= -.25689135E+04  d E =-.153559E-17  mag=     1.0000

       N       E                     dE             d eps       ncg     rms          rms(c)
...
DAV:   4    -0.256891002768E+04    0.28688E-01   -0.22725E-01  2064   0.920E-01    0.586E-01
DAV:   5    -0.256891602712E+04   -0.59994E-02   -0.72378E-02  2472   0.422E-01    0.577E-01
DAV:   6    -0.256891542066E+04    0.60647E-03   -0.55979E-03  2248   0.158E-01    0.361E-01
DAV:   7    -0.256891352108E+04    0.18996E-02   -0.73485E-03  2000   0.183E-01    0.161E-01
DAV:   8    -0.256891361841E+04   -0.97331E-04   -0.32956E-03  1888   0.106E-01    0.962E-02
DAV:   9    -0.256891353975E+04    0.78662E-04   -0.30846E-04  1080   0.449E-02
   1 F= -.25689135E+04 E0= -.25689135E+04  d E =-.153559E-17  mag=     1.0000

  free  energy   TOTEN  =     -2568.91353975 eV
  energy  without entropy=    -2568.91353975  energy(sigma->0) =    -2568.91353975
```

It has 1 hole more than the nominal charges would give. It started from PET-MAD's structure, with the bonds round one or two ions bent to hold the extra charge, slightly shaken. In 21 steps F fell by 0.31 eV, E0 ended at −2568.9135 eV, and the largest force ended at 0.023 eV/Å. The cell's moment is 1.00 μB, against 0.00 without the defect. The relaxation and the second sampling of k took 119 min of wall time on 16 CPU cores.

Its atoms are S 1, Cl 2 to 8, Sc 9 to 12, Fe 13 to 16, Br 17 to 64 and Tl 65 to 96. These are the relaxed atoms nearest to the defect, and any others that moved far, with the moments that VASP found in their spheres.

| Atom | From the defect (Å) | Offset x, y, z (Å) | Moved (Å) | Moment (μB) |
|---|---|---|---|---|
| S1 (the defect's) | 0.00 | 0.00 0.00 0.00 | 0.31 | 0.36 |
| Sc12 | 2.52 | −1.51 −1.45 1.40 | 0.10 | −0.01 |
| Tl71 | 2.78 | 1.56 −1.91 −1.27 | 0.24 | 0.13 |
| Tl66 | 3.07 | −1.93 −0.09 −2.39 | 0.09 | 0.00 |
| Tl73 | 3.19 | 1.71 2.65 −0.47 | 0.17 | 0.00 |
| Cl8 | 3.48 | −3.42 −0.04 0.65 | 0.07 | 0.02 |
| Br28 | 3.57 | 0.65 −2.96 1.88 | 0.11 | 0.01 |
| Cl4 | 3.71 | 3.65 −0.02 0.68 | 0.03 | 0.00 |
| Br47 | 3.74 | −2.06 −3.04 −0.68 | 0.14 | 0.00 |
| Br42 | 3.75 | 1.68 0.81 −3.25 | 0.08 | −0.09 |
| Br41 | 3.76 | −1.25 0.16 3.54 | 0.09 | 0.01 |
| Br63 | 3.86 | −2.09 2.89 −1.46 | 0.07 | 0.01 |
| Tl94 | 3.87 | −1.84 2.94 1.72 | 0.06 | 0.00 |
| Tl65 | 3.95 | 2.03 −0.32 3.37 | 0.08 | 0.00 |

VASP's levels round the last filled one were these, in eV.

```
 spin component 1
 k-point     1 :       0.2300   -0.1050   -0.2500
  band No.  band energies     occupation
    437       0.9964      1.00000
    438       1.0223      1.00000
    439       1.0583      1.00000
    440       1.0767      1.00000
    441       1.1020      1.00000
    442       1.2304      1.00000
    443       2.7185      0.00000
    444       2.7228      0.00000
    445       2.7331      0.00000
    446       2.7428      0.00000
    447       2.7496      0.00000
    448       2.7618      0.00000
 spin component 2
 k-point     1 :       0.2300   -0.1050   -0.2500
  band No.  band energies     occupation
    436       0.9502      1.00000
    437       1.0018      1.00000
    438       1.0509      1.00000
    439       1.0760      1.00000
    440       1.0977      1.00000
    441       1.2637      1.00000
    442       1.9522      0.00000
    443       2.7102      0.00000
    444       2.7268      0.00000
    445       2.7285      0.00000
    446       2.7416      0.00000
    447       2.7477      0.00000
```

The mean potential at the atoms differs from the perfect cell's so that −0.002 eV is added to each, and the perfect cell's highest filled level, 1.111 eV, is taken away. The shares are from VASP's projections on the atoms.

| Spin | Band | Level (eV) | Filling | Atoms spanned | Largest shares |
|---|---|---|---|---|---|
| up | 442 | 0.12 | 1.00 | 15.5 | S1 18%, Tl66 10%, Tl71 9% |
| up | 443 | 1.61 | 0.00 | 2.4 | Fe16 56%, Fe14 32% |
| down | 441 | 0.15 | 1.00 | 7.6 | S1 31%, Tl66 15%, Br63 7% |
| down | 442 | 0.84 | 0.00 | 3.9 | S1 43%, Tl71 23%, Br61 12% |

E_defect − E_perfect = −2568.9135 − (−2569.5917) = 0.678 eV.

With the second sampling of k the same atoms gave this.

```
   1 F= -.25688427E+04 E0= -.25688427E+04  d E =-.659087E-33  mag=     1.0000
```

There the difference is −2568.8427 − (−2569.5137) = 0.671 eV. The error bar is √(0.007² + 0.006²), which is rounded to 0.01 eV.

Against the pure elements, with E_F = 0, E_f = 0.678 + (−5.949) − (−7.876) = 2.61 ± 0.01 eV. It becomes 2.61 + (−0.66) − (0.00) = 1.94 eV when fixed by the rival phases.

##### Charge −1

VASP printed this energy after each step of the relaxation, in eV, and then these last iterations.

```
   1 F= -.25667604E+04 E0= -.25667604E+04  d E =-.470311E-14  mag=     0.0000
   1 F= -.25671916E+04 E0= -.25671916E+04  d E =-.256719E+04  mag=    -0.0000
   2 F= -.25672404E+04 E0= -.25672404E+04  d E =-.256724E+04  mag=     0.0000
   3 F= -.25672558E+04 E0= -.25672558E+04  d E =-.256726E+04  mag=     0.0000
   4 F= -.25672414E+04 E0= -.25672414E+04  d E =-.256724E+04  mag=     0.0000
   5 F= -.25672635E+04 E0= -.25672635E+04  d E =-.256726E+04  mag=     0.0000
   6 F= -.25672634E+04 E0= -.25672634E+04  d E =-.256726E+04  mag=     0.0000
   7 F= -.25672634E+04 E0= -.25672634E+04  d E =-.256726E+04  mag=     0.0000
   8 F= -.25672669E+04 E0= -.25672669E+04  d E =-.256727E+04  mag=     0.0000
   9 F= -.25672653E+04 E0= -.25672653E+04  d E =-.256727E+04  mag=     0.0000
  10 F= -.25672684E+04 E0= -.25672684E+04  d E =-.256727E+04  mag=     0.0000
   1 F= -.25672692E+04 E0= -.25672692E+04  d E =-.541689E-11  mag=     0.0000
   1 F= -.25672441E+04 E0= -.25672441E+04  d E =-.332988E-17  mag=    -0.0004
   1 F= -.25672689E+04 E0= -.25672689E+04  d E =-.331544E-16  mag=     0.0000

       N       E                     dE             d eps       ncg     rms          rms(c)
...
DAV:  13    -0.256727070904E+04   -0.38435E-02   -0.46578E-02  2152   0.280E-01    0.357E-01
DAV:  14    -0.256727034203E+04    0.36701E-03   -0.34661E-03  2184   0.109E-01    0.306E-01
DAV:  15    -0.256726931132E+04    0.10307E-02   -0.15790E-03  1776   0.128E-01    0.216E-01
DAV:  16    -0.256726878567E+04    0.52565E-03   -0.55408E-03  2344   0.191E-01    0.931E-02
DAV:  17    -0.256726898319E+04   -0.19752E-03   -0.20833E-03  1512   0.694E-02    0.102E-01
DAV:  18    -0.256726893849E+04    0.44704E-04   -0.10859E-04   960   0.303E-02
   1 F= -.25672689E+04 E0= -.25672689E+04  d E =-.331544E-16  mag=     0.0000

  free  energy   TOTEN  =     -2567.26893849 eV
  energy  without entropy=    -2567.26893849  energy(sigma->0) =    -2567.26893849
```

At this charge every ion could keep its nominal one. It started from the perfect crystal's positions, slightly shaken. In 14 steps F fell by 0.51 eV, E0 ended at −2567.2689 eV, and the largest force ended at 0.018 eV/Å. The cell's moment is 0.00 μB, against 0.00 without the defect. The relaxation and the second sampling of k took 132 min of wall time on 16 CPU cores.

Its atoms are S 1, Cl 2 to 8, Sc 9 to 12, Fe 13 to 16, Br 17 to 64 and Tl 65 to 96. These are the relaxed atoms nearest to the defect, and any others that moved far, with the moments that VASP found in their spheres.

| Atom | From the defect (Å) | Offset x, y, z (Å) | Moved (Å) | Moment (μB) |
|---|---|---|---|---|
| S1 (the defect's) | 0.00 | 0.00 0.00 0.00 | 0.07 | 0.00 |
| Sc12 | 2.40 | −1.43 −1.54 1.15 | 0.10 | 0.00 |
| Tl66 | 3.02 | −1.69 −0.25 −2.49 | 0.31 | 0.00 |
| Tl71 | 3.02 | 1.71 −2.06 −1.40 | 0.25 | 0.00 |
| Tl73 | 3.03 | 1.76 2.37 −0.68 | 0.19 | 0.00 |
| Tl94 | 3.23 | −1.63 2.46 1.32 | 0.29 | 0.00 |
| Cl8 | 3.53 | −3.49 −0.28 0.43 | 0.04 | 0.00 |
| Tl65 | 3.64 | 1.97 −0.54 3.02 | 0.20 | 0.00 |
| Br28 | 3.65 | 0.66 −3.20 1.64 | 0.11 | 0.00 |
| Br41 | 3.67 | −1.31 −0.06 3.43 | 0.11 | 0.00 |
| Cl4 | 3.76 | 3.72 −0.26 0.43 | 0.06 | 0.00 |
| Br47 | 3.88 | −1.99 −3.20 −0.92 | 0.04 | 0.00 |
| Br42 | 3.91 | 1.67 0.57 −3.49 | 0.04 | −0.09 |
| Br63 | 3.93 | −2.18 2.73 −1.79 | 0.10 | 0.00 |

VASP's levels round the last filled one were these, in eV.

```
 spin component 1
 k-point     1 :       0.2300   -0.1050   -0.2500
  band No.  band energies     occupation
    437       1.0283      1.00000
    438       1.0577      1.00000
    439       1.0735      1.00000
    440       1.1222      1.00000
    441       1.4059      1.00000
    442       1.4616      1.00000
    443       2.7143      0.00000
    444       2.7260      0.00000
    445       2.7305      0.00000
    446       2.7446      0.00000
    447       2.7503      0.00000
    448       2.7652      0.00000
 spin component 2
 k-point     1 :       0.2300   -0.1050   -0.2500
  band No.  band energies     occupation
    437       1.0261      1.00000
    438       1.0565      1.00000
    439       1.0756      1.00000
    440       1.1238      1.00000
    441       1.4027      1.00000
    442       1.4647      1.00000
    443       2.6906      0.00000
    444       2.6985      0.00000
    445       2.7121      0.00000
    446       2.7256      0.00000
    447       2.7348      0.00000
    448       2.7495      0.00000
```

The mean potential at the atoms differs from the perfect cell's so that −0.007 eV is added to each, and the perfect cell's highest filled level, 1.111 eV, is taken away. The shares are from VASP's projections on the atoms.

| Spin | Band | Level (eV) | Filling | Atoms spanned | Largest shares |
|---|---|---|---|---|---|
| up | 441 | 0.29 | 1.00 | 4.3 | S1 45%, Tl66 14%, Br28 4% |
| up | 442 | 0.34 | 1.00 | 5.6 | S1 38%, Tl71 13%, Br61 7% |
| up | 443 | 1.60 | 0.00 | 2.8 | Fe14 47%, Fe16 36%, Br18 3% |
| down | 441 | 0.29 | 1.00 | 4.2 | S1 46%, Tl66 14%, Br63 4% |
| down | 442 | 0.35 | 1.00 | 5.6 | S1 38%, Tl71 13%, Br61 7% |
| down | 443 | 1.57 | 0.00 | 2.4 | Fe13 62%, Fe15 19%, Br22 4% |

VASP's potentials at the atoms were these, in eV.

```
       1 -90.6094       2 -96.3819       3 -96.3987       4 -96.4169       5 -96.3676
       6 -96.3497       7 -96.3664       8 -96.2668       9 -53.9371      10 -53.9175
      11 -53.9398      12 -53.3577      13 -55.3993      14 -55.3670      15 -55.3657
      16 -55.3538      17 -67.7801      18 -67.8260      19 -67.8307      20 -67.8934
      21 -67.8171      22 -67.8792      23 -67.7928      24 -67.8366      25 -67.7821
      26 -67.9152      27 -68.0196      28 -67.6897      29 -67.8272      30 -67.8613
      31 -67.8677      32 -67.8884      33 -67.8839      34 -67.8535      35 -67.8943
      36 -67.9830      37 -67.4018      38 -67.3636      39 -67.3329      40 -67.3734
      41 -67.7374      42 -67.8931      43 -67.8033      44 -67.8323      45 -67.8070
      46 -67.8611      47 -67.7378      48 -67.8694      49 -67.7914      50 -67.8692
      51 -67.9834      52 -67.7835      53 -67.8873      54 -67.8834      55 -67.9127
      56 -67.9205      57 -67.9101      58 -67.8497      59 -67.6488      60 -67.9654
      61 -67.3325      62 -67.3413      63 -67.4482      64 -67.2892      65 -92.3083
      66 -92.2178      67 -92.4520      68 -92.3340      69 -92.4037      70 -92.5009
      71 -92.2886      72 -92.3193      73 -92.4505      74 -92.6480      75 -92.6354
      76 -92.6720      77 -92.5405      78 -92.5277      79 -92.5327      80 -92.5153
      81 -92.3066      82 -92.4842      83 -92.4689      84 -92.3361      85 -92.3755
      86 -92.5176      87 -92.4249      88 -92.2642      89 -92.5956      90 -92.6326
      91 -92.6311      92 -92.5838      93 -92.5487      94 -92.3740      95 -92.5066
      96 -92.5117
```

The point-charge model gives +0.090 eV for the images. Beyond 7.11 Å the 44 far atoms' potentials differ from the model's by −0.008 V, with a scatter of 0.017 V. So E_corr = 0.090 − (−1)(−0.008) = +0.082 eV.

E_defect − E_perfect = −2567.2689 − (−2569.5917) = 2.323 eV.

With the second sampling of k the same atoms gave this.

```
   1 F= -.25671896E+04 E0= -.25671896E+04  d E =-.812928E-26  mag=    -0.0000
```

There the difference is −2567.1896 − (−2569.5137) = 2.324 eV. The error bar is √(0.001² + 0.017² + 0.001²), which is rounded to 0.02 eV.

Against the pure elements, with E_F = 0, E_f = 2.323 + (0.082) + (−5.949) − (−7.876) + (−1)(1.107) = 3.23 ± 0.02 eV. It becomes 3.23 + (−0.66) − (0.00) = 2.56 eV when fixed by the rival phases.

##### Its transition levels

Its lowest states cross where E_F = (3.23 − (1.98))/2 = 0.62 eV, from +1 to −1.

#### The Ti-on-Fe substitute, on site Fe1

##### Charge +1

VASP printed this energy after each step of the relaxation, in eV, and then these last iterations.

```
   1 F= -.25743921E+04 E0= -.25743921E+04  d E =-.116203E-20  mag=    -5.0000
   1 F= -.25745838E+04 E0= -.25745838E+04  d E =-.257458E+04  mag=    -5.0000
   2 F= -.25745972E+04 E0= -.25745972E+04  d E =-.257460E+04  mag=    -5.0000
   3 F= -.25746028E+04 E0= -.25746028E+04  d E =-.257460E+04  mag=    -5.0000
   4 F= -.25745859E+04 E0= -.25745859E+04  d E =-.257459E+04  mag=    -5.0000
   5 F= -.25746056E+04 E0= -.25746056E+04  d E =-.257461E+04  mag=    -5.0000
   6 F= -.25746045E+04 E0= -.25746045E+04  d E =-.257460E+04  mag=    -5.0000
   7 F= -.25746064E+04 E0= -.25746064E+04  d E =-.257461E+04  mag=    -5.0000
   8 F= -.25746073E+04 E0= -.25746073E+04  d E =-.257461E+04  mag=    -5.0000
   1 F= -.25746085E+04 E0= -.25746085E+04  d E =-.141648E-20  mag=    -5.0000
   1 F= -.25741508E+04 E0= -.25741508E+04  d E =-.218119E-11  mag=    -5.0000
   1 F= -.25746042E+04 E0= -.25746042E+04  d E =-.453640E-77  mag=    -5.0024
   1 F= -.25746074E+04 E0= -.25746074E+04  d E =-.137749E-77  mag=    -5.0000

       N       E                     dE             d eps       ncg     rms          rms(c)
...
DAV:   8    -0.257460781068E+04    0.65902E-02   -0.19661E-02  2056   0.411E-01    0.185E-01
DAV:   9    -0.257460823245E+04   -0.42178E-03   -0.10879E-02  2272   0.156E-01    0.175E-01
DAV:  10    -0.257460798547E+04    0.24698E-03   -0.98871E-04  1552   0.570E-02    0.137E-01
DAV:  11    -0.257460748857E+04    0.49690E-03   -0.12744E-03  1688   0.964E-02    0.689E-02
DAV:  12    -0.257460737710E+04    0.11147E-03   -0.20895E-03  1840   0.107E-01    0.576E-02
DAV:  13    -0.257460744612E+04   -0.69019E-04   -0.10687E-03  1520   0.577E-02
   1 F= -.25746074E+04 E0= -.25746074E+04  d E =-.137749E-77  mag=    -5.0000

  free  energy   TOTEN  =     -2574.60744612 eV
  energy  without entropy=    -2574.60744612  energy(sigma->0) =    -2574.60744612
```

At this charge every ion could keep its nominal one. It started from the perfect crystal's positions, slightly shaken. In 13 steps F fell by 0.22 eV, E0 ended at −2574.6074 eV, and the largest force ended at 0.030 eV/Å. The cell's moment is −5.00 μB, against 0.00 without the defect. The relaxation and the second sampling of k took 69 min of wall time on 16 CPU cores.

Its atoms are Cl 1 to 8, Sc 9 to 12, Ti 13, Fe 14 to 16, Br 17 to 64 and Tl 65 to 96. These are the relaxed atoms nearest to the defect, and any others that moved far, with the moments that VASP found in their spheres.

| Atom | From the defect (Å) | Offset x, y, z (Å) | Moved (Å) | Moment (μB) |
|---|---|---|---|---|
| Ti13 (the defect's) | 0.00 | 0.00 0.00 0.00 | 0.02 | 0.00 |
| Br55 | 2.50 | 1.42 −1.61 −1.28 | 0.05 | 0.00 |
| Br26 | 2.50 | −2.00 −1.28 −0.80 | 0.07 | 0.00 |
| Br57 | 2.51 | 2.06 1.34 0.49 | 0.05 | 0.00 |
| Br27 | 2.52 | −1.36 1.54 1.46 | 0.04 | 0.00 |
| Br20 | 2.53 | 0.22 −1.50 2.02 | 0.08 | 0.00 |
| Br22 | 2.55 | −0.35 1.51 −2.03 | 0.07 | 0.00 |
| Tl83 | 4.29 | −0.57 −1.24 −4.07 | 0.10 | 0.00 |
| Tl84 | 4.32 | 3.64 −1.20 1.99 | 0.14 | 0.00 |
| Tl68 | 4.33 | −3.67 −1.17 1.98 | 0.09 | 0.00 |
| Tl86 | 4.40 | 3.25 0.65 −2.89 | 0.14 | 0.00 |
| Tl78 | 4.41 | −0.41 −4.39 0.13 | 0.12 | 0.00 |
| Tl79 | 4.56 | −2.68 3.62 −0.74 | 0.07 | 0.00 |
| Tl76 | 4.69 | 1.00 3.71 2.69 | 0.10 | 0.00 |

VASP's levels round the last filled one were these, in eV.

```
 spin component 1
 k-point     1 :       0.2300   -0.1050   -0.2500
  band No.  band energies     occupation
    435       0.9554      1.00000
    436       1.0126      1.00000
    437       1.0359      1.00000
    438       1.0624      1.00000
    439       1.0783      1.00000
    440       1.1343      1.00000
    441       2.5502      0.00000
    442       2.5699      0.00000
    443       2.5812      0.00000
    444       2.7581      0.00000
    445       2.7638      0.00000
    446       2.7742      0.00000
 spin component 2
 k-point     1 :       0.2300   -0.1050   -0.2500
  band No.  band energies     occupation
    440       0.9509      1.00000
    441       1.0083      1.00000
    442       1.0304      1.00000
    443       1.0601      1.00000
    444       1.0797      1.00000
    445       1.1276      1.00000
    446       2.5474      0.00000
    447       2.5693      0.00000
    448       2.5753      0.00000
    449       2.7400      0.00000
    450       2.7506      0.00000
    451       2.7784      0.00000
```

The mean potential at the atoms differs from the perfect cell's so that −0.004 eV is added to each, and the perfect cell's highest filled level, 1.111 eV, is taken away. The shares are from VASP's projections on the atoms.

| Spin | Band | Level (eV) | Filling | Atoms spanned | Largest shares |
|---|---|---|---|---|---|
| up | 440 | 0.02 | 1.00 | 42.7 | Tl88 6%, Br62 5%, Tl72 5% |
| up | 441 | 1.43 | 0.00 | 1.3 | Ti13 87% |
| up | 442 | 1.45 | 0.00 | 1.3 | Ti13 87%, Br20 3% |
| up | 443 | 1.47 | 0.00 | 1.5 | Ti13 82%, Fe16 4%, Br26 3% |
| down | 445 | 0.01 | 1.00 | 41.1 | Tl88 6%, Br62 5%, Tl72 5% |
| down | 446 | 1.43 | 0.00 | 1.4 | Ti13 85%, Fe15 3% |
| down | 447 | 1.45 | 0.00 | 1.4 | Ti13 86% |
| down | 448 | 1.46 | 0.00 | 1.5 | Ti13 81%, Fe15 5%, Br26 3% |

VASP's potentials at the atoms were these, in eV.

```
       1 -96.3609       2 -96.3120       3 -96.3333       4 -96.3271       5 -96.3183
       6 -96.3250       7 -96.3465       8 -96.3021       9 -53.9109      10 -53.8849
      11 -53.8964      12 -53.8750      13 -61.7977      14 -55.3243      15 -55.3676
      16 -55.3344      17 -67.7578      18 -67.7899      19 -67.7742      20 -68.2610
      21 -67.7713      22 -68.1938      23 -67.7766      24 -67.8019      25 -67.7332
      26 -68.2716      27 -68.3401      28 -67.7130      29 -67.8224      30 -67.8439
      31 -67.8533      32 -67.8518      33 -67.8557      34 -67.8325      35 -67.8525
      36 -67.9277      37 -67.3630      38 -67.3346      39 -67.3656      40 -67.2958
      41 -67.7329      42 -67.8201      43 -67.7896      44 -67.8639      45 -67.7459
      46 -67.8521      47 -67.7757      48 -67.8039      49 -67.7351      50 -67.8651
      51 -67.9468      52 -67.7006      53 -67.8181      54 -67.8233      55 -68.2360
      56 -67.8555      57 -68.2374      58 -67.8349      59 -67.8266      60 -67.9574
      61 -67.3712      62 -67.2943      63 -67.3373      64 -67.3243      65 -92.2662
      66 -92.3839      67 -92.3988      68 -92.3413      69 -92.3741      70 -92.4698
      71 -92.3613      72 -92.2275      73 -92.5307      74 -92.5717      75 -92.5505
      76 -92.6629      77 -92.4661      78 -92.5000      79 -92.5607      80 -92.4316
      81 -92.2740      82 -92.4251      83 -92.4986      84 -92.3552      85 -92.2981
      86 -92.4975      87 -92.3569      88 -92.2077      89 -92.5623      90 -92.5782
      91 -92.5677      92 -92.5553      93 -92.4858      94 -92.4346      95 -92.4934
      96 -92.4321
```

The point-charge model gives +0.090 eV for the images. Beyond 7.11 Å the 52 far atoms' potentials differ from the model's by −0.011 V, with a scatter of 0.017 V. So E_corr = 0.090 − (+1)(−0.011) = +0.102 eV.

E_defect − E_perfect = −2574.6074 − (−2569.5917) = −5.016 eV.

With the second sampling of k the same atoms gave this.

```
   1 F= -.25745251E+04 E0= -.25745251E+04  d E =-.619945E-18  mag=    -5.0000
```

There the difference is −2574.5251 − (−2569.5137) = −5.011 eV. The error bar is √(0.004² + 0.017² + 0.003²), which is rounded to 0.02 eV.

Against the pure elements, with E_F = 0, E_f = −5.016 + (0.102) + (−12.375) − (−12.715) + (+1)(1.107) = −3.47 ± 0.02 eV. It becomes −3.47 + (−2.89) − (−5.82) = −0.54 eV when fixed by the rival phases.

##### Charge 0

VASP printed this energy after each step of the relaxation, in eV, and then these last iterations.

```
   1 F= -.25714072E+04 E0= -.25714072E+04  d E =-.383292E-44  mag=    -4.0004
   1 F= -.25722480E+04 E0= -.25722480E+04  d E =-.144834E-06  mag=    -5.9984
   1 F= -.25723416E+04 E0= -.25723416E+04  d E =-.685490E-75  mag=    -5.9923
   1 F= -.25726759E+04 E0= -.25726759E+04  d E =-.166285E-16  mag=    -5.9999
   1 F= -.25727118E+04 E0= -.25727118E+04  d E =-.162429E-15  mag=    -6.0000
   1 F= -.25727205E+04 E0= -.25727205E+04  d E =-.340838E-11  mag=    -6.0000
   1 F= -.25727269E+04 E0= -.25727269E+04  d E =-.458446E-19  mag=    -6.0000
   1 F= -.25727310E+04 E0= -.25727310E+04  d E =-.218857E-26  mag=    -6.0000

       N       E                     dE             d eps       ncg     rms          rms(c)
...
DAV:   9    -0.257273275890E+04    0.10226E-01   -0.74682E-02  2648   0.618E-01    0.528E-01
DAV:  10    -0.257273592090E+04   -0.31620E-02   -0.41031E-02  2088   0.274E-01    0.436E-01
DAV:  11    -0.257273450294E+04    0.14180E-02   -0.38692E-03  1912   0.180E-01    0.311E-01
DAV:  12    -0.257272956486E+04    0.49381E-02   -0.24044E-02  2536   0.545E-01    0.172E-01
DAV:  13    -0.257273104440E+04   -0.14795E-02   -0.16243E-02  2184   0.188E-01    0.193E-01
DAV:  14    -0.257273098661E+04    0.57787E-04   -0.12843E-03  1440   0.112E-01
   1 F= -.25727310E+04 E0= -.25727310E+04  d E =-.218857E-26  mag=    -6.0000

  free  energy   TOTEN  =     -2572.73098661 eV
  energy  without entropy=    -2572.73098661  energy(sigma->0) =    -2572.73098661
```

It has 1 electron more than the nominal charges would give. It started from PET-MAD's structure, with the bonds round one or two ions bent to hold the extra charge, slightly shaken. In 8 steps F fell by 1.32 eV, E0 ended at −2572.7310 eV, and the largest force ended at 0.039 eV/Å. The cell's moment is −6.00 μB, against 0.00 without the defect. The relaxation and the second sampling of k took 131 min of wall time on 16 CPU cores.

Its atoms are Cl 1 to 8, Sc 9 to 12, Ti 13, Fe 14 to 16, Br 17 to 64 and Tl 65 to 96. These are the relaxed atoms nearest to the defect, and any others that moved far, with the moments that VASP found in their spheres.

| Atom | From the defect (Å) | Offset x, y, z (Å) | Moved (Å) | Moment (μB) |
|---|---|---|---|---|
| Ti13 (the defect's) | 0.00 | 0.00 0.00 0.00 | 0.02 | 0.00 |
| Br55 | 2.50 | 1.39 −1.61 −1.31 | 0.08 | 0.00 |
| Br26 | 2.50 | −2.01 −1.27 −0.79 | 0.08 | 0.00 |
| Br57 | 2.51 | 2.08 1.32 0.48 | 0.05 | 0.00 |
| Br27 | 2.52 | −1.33 1.55 1.47 | 0.05 | 0.00 |
| Br20 | 2.52 | 0.24 −1.50 2.01 | 0.09 | 0.00 |
| Br22 | 2.55 | −0.36 1.52 −2.02 | 0.07 | 0.00 |
| Tl83 | 4.29 | −0.58 −1.21 −4.07 | 0.11 | 0.00 |
| Tl84 | 4.36 | 3.72 −1.19 1.93 | 0.21 | 0.00 |
| Tl78 | 4.40 | −0.39 −4.38 0.12 | 0.11 | 0.00 |
| Tl68 | 4.41 | −3.81 −1.11 1.92 | 0.23 | 0.00 |
| Tl86 | 4.42 | 3.31 0.62 −2.86 | 0.17 | 0.00 |
| Tl79 | 4.56 | −2.71 3.59 −0.72 | 0.09 | 0.00 |
| Tl76 | 4.68 | 1.03 3.69 2.68 | 0.09 | 0.00 |
| Fe15 | 7.07 | 7.07 0.00 0.02 | 0.03 | 3.68 |

VASP's levels round the last filled one were these, in eV.

```
 spin component 1
 k-point     1 :       0.2300   -0.1050   -0.2500
  band No.  band energies     occupation
    435       1.0160      1.00000
    436       1.0316      1.00000
    437       1.0472      1.00000
    438       1.0851      1.00000
    439       1.1174      1.00000
    440       1.1570      1.00000
    441       2.5622      0.00000
    442       2.5809      0.00000
    443       2.5892      0.00000
    444       2.7215      0.00000
    445       2.7273      0.00000
    446       2.7386      0.00000
 spin component 2
 k-point     1 :       0.2300   -0.1050   -0.2500
  band No.  band energies     occupation
    441       1.0014      1.00000
    442       1.0250      1.00000
    443       1.0816      1.00000
    444       1.0975      1.00000
    445       1.1364      1.00000
    446       1.5074      1.00000
    447       2.5614      0.00000
    448       2.5821      0.00000
    449       2.6028      0.00000
    450       3.8965      0.00000
    451       3.9960      0.00000
    452       4.3531      0.00000
```

The mean potential at the atoms differs from the perfect cell's so that −0.038 eV is added to each, and the perfect cell's highest filled level, 1.111 eV, is taken away. The shares are from VASP's projections on the atoms.

| Spin | Band | Level (eV) | Filling | Atoms spanned | Largest shares |
|---|---|---|---|---|---|
| up | 440 | 0.01 | 1.00 | 42.2 | Br44 5%, Tl85 5%, Br62 4% |
| up | 441 | 1.41 | 0.00 | 1.3 | Ti13 86% |
| up | 442 | 1.43 | 0.00 | 1.4 | Ti13 85% |
| up | 443 | 1.44 | 0.00 | 1.5 | Ti13 80%, Fe16 6%, Br26 3% |
| down | 446 | 0.36 | 1.00 | 1.6 | Fe15 80%, Br33 5%, Br44 3% |
| down | 447 | 1.41 | 0.00 | 1.3 | Ti13 87% |
| down | 448 | 1.43 | 0.00 | 1.3 | Ti13 87%, Br20 3% |
| down | 449 | 1.45 | 0.00 | 1.3 | Ti13 87%, Br26 3%, Br27 3% |

E_defect − E_perfect = −2572.7310 − (−2569.5917) = −3.139 eV.

With the second sampling of k the same atoms gave this.

```
   1 F= -.25726528E+04 E0= -.25726528E+04  d E =-.196196E-11  mag=    -5.9944
```

There the difference is −2572.6528 − (−2569.5137) = −3.139 eV. The error bar is √(0.000² + 0.002²), which is rounded to 0.01 eV.

Against the pure elements, with E_F = 0, E_f = −3.139 + (−12.375) − (−12.715) = −2.80 ± 0.01 eV. It becomes −2.80 + (−2.89) − (−5.82) = 0.13 eV when fixed by the rival phases.

##### Its transition levels

Its lowest states cross where E_F = (−2.80 − (−3.47))/1 = 0.67 eV, from +1 to 0. This leaves out charge −1, for which no run reached a usable energy, and which could add a level or replace one.

#### The Mg-on-Fe substitute, on site Fe1

##### Charge 0

VASP printed this energy after each step of the relaxation, in eV, and then these last iterations.

```
   1 F= -.25616631E+04 E0= -.25616594E+04  d E =-.744387E-02  mag=    -4.0301
   1 F= -.25622760E+04 E0= -.25622699E+04  d E =-.256228E+04  mag=    -4.6469
   2 F= -.25623688E+04 E0= -.25623659E+04  d E =-.256237E+04  mag=    -4.1493
   3 F= -.25623924E+04 E0= -.25623905E+04  d E =-.256239E+04  mag=    -4.0283
   4 F= -.25623980E+04 E0= -.25623966E+04  d E =-.256240E+04  mag=    -4.1068
   5 F= -.25624013E+04 E0= -.25624000E+04  d E =-.256240E+04  mag=    -4.0577
   6 F= -.25624000E+04 E0= -.25623994E+04  d E =-.256240E+04  mag=    -4.0065
   7 F= -.25624012E+04 E0= -.25624002E+04  d E =-.256240E+04  mag=    -4.0865
   8 F= -.25623979E+04 E0= -.25623964E+04  d E =-.256240E+04  mag=    -4.0502
   9 F= -.25624026E+04 E0= -.25624017E+04  d E =-.256240E+04  mag=    -4.0391
  10 F= -.25624008E+04 E0= -.25623998E+04  d E =-.256240E+04  mag=    -4.0650
  11 F= -.25624034E+04 E0= -.25624024E+04  d E =-.256240E+04  mag=    -4.0528
  12 F= -.25624033E+04 E0= -.25624024E+04  d E =-.256240E+04  mag=    -4.0501
   1 F= -.25624041E+04 E0= -.25624032E+04  d E =-.184679E-02  mag=    -4.0513

       N       E                     dE             d eps       ncg     rms          rms(c)
...
DAV:   3    -0.256242201781E+04    0.58082E-01   -0.66737E-02  2192   0.738E-01    0.977E-01
DAV:   4    -0.256240207315E+04    0.19945E-01   -0.13298E-01  2080   0.801E-01    0.386E-01
DAV:   5    -0.256240547378E+04   -0.34006E-02   -0.39289E-02  2288   0.311E-01    0.414E-01
DAV:   6    -0.256240493968E+04    0.53410E-03   -0.37464E-03  2016   0.139E-01    0.246E-01
DAV:   7    -0.256240420033E+04    0.73935E-03   -0.22363E-03  1848   0.124E-01    0.119E-01
DAV:   8    -0.256240414223E+04    0.58104E-04   -0.10794E-03  1544   0.765E-02
   1 F= -.25624041E+04 E0= -.25624032E+04  d E =-.184679E-02  mag=    -4.0513

  free  energy   TOTEN  =     -2562.40414223 eV
  energy  without entropy=    -2562.40229543  energy(sigma->0) =    -2562.40321883
```

It started from PET-MAD's structure, with the bonds round one or two ions bent to hold the extra charge, slightly shaken. In 14 steps F fell by 0.74 eV, E0 ended at −2562.4032 eV, and the largest force ended at 0.015 eV/Å. The cell's moment is −4.05 μB, against 0.00 without the defect. The relaxation and the second sampling of k took 117 min of wall time on 16 CPU cores.

Its atoms are Mg 1, Cl 2 to 9, Sc 10 to 13, Fe 14 to 16, Br 17 to 64 and Tl 65 to 96. These are the relaxed atoms nearest to the defect, and any others that moved far, with the moments that VASP found in their spheres.

| Atom | From the defect (Å) | Offset x, y, z (Å) | Moved (Å) | Moment (μB) |
|---|---|---|---|---|
| Mg1 (the defect's) | 0.00 | 0.00 0.00 0.00 | 0.06 | 0.00 |
| Br57 | 2.65 | 2.18 1.45 0.45 | 0.09 | 0.03 |
| Br55 | 2.65 | 1.54 −1.76 −1.25 | 0.10 | 0.01 |
| Br26 | 2.66 | −2.02 −1.47 −0.90 | 0.15 | 0.02 |
| Br27 | 2.66 | −1.40 1.61 1.59 | 0.17 | 0.04 |
| Br22 | 2.70 | −0.38 1.53 −2.19 | 0.11 | 0.01 |
| Br20 | 2.75 | 0.19 −1.65 2.19 | 0.18 | 0.04 |
| Tl84 | 4.02 | 3.39 −1.15 1.84 | 0.22 | 0.05 |
| Tl68 | 4.09 | −3.44 −1.18 1.87 | 0.09 | 0.05 |
| Tl83 | 4.17 | −0.41 −1.27 −3.95 | 0.07 | 0.00 |
| Tl86 | 4.21 | 3.12 0.60 −2.76 | 0.12 | 0.00 |
| Tl78 | 4.23 | −0.32 −4.22 0.09 | 0.07 | 0.00 |
| Tl79 | 4.39 | −2.52 3.52 −0.72 | 0.06 | 0.02 |
| Tl76 | 4.56 | 1.04 3.61 2.58 | 0.03 | 0.00 |

VASP's levels round the last filled one were these, in eV.

```
 spin component 1
 k-point     1 :       0.2300   -0.1050   -0.2500
  band No.  band energies     occupation
    432       0.9403      1.00000
    433       0.9974      1.00000
    434       1.0091      1.00000
    435       1.0360      1.00000
    436       1.0688      1.00000
    437       1.1119      0.97451
    438       2.6896      0.00000
    439       2.6929      0.00000
    440       2.7056      0.00000
    441       2.7188      0.00000
    442       2.7195      0.00000
    443       2.7379      0.00000
 spin component 2
 k-point     1 :       0.2300   -0.1050   -0.2500
  band No.  band energies     occupation
    436       0.9522      1.00000
    437       0.9636      1.00000
    438       0.9986      1.00000
    439       1.0162      1.00000
    440       1.0627      1.00000
    441       1.0994      0.99767
    442       1.1665      0.02782
    443       2.7368      0.00000
    444       2.7400      0.00000
    445       2.7716      0.00000
    446       2.7934      0.00000
    447       2.8479      0.00000
```

The mean potential at the atoms differs from the perfect cell's so that +0.008 eV is added to each, and the perfect cell's highest filled level, 1.111 eV, is taken away. The shares are from VASP's projections on the atoms.

| Spin | Band | Level (eV) | Filling | Atoms spanned | Largest shares |
|---|---|---|---|---|---|
| up | 437 | 0.01 | 0.97 | 45.6 | Tl68 5%, Tl69 4%, Tl84 4% |
| up | 438 | 1.59 | 0.00 | 2.8 | Fe14 46%, Fe16 38%, Br18 3% |
| down | 441 | 0.00 | 1.00 | 51.4 | Br37 5%, Tl84 4%, Br57 4% |
| down | 442 | 0.06 | 0.03 | 33.9 | Tl84 7%, Tl68 6%, Tl69 6% |

The orbital that holds the hole, or part of it, spans 33.9 atoms and lies near the valence band's edge, so the hole has gone to the band. From this start the defect doesn't localise that carrier, so this isn't counted as a charge state of its own. The carrier is taken as free, which leaves out any weaker binding.

##### Charge −1

VASP printed this energy after each step of the relaxation, in eV, and then these last iterations.

```
   1 F= -.25608481E+04 E0= -.25608481E+04  d E =-.371174E-19  mag=    -5.0000
   1 F= -.25612269E+04 E0= -.25612269E+04  d E =-.256123E+04  mag=    -5.0000
   2 F= -.25612493E+04 E0= -.25612493E+04  d E =-.256125E+04  mag=    -5.0000
   3 F= -.25612529E+04 E0= -.25612529E+04  d E =-.256125E+04  mag=    -5.0000
   4 F= -.25612502E+04 E0= -.25612502E+04  d E =-.256125E+04  mag=    -5.0000
   5 F= -.25612531E+04 E0= -.25612531E+04  d E =-.256125E+04  mag=    -5.0000
   6 F= -.25612513E+04 E0= -.25612513E+04  d E =-.256125E+04  mag=    -5.0000
   7 F= -.25612548E+04 E0= -.25612548E+04  d E =-.256125E+04  mag=    -5.0000
   8 F= -.25612553E+04 E0= -.25612553E+04  d E =-.256126E+04  mag=    -5.0000
   9 F= -.25612554E+04 E0= -.25612554E+04  d E =-.256126E+04  mag=    -5.0000
  10 F= -.25612550E+04 E0= -.25612550E+04  d E =-.256125E+04  mag=    -5.0000
   1 F= -.25612559E+04 E0= -.25612559E+04  d E =-.958541E-20  mag=    -5.0000

       N       E                     dE             d eps       ncg     rms          rms(c)
...
DAV:   4    -0.256125419064E+04    0.23916E-01   -0.14254E-01  1968   0.801E-01    0.352E-01
DAV:   5    -0.256125795261E+04   -0.37620E-02   -0.48615E-02  2464   0.376E-01    0.456E-01
DAV:   6    -0.256125744075E+04    0.51186E-03   -0.35380E-03  1952   0.144E-01    0.279E-01
DAV:   7    -0.256125622266E+04    0.12181E-02   -0.28780E-03  1672   0.151E-01    0.195E-01
DAV:   8    -0.256125586178E+04    0.36088E-03   -0.25326E-03  1888   0.129E-01    0.548E-02
DAV:   9    -0.256125587484E+04   -0.13056E-04   -0.86414E-04  1376   0.559E-02
   1 F= -.25612559E+04 E0= -.25612559E+04  d E =-.958541E-20  mag=    -5.0000

  free  energy   TOTEN  =     -2561.25587484 eV
  energy  without entropy=    -2561.25587484  energy(sigma->0) =    -2561.25587484
```

At this charge every ion could keep its nominal one. It started from the perfect crystal's positions, slightly shaken. In 12 steps F fell by 0.41 eV, E0 ended at −2561.2559 eV, and the largest force ended at 0.031 eV/Å. The cell's moment is −5.00 μB, against 0.00 without the defect. The relaxation and the second sampling of k took 95 min of wall time on 16 CPU cores.

Its atoms are Mg 1, Cl 2 to 9, Sc 10 to 13, Fe 14 to 16, Br 17 to 64 and Tl 65 to 96. These are the relaxed atoms nearest to the defect, and any others that moved far, with the moments that VASP found in their spheres.

| Atom | From the defect (Å) | Offset x, y, z (Å) | Moved (Å) | Moment (μB) |
|---|---|---|---|---|
| Mg1 (the defect's) | 0.00 | 0.00 0.00 0.00 | 0.04 | 0.00 |
| Br27 | 2.64 | −1.39 1.62 1.56 | 0.14 | 0.00 |
| Br57 | 2.66 | 2.17 1.47 0.42 | 0.12 | 0.00 |
| Br55 | 2.66 | 1.53 −1.76 −1.28 | 0.10 | 0.00 |
| Br26 | 2.67 | −2.03 −1.46 −0.93 | 0.15 | 0.00 |
| Br22 | 2.72 | −0.40 1.55 −2.20 | 0.12 | 0.00 |
| Br20 | 2.73 | 0.18 −1.66 2.17 | 0.16 | 0.00 |
| Tl84 | 4.07 | 3.44 −1.11 1.87 | 0.14 | 0.00 |
| Tl68 | 4.10 | −3.45 −1.15 1.88 | 0.10 | 0.00 |
| Tl83 | 4.15 | −0.45 −1.28 −3.92 | 0.09 | 0.00 |
| Tl86 | 4.19 | 3.09 0.62 −2.77 | 0.12 | 0.00 |
| Tl78 | 4.20 | −0.34 −4.18 0.09 | 0.10 | 0.00 |
| Tl79 | 4.41 | −2.56 3.52 −0.73 | 0.05 | 0.00 |
| Tl76 | 4.52 | 1.00 3.58 2.58 | 0.06 | 0.00 |

VASP's levels round the last filled one were these, in eV.

```
 spin component 1
 k-point     1 :       0.2300   -0.1050   -0.2500
  band No.  band energies     occupation
    432       0.9584      1.00000
    433       1.0070      1.00000
    434       1.0209      1.00000
    435       1.0533      1.00000
    436       1.0928      1.00000
    437       1.1335      1.00000
    438       2.6685      0.00000
    439       2.6731      0.00000
    440       2.6851      0.00000
    441       2.6959      0.00000
    442       2.6980      0.00000
    443       2.7200      0.00000
 spin component 2
 k-point     1 :       0.2300   -0.1050   -0.2500
  band No.  band energies     occupation
    437       0.9577      1.00000
    438       0.9883      1.00000
    439       1.0130      1.00000
    440       1.0630      1.00000
    441       1.0954      1.00000
    442       1.1339      1.00000
    443       2.7426      0.00000
    444       2.7451      0.00000
    445       2.7796      0.00000
    446       2.8056      0.00000
    447       2.8571      0.00000
    448       4.3145      0.00000
```

The mean potential at the atoms differs from the perfect cell's so that −0.007 eV is added to each, and the perfect cell's highest filled level, 1.111 eV, is taken away. The shares are from VASP's projections on the atoms.

| Spin | Band | Level (eV) | Filling | Atoms spanned | Largest shares |
|---|---|---|---|---|---|
| up | 437 | 0.02 | 1.00 | 39.6 | Tl68 6%, Tl69 5%, Br20 5% |
| up | 438 | 1.55 | 0.00 | 2.7 | Fe14 49%, Fe16 34%, Br18 4% |
| down | 442 | 0.02 | 1.00 | 38.4 | Tl69 5%, Tl84 5%, Br20 5% |
| down | 443 | 1.62 | 0.00 | 1.6 | Fe15 78%, Br44 6%, Br46 6% |

VASP's potentials at the atoms were these, in eV.

```
       1 -42.6115       2 -96.3302       3 -96.3827       4 -96.3610       5 -96.3568
       6 -96.3441       7 -96.3704       8 -96.3392       9 -96.3843      10 -53.9204
      11 -53.9332      12 -53.9373      13 -53.9550      14 -55.4169      15 -55.3527
      16 -55.4104      17 -67.8095      18 -67.8965      19 -67.8213      20 -67.4773
      21 -67.8000      22 -67.5022      23 -67.8306      24 -67.8951      25 -67.7644
      26 -67.5089      27 -67.5822      28 -67.7869      29 -67.9157      30 -67.9189
      31 -67.8714      32 -67.8918      33 -67.8913      34 -67.9387      35 -67.8940
      36 -68.0278      37 -67.3947      38 -67.3207      39 -67.3861      40 -67.3515
      41 -67.8425      42 -67.8857      43 -67.8455      44 -67.8464      45 -67.8186
      46 -67.8490      47 -67.8523      48 -67.8945      49 -67.7758      50 -67.8926
      51 -67.9887      52 -67.7655      53 -67.9200      54 -67.9334      55 -67.4888
      56 -67.9073      57 -67.4895      58 -67.9418      59 -67.9105      60 -68.0110
      61 -67.3756      62 -67.3301      63 -67.3993      64 -67.3370      65 -92.3854
      66 -92.5368      67 -92.4352      68 -92.2597      69 -92.2842      70 -92.4407
      71 -92.4899      72 -92.3642      73 -92.6070      74 -92.6527      75 -92.6315
      76 -92.5546      77 -92.5717      78 -92.4256      79 -92.4825      80 -92.5280
      81 -92.3875      82 -92.4979      83 -92.3744      84 -92.2594      85 -92.3598
      86 -92.4418      87 -92.4999      88 -92.3633      89 -92.5723      90 -92.5986
      91 -92.5733      92 -92.6659      93 -92.5594      94 -92.5292      95 -92.5014
      96 -92.5421
```

The point-charge model gives +0.090 eV for the images. Beyond 7.11 Å the 52 far atoms' potentials differ from the model's by +0.002 V, with a scatter of 0.015 V. So E_corr = 0.090 − (−1)(0.002) = +0.092 eV.

E_defect − E_perfect = −2561.2559 − (−2569.5917) = 8.336 eV.

With the second sampling of k the same atoms gave this.

```
   1 F= -.25611812E+04 E0= -.25611812E+04  d E =-.622373E-12  mag=    -5.0000
```

There the difference is −2561.1812 − (−2569.5137) = 8.332 eV. The error bar is √(0.003² + 0.015² + 0.003²), which is rounded to 0.02 eV.

Against the pure elements, with E_F = 0, E_f = 8.336 + (0.092) + (−12.375) − (−4.028) + (−1)(1.107) = −1.03 ± 0.02 eV. It becomes −1.03 + (−2.89) − (−4.92) = 1.00 eV when fixed by the rival phases.

##### Its transition levels

Only charge −1 counts as a state of its own, so no level is found.

#### The H interstitial, from void 42

##### Charge +1

VASP printed this energy after each step of the relaxation, in eV, and then these last iterations.

```
   1 F= -.25746487E+04 E0= -.25746487E+04  d E =-.369297E-15  mag=    -0.0000
   1 F= -.25747260E+04 E0= -.25747260E+04  d E =-.257473E+04  mag=     0.0000
   2 F= -.25747521E+04 E0= -.25747521E+04  d E =-.257475E+04  mag=    -0.0000
   3 F= -.25747630E+04 E0= -.25747630E+04  d E =-.257476E+04  mag=    -0.0000
   4 F= -.25747652E+04 E0= -.25747652E+04  d E =-.257477E+04  mag=     0.0000
   5 F= -.25747496E+04 E0= -.25747496E+04  d E =-.257475E+04  mag=     0.0000
   6 F= -.25747664E+04 E0= -.25747664E+04  d E =-.257477E+04  mag=     0.0000
   7 F= -.25747578E+04 E0= -.25747578E+04  d E =-.257476E+04  mag=    -0.0000
   8 F= -.25747689E+04 E0= -.25747689E+04  d E =-.257477E+04  mag=    -0.0000
   9 F= -.25747638E+04 E0= -.25747638E+04  d E =-.257476E+04  mag=     0.0000
  10 F= -.25747715E+04 E0= -.25747715E+04  d E =-.257477E+04  mag=     0.0000
   1 F= -.25747720E+04 E0= -.25747720E+04  d E =-.339149E-15  mag=    -0.0000
   1 F= -.25747501E+04 E0= -.25747501E+04  d E =-.332733E-18  mag=    -0.0000
   1 F= -.25747719E+04 E0= -.25747719E+04  d E =-.534560E-15  mag=    -0.0000

       N       E                     dE             d eps       ncg     rms          rms(c)
...
DAV:   9    -0.257478461800E+04    0.50129E-02   -0.10540E-01  2528   0.604E-01    0.654E-01
DAV:  10    -0.257478404671E+04    0.57129E-03   -0.23103E-02  2192   0.216E-01    0.540E-01
DAV:  11    -0.257477470443E+04    0.93423E-02   -0.14323E-02  2264   0.366E-01    0.354E-01
DAV:  12    -0.257477051272E+04    0.41917E-02   -0.36803E-02  2352   0.476E-01    0.265E-01
DAV:  13    -0.257477199173E+04   -0.14790E-02   -0.17461E-02  2096   0.196E-01    0.215E-01
DAV:  14    -0.257477185141E+04    0.14032E-03   -0.16433E-03  1792   0.777E-02
   1 F= -.25747719E+04 E0= -.25747719E+04  d E =-.534560E-15  mag=    -0.0000

  free  energy   TOTEN  =     -2574.77185141 eV
  energy  without entropy=    -2574.77185141  energy(sigma->0) =    -2574.77185141
```

At this charge every ion could keep its nominal one. It started from PET-MAD's structure, slightly shaken. In 14 steps F fell by 0.12 eV, E0 ended at −2574.7719 eV, and the largest force ended at 0.036 eV/Å. The cell's moment is 0.00 μB, against 0.00 without the defect. The relaxation and the second sampling of k took 85 min of wall time on 16 CPU cores.

Its atoms are H 1, Cl 2 to 9, Sc 10 to 13, Fe 14 to 17, Br 18 to 65 and Tl 66 to 97. These are the relaxed atoms nearest to the defect, and any others that moved far, with the moments that VASP found in their spheres.

| Atom | From the defect (Å) | Offset x, y, z (Å) | Moved (Å) | Moment (μB) |
|---|---|---|---|---|
| H1 (the defect's) | 0.00 | 0.00 0.00 0.00 |  | 0.00 |
| Br38 | 1.60 | 0.80 −1.15 0.76 | 0.39 | 0.00 |
| Br54 | 1.84 | −1.01 1.25 −0.89 | 0.12 | −0.07 |
| Tl88 | 3.01 | 1.09 2.00 1.98 | 0.34 | 0.00 |
| Tl81 | 3.13 | 1.08 −1.37 −2.59 | 0.36 | 0.00 |
| Br35 | 3.25 | 2.45 1.64 −1.36 | 0.05 | −0.11 |
| Tl92 | 3.40 | −3.04 −1.51 −0.26 | 0.25 | 0.00 |
| Br24 | 3.77 | −2.81 0.79 2.40 | 0.03 | 0.00 |
| Fe15 | 3.78 | 0.53 3.01 −2.23 | 0.06 | −4.04 |
| Cl8 | 4.17 | −0.94 −3.96 −0.91 | 0.04 | 0.00 |
| Br25 | 4.51 | 0.26 1.45 −4.26 | 0.04 | −0.10 |
| Br19 | 4.59 | 0.83 4.52 −0.13 | 0.02 | −0.09 |
| Tl83 | 4.63 | −2.75 3.67 0.65 | 0.09 | 0.00 |
| Tl96 | 4.72 | 2.25 −1.35 3.92 | 0.04 | 0.01 |

VASP's levels round the last filled one were these, in eV.

```
 spin component 1
 k-point     1 :       0.2300   -0.1050   -0.2500
  band No.  band energies     occupation
    437       0.9459      1.00000
    438       0.9843      1.00000
    439       1.0258      1.00000
    440       1.0635      1.00000
    441       1.0780      1.00000
    442       1.1287      1.00000
    443       2.6377      0.00000
    444       2.6460      0.00000
    445       2.6709      0.00000
    446       2.7260      0.00000
    447       2.7356      0.00000
    448       2.7543      0.00000
 spin component 2
 k-point     1 :       0.2300   -0.1050   -0.2500
  band No.  band energies     occupation
    437       0.9462      1.00000
    438       0.9869      1.00000
    439       1.0175      1.00000
    440       1.0730      1.00000
    441       1.0828      1.00000
    442       1.1294      1.00000
    443       2.7353      0.00000
    444       2.7475      0.00000
    445       2.7548      0.00000
    446       2.7676      0.00000
    447       2.7707      0.00000
    448       2.7848      0.00000
```

The mean potential at the atoms differs from the perfect cell's so that +0.002 eV is added to each, and the perfect cell's highest filled level, 1.111 eV, is taken away. The shares are from VASP's projections on the atoms.

| Spin | Band | Level (eV) | Filling | Atoms spanned | Largest shares |
|---|---|---|---|---|---|
| up | 442 | 0.02 | 1.00 | 41.1 | Tl85 7%, Br65 6%, Br63 4% |
| up | 443 | 1.53 | 0.00 | 1.5 | Fe15 80%, Br37 5%, Br25 3% |
| down | 442 | 0.02 | 1.00 | 38.4 | Tl85 7%, Br65 6%, Br63 4% |
| down | 443 | 1.63 | 0.00 | 2.9 | Fe16 49%, Fe14 31%, Br45 4% |

VASP's potentials at the atoms were these, in eV.

```
       1 -38.5618       2 -96.2938       3 -96.3373       4 -96.3132       5 -96.3427
       6 -96.3254       7 -96.4001       8 -96.2428       9 -96.4449      10 -53.8813
      11 -53.9255      12 -53.8665      13 -53.9311      14 -55.3489      15 -55.4367
      16 -55.3549      17 -55.3614      18 -67.7516      19 -67.8733      20 -67.8206
      21 -67.8199      22 -67.8130      23 -67.8070      24 -67.7489      25 -67.8657
      26 -67.7223      27 -67.8580      28 -67.9462      29 -67.7484      30 -67.8556
      31 -67.8482      32 -67.8515      33 -67.8317      34 -67.8450      35 -67.9193
      36 -67.8594      37 -68.0837      38 -68.5062      39 -67.3918      40 -67.3377
      41 -67.2924      42 -67.7744      43 -67.8333      44 -67.7538      45 -67.8172
      46 -67.7371      47 -67.8433      48 -67.8453      49 -67.8433      50 -67.6966
      51 -67.8736      52 -67.9788      53 -67.7677      54 -68.3245      55 -67.9164
      56 -67.8872      57 -67.8342      58 -67.8515      59 -67.8565      60 -67.9085
      61 -67.9706      62 -67.3730      63 -67.2926      64 -67.3258      65 -67.2748
      66 -92.3057      67 -92.4440      68 -92.3525      69 -92.2198      70 -92.2843
      71 -92.3994      72 -92.3897      73 -92.2941      74 -92.5250      75 -92.6094
      76 -92.6869      77 -92.5718      78 -92.4971      79 -92.4232      80 -92.4859
      81 -92.5956      82 -92.3071      83 -92.4635      84 -92.3501      85 -92.2117
      86 -92.2628      87 -92.6079      88 -92.5458      89 -92.2835      90 -92.5298
      91 -92.5355      92 -92.6221      93 -92.5912      94 -92.4672      95 -92.4051
      96 -92.6637      97 -92.4829
```

The point-charge model gives +0.090 eV for the images. Beyond 7.11 Å the 49 far atoms' potentials differ from the model's by −0.005 V, with a scatter of 0.021 V. So E_corr = 0.090 − (+1)(−0.005) = +0.095 eV.

E_defect − E_perfect = −2574.7719 − (−2569.5917) = −5.180 eV.

With the second sampling of k the same atoms gave this.

```
   1 F= -.25746942E+04 E0= -.25746942E+04  d E =-.533951E-12  mag=    -0.0000
```

There the difference is −2574.6942 − (−2569.5137) = −5.181 eV. The error bar is √(0.000² + 0.021² + 0.006²), which is rounded to 0.02 eV.

Against the pure elements, with E_F = 0, E_f = −5.180 + (0.095) − (−3.397) + (+1)(1.107) = −0.58 ± 0.02 eV. It becomes −0.58 − (−0.40) = −0.19 eV when fixed by the rival phases.

##### Charge 0

VASP printed this energy after each step of the relaxation, in eV, and then these last iterations.

```
   1 F= -.25724854E+04 E0= -.25724854E+04  d E =-.917216E-26  mag=     1.0022
   1 F= -.25727631E+04 E0= -.25727631E+04  d E =-.257276E+04  mag=     1.0000
   2 F= -.25728933E+04 E0= -.25728933E+04  d E =-.257289E+04  mag=     1.0000
   3 F= -.25729465E+04 E0= -.25729465E+04  d E =-.257295E+04  mag=     1.0000
   4 F= -.25729600E+04 E0= -.25729600E+04  d E =-.257296E+04  mag=     1.0000
   5 F= -.25729667E+04 E0= -.25729667E+04  d E =-.257297E+04  mag=     1.0000
   6 F= -.25729716E+04 E0= -.25729716E+04  d E =-.257297E+04  mag=     1.0000
   7 F= -.25729403E+04 E0= -.25729403E+04  d E =-.257294E+04  mag=     1.0000
   8 F= -.25729750E+04 E0= -.25729750E+04  d E =-.257297E+04  mag=     1.0000
   9 F= -.25729764E+04 E0= -.25729764E+04  d E =-.257298E+04  mag=     1.0000
  10 F= -.25729770E+04 E0= -.25729770E+04  d E =-.257298E+04  mag=     1.0000
  11 F= -.25729781E+04 E0= -.25729781E+04  d E =-.257298E+04  mag=     1.0000
  12 F= -.25729786E+04 E0= -.25729786E+04  d E =-.257298E+04  mag=     1.0000
   1 F= -.25729789E+04 E0= -.25729789E+04  d E =-.339696E-16  mag=     1.0000

       N       E                     dE             d eps       ncg     rms          rms(c)
...
DAV:   5    -0.257298425758E+04   -0.22608E-01   -0.31495E-01  2488   0.964E-01    0.123E+00
DAV:   6    -0.257298491784E+04   -0.66026E-03   -0.29471E-02  2520   0.330E-01    0.786E-01
DAV:   7    -0.257298027042E+04    0.46474E-02   -0.10316E-02  2056   0.230E-01    0.658E-01
DAV:   8    -0.257297876556E+04    0.15049E-02   -0.11603E-02  2184   0.224E-01    0.175E-01
DAV:   9    -0.257297892318E+04   -0.15762E-03   -0.30529E-03  1840   0.101E-01    0.194E-01
DAV:  10    -0.257297889802E+04    0.25168E-04   -0.18982E-04  1000   0.424E-02
   1 F= -.25729789E+04 E0= -.25729789E+04  d E =-.339696E-16  mag=     1.0000

  free  energy   TOTEN  =     -2572.97889802 eV
  energy  without entropy=    -2572.97889802  energy(sigma->0) =    -2572.97889802
```

It has 1 electron more than the nominal charges would give. It started from PET-MAD's structure, with the bonds round one or two ions bent to hold the extra charge, slightly shaken. In 14 steps F fell by 0.49 eV, E0 ended at −2572.9789 eV, and the largest force ended at 0.067 eV/Å. The cell's moment is 1.00 μB, against 0.00 without the defect. The relaxation and the second sampling of k took 113 min of wall time on 16 CPU cores.

Its atoms are H 1, Cl 2 to 9, Sc 10 to 13, Fe 14 to 17, Br 18 to 65 and Tl 66 to 97. These are the relaxed atoms nearest to the defect, and any others that moved far, with the moments that VASP found in their spheres.

| Atom | From the defect (Å) | Offset x, y, z (Å) | Moved (Å) | Moment (μB) |
|---|---|---|---|---|
| H1 (the defect's) | 0.00 | 0.00 0.00 0.00 |  | 0.00 |
| Br54 | 1.67 | −0.95 1.07 −0.85 | 0.28 | −0.02 |
| Br38 | 1.73 | 0.96 −1.18 0.83 | 0.31 | 0.00 |
| Tl88 | 3.02 | 1.19 1.98 1.95 | 0.32 | 0.00 |
| Tl81 | 3.08 | 1.16 −1.30 −2.54 | 0.32 | 0.00 |
| Br35 | 3.27 | 2.57 1.58 −1.28 | 0.12 | −0.04 |
| Tl92 | 3.36 | −2.98 −1.54 −0.24 | 0.28 | 0.00 |
| Br24 | 3.74 | −2.73 0.77 2.44 | 0.04 | 0.00 |
| Fe15 | 3.80 | 0.68 3.01 −2.23 | 0.13 | −3.68 |
| Cl8 | 4.14 | −0.86 −3.96 −0.88 | 0.05 | 0.00 |
| Tl83 | 4.48 | −2.49 3.67 0.64 | 0.13 | 0.00 |
| Br25 | 4.55 | 0.39 1.33 −4.34 | 0.13 | −0.02 |
| Br19 | 4.65 | 0.97 4.55 0.01 | 0.14 | −0.02 |
| Tl76 | 4.74 | 4.54 −1.38 −0.15 | 0.16 | 0.00 |

VASP's levels round the last filled one were these, in eV.

```
 spin component 1
 k-point     1 :       0.2300   -0.1050   -0.2500
  band No.  band energies     occupation
    438       0.9758      1.00000
    439       1.0206      1.00000
    440       1.0346      1.00000
    441       1.0564      1.00000
    442       1.1161      1.00000
    443       1.4855      1.00000
    444       2.7509      0.00000
    445       2.7527      0.00000
    446       2.7872      0.00000
    447       2.8085      0.00000
    448       2.8532      0.00000
    449       4.3257      0.00000
 spin component 2
 k-point     1 :       0.2300   -0.1050   -0.2500
  band No.  band energies     occupation
    437       0.9720      1.00000
    438       1.0205      1.00000
    439       1.0282      1.00000
    440       1.0711      1.00000
    441       1.0929      1.00000
    442       1.1469      1.00000
    443       2.6995      0.00000
    444       2.7090      0.00000
    445       2.7179      0.00000
    446       2.7316      0.00000
    447       2.7326      0.00000
    448       2.7515      0.00000
```

The mean potential at the atoms differs from the perfect cell's so that −0.032 eV is added to each, and the perfect cell's highest filled level, 1.111 eV, is taken away. The shares are from VASP's projections on the atoms.

| Spin | Band | Level (eV) | Filling | Atoms spanned | Largest shares |
|---|---|---|---|---|---|
| up | 443 | 0.34 | 1.00 | 1.9 | Fe15 71%, Br37 6%, Br25 4% |
| up | 444 | 1.61 | 0.00 | 1.3 | Fe17 87%, Br43 3%, Br49 3% |
| down | 442 | 0.00 | 1.00 | 35.8 | Tl89 6%, Br63 5%, Tl66 5% |
| down | 443 | 1.56 | 0.00 | 2.9 | Fe14 48%, Fe16 33%, Br23 4% |

E_defect − E_perfect = −2572.9789 − (−2569.5917) = −3.387 eV.

With the second sampling of k the same atoms gave this.

```
   1 F= -.25729083E+04 E0= -.25729083E+04  d E =-.110295E-16  mag=     1.0000
```

There the difference is −2572.9084 − (−2569.5137) = −3.395 eV. The error bar is √(0.007² + 0.002²), which is rounded to 0.01 eV.

Against the pure elements, with E_F = 0, E_f = −3.387 − (−3.397) = 0.01 ± 0.01 eV. It becomes 0.01 − (−0.40) = 0.41 eV when fixed by the rival phases.

##### Charge −1

VASP printed this energy after each step of the relaxation, in eV, and then these last iterations.

```
   1 F= -.25705451E+04 E0= -.25705451E+04  d E =-.687490E-18  mag=     0.0004
   1 F= -.25708881E+04 E0= -.25708881E+04  d E =-.257089E+04  mag=     0.0004
   2 F= -.25709840E+04 E0= -.25709840E+04  d E =-.257098E+04  mag=     0.0013
   3 F= -.25710509E+04 E0= -.25710509E+04  d E =-.257105E+04  mag=    -0.0001
   4 F= -.25710678E+04 E0= -.25710678E+04  d E =-.257107E+04  mag=     0.0006
   5 F= -.25710733E+04 E0= -.25710733E+04  d E =-.257107E+04  mag=    -0.0005
   6 F= -.25710763E+04 E0= -.25710763E+04  d E =-.257108E+04  mag=    -0.0007
   7 F= -.25710788E+04 E0= -.25710788E+04  d E =-.257108E+04  mag=    -0.0006
   8 F= -.25710808E+04 E0= -.25710808E+04  d E =-.257108E+04  mag=    -0.0009
   9 F= -.25710814E+04 E0= -.25710814E+04  d E =-.257108E+04  mag=    -0.0004
  10 F= -.25710806E+04 E0= -.25710806E+04  d E =-.257108E+04  mag=     0.0000
  11 F= -.25710826E+04 E0= -.25710826E+04  d E =-.257108E+04  mag=    -0.0002
  12 F= -.25710835E+04 E0= -.25710835E+04  d E =-.257108E+04  mag=    -0.0001
  13 F= -.25710847E+04 E0= -.25710847E+04  d E =-.257108E+04  mag=    -0.0001
  14 F= -.25710841E+04 E0= -.25710841E+04  d E =-.257108E+04  mag=    -0.0006
   1 F= -.25710858E+04 E0= -.25710858E+04  d E =-.265020E-15  mag=    -0.0000

       N       E                     dE             d eps       ncg     rms          rms(c)
DAV:   1    -0.257116973599E+04   -0.25712E+04   -0.49867E+00  1872   0.375E+00    0.316E+00
DAV:   2    -0.257113556914E+04    0.34167E-01   -0.28867E-01  2480   0.120E+00    0.184E+00
DAV:   3    -0.257109593159E+04    0.39638E-01   -0.59902E-02  2216   0.554E-01    0.108E+00
DAV:   4    -0.257108281060E+04    0.13121E-01   -0.10712E-01  1912   0.603E-01    0.397E-01
DAV:   5    -0.257108575175E+04   -0.29412E-02   -0.28662E-02  2576   0.282E-01    0.435E-01
DAV:   6    -0.257108578755E+04   -0.35804E-04   -0.19395E-03  1800   0.108E-01
   1 F= -.25710858E+04 E0= -.25710858E+04  d E =-.265020E-15  mag=    -0.0000

  free  energy   TOTEN  =     -2571.08578755 eV
  energy  without entropy=    -2571.08578755  energy(sigma->0) =    -2571.08578755
```

It has 2 electrons more than the nominal charges would give. It started from PET-MAD's structure, with the bonds round one or two ions bent to hold the extra charge, slightly shaken. In 16 steps F fell by 0.54 eV, E0 ended at −2571.0858 eV, and the largest force ended at 0.136 eV/Å. The cell's moment is 0.00 μB, against 0.00 without the defect. The relaxation and the second sampling of k took 116 min of wall time on 16 CPU cores.

Its atoms are H 1, Cl 2 to 9, Sc 10 to 13, Fe 14 to 17, Br 18 to 65 and Tl 66 to 97. These are the relaxed atoms nearest to the defect, and any others that moved far, with the moments that VASP found in their spheres.

| Atom | From the defect (Å) | Offset x, y, z (Å) | Moved (Å) | Moment (μB) |
|---|---|---|---|---|
| H1 (the defect's) | 0.00 | 0.00 0.00 0.00 |  | 0.00 |
| Br38 | 1.68 | 0.88 −1.17 0.83 | 0.36 | 0.00 |
| Br54 | 1.72 | −0.95 1.12 −0.89 | 0.25 | −0.02 |
| Tl88 | 3.01 | 1.17 1.98 1.94 | 0.29 | 0.00 |
| Tl81 | 3.08 | 1.18 −1.30 −2.54 | 0.33 | 0.00 |
| Br35 | 3.28 | 2.59 1.54 −1.28 | 0.19 | −0.02 |
| Tl92 | 3.37 | −3.01 −1.51 −0.22 | 0.29 | 0.00 |
| Br24 | 3.74 | −2.73 0.80 2.43 | 0.03 | 0.00 |
| Fe15 | 3.79 | 0.63 3.00 −2.22 | 0.10 | −3.69 |
| Cl8 | 4.14 | −0.89 −3.93 −0.93 | 0.07 | 0.00 |
| Tl83 | 4.51 | −2.56 3.66 0.59 | 0.07 | 0.00 |
| Br25 | 4.54 | 0.37 1.40 −4.30 | 0.09 | −0.03 |
| Br19 | 4.61 | 0.94 4.51 −0.06 | 0.09 | −0.03 |
| Tl76 | 4.74 | 4.54 −1.34 −0.17 | 0.19 | 0.00 |

VASP's levels round the last filled one were these, in eV.

```
 spin component 1
 k-point     1 :       0.2300   -0.1050   -0.2500
  band No.  band energies     occupation
    438       1.0174      1.00000
    439       1.0390      1.00000
    440       1.0769      1.00000
    441       1.0879      1.00000
    442       1.1408      1.00000
    443       1.4750      1.00000
    444       2.7153      0.00000
    445       2.7201      0.00000
    446       2.7531      0.00000
    447       2.7677      0.00000
    448       2.8203      0.00000
    449       4.2993      0.00000
 spin component 2
 k-point     1 :       0.2300   -0.1050   -0.2500
  band No.  band energies     occupation
    438       1.0125      1.00000
    439       1.0299      1.00000
    440       1.0787      1.00000
    441       1.0820      1.00000
    442       1.1271      1.00000
    443       1.5162      1.00000
    444       2.7289      0.00000
    445       2.7395      0.00000
    446       2.7611      0.00000
    447       2.7826      0.00000
    448       2.8303      0.00000
    449       4.2976      0.00000
```

The mean potential at the atoms differs from the perfect cell's so that −0.066 eV is added to each, and the perfect cell's highest filled level, 1.111 eV, is taken away. The shares are from VASP's projections on the atoms.

| Spin | Band | Level (eV) | Filling | Atoms spanned | Largest shares |
|---|---|---|---|---|---|
| up | 443 | 0.30 | 1.00 | 1.7 | Fe15 75%, Br35 5%, Br37 5% |
| up | 444 | 1.54 | 0.00 | 1.3 | Fe17 88%, Br43 3%, Br49 3% |
| down | 443 | 0.34 | 1.00 | 1.7 | Fe14 77%, Br28 3%, Br58 3% |
| down | 444 | 1.55 | 0.00 | 1.3 | Fe16 88%, Br45 3%, Br47 3% |

VASP's potentials at the atoms were these, in eV.

```
       1 -38.4351       2 -96.3397       3 -96.3569       4 -96.3759       5 -96.3413
       6 -96.3971       7 -96.4194       8 -96.2669       9 -96.4803      10 -53.9126
      11 -53.9336      12 -53.9408      13 -53.9647      14 -52.5991      15 -52.6891
      16 -55.3728      17 -55.3836      18 -67.7770      19 -67.6650      20 -67.8577
      21 -67.4864      22 -67.8259      23 -67.5144      24 -67.7926      25 -67.6477
      26 -67.7697      27 -67.6116      28 -67.6430      29 -67.7716      30 -67.9121
      31 -67.8965      32 -67.8922      33 -67.8759      34 -67.8870      35 -67.5168
      36 -67.8745      37 -67.6220      38 -68.2290      39 -67.4360      40 -67.3850
      41 -67.2944      42 -67.8594      43 -67.8634      44 -67.8172      45 -67.8337
      46 -67.8257      47 -67.8536      48 -67.8925      49 -67.8640      50 -67.7381
      51 -67.9111      52 -68.0134      53 -67.8043      54 -68.3404      55 -67.5506
      56 -67.6075      57 -67.8755      58 -67.5967      59 -67.9054      60 -67.9538
      61 -68.0044      62 -67.3857      63 -67.2829      64 -67.3274      65 -67.2993
      66 -92.2914      67 -92.4880      68 -92.4264      69 -92.2566      70 -92.3089
      71 -92.4439      72 -92.4443      73 -92.2974      74 -92.5981      75 -92.5499
      76 -92.7644      77 -92.5533      78 -92.5024      79 -92.4363      80 -92.4753
      81 -92.5842      82 -92.3882      83 -92.4839      84 -92.3906      85 -92.2630
      86 -92.3637      87 -92.5750      88 -92.5710      89 -92.3184      90 -92.5327
      91 -92.5741      92 -92.5760      93 -92.6280      94 -92.4936      95 -92.5057
      96 -92.6751      97 -92.5765
```

Fe14, 7.1 Å away, lies 2.8 V from the far atoms' median, and its moment has gone from 4.04 to 3.68 μB, so it holds a carrier. So the alignment leaves out Br21, Br27, Br28 and Br56.

The point-charge model gives +0.090 eV for the images. Beyond 7.11 Å the 45 remaining far atoms' potentials differ from the model's by −0.036 V, with a scatter of 0.034 V. So E_corr = 0.090 − (−1)(−0.036) = +0.055 eV.

E_defect − E_perfect = −2571.0858 − (−2569.5917) = −1.494 eV.

With the second sampling of k the same atoms gave this.

```
   1 F= -.25710229E+04 E0= -.25710229E+04  d E =-.152023E-20  mag=     0.0000
```

There the difference is −2571.0229 − (−2569.5137) = −1.509 eV. The error bar is √(0.015² + 0.034² + 0.006²), which is rounded to 0.04 eV.

Against the pure elements, with E_F = 0, E_f = −1.494 + (0.055) − (−3.397) + (−1)(1.107) = 0.85 ± 0.04 eV. It becomes 0.85 − (−0.40) = 1.25 eV when fixed by the rival phases.

##### Charge −1, another start, started in void 1, away from the host's anions

VASP printed this energy after each step of the relaxation, in eV, and then these last iterations.

```
   1 F= -.25686687E+04 E0= -.25686687E+04  d E =-.191050E-33  mag=     0.0000
   1 F= -.25690192E+04 E0= -.25690192E+04  d E =-.256902E+04  mag=     0.0000
   2 F= -.25690348E+04 E0= -.25690348E+04  d E =-.256903E+04  mag=     0.0000
   3 F= -.25690469E+04 E0= -.25690469E+04  d E =-.256905E+04  mag=     0.0000
   4 F= -.25690599E+04 E0= -.25690599E+04  d E =-.256906E+04  mag=     0.0000
   5 F= -.25690638E+04 E0= -.25690638E+04  d E =-.256906E+04  mag=     0.0000
   6 F= -.25690086E+04 E0= -.25690086E+04  d E =-.256901E+04  mag=    -0.0000
   7 F= -.25690639E+04 E0= -.25690639E+04  d E =-.256906E+04  mag=     0.0000
   8 F= -.25690494E+04 E0= -.25690494E+04  d E =-.256905E+04  mag=     0.0000
   9 F= -.25690679E+04 E0= -.25690679E+04  d E =-.256907E+04  mag=     0.0000
  10 F= -.25690577E+04 E0= -.25690577E+04  d E =-.256906E+04  mag=     0.0000
  11 F= -.25690826E+04 E0= -.25690826E+04  d E =-.256908E+04  mag=     0.0000
  12 F= -.25690896E+04 E0= -.25690896E+04  d E =-.256909E+04  mag=    -0.0000
  13 F= -.25690861E+04 E0= -.25690861E+04  d E =-.256909E+04  mag=    -0.0000
  14 F= -.25690399E+04 E0= -.25690399E+04  d E =-.256904E+04  mag=    -0.0000
  15 F= -.25691275E+04 E0= -.25691275E+04  d E =-.256913E+04  mag=    -0.0000
  16 F= -.25691094E+04 E0= -.25691094E+04  d E =-.256911E+04  mag=     0.0000
  17 F= -.25691407E+04 E0= -.25691407E+04  d E =-.256914E+04  mag=     0.0000
  18 F= -.25691326E+04 E0= -.25691326E+04  d E =-.256913E+04  mag=    -0.0000
  19 F= -.25691503E+04 E0= -.25691503E+04  d E =-.256915E+04  mag=    -0.0000
  20 F= -.25690264E+04 E0= -.25690264E+04  d E =-.256903E+04  mag=    -0.0000
  21 F= -.25691552E+04 E0= -.25691552E+04  d E =-.256916E+04  mag=    -0.0000
  22 F= -.25691575E+04 E0= -.25691575E+04  d E =-.256916E+04  mag=    -0.0000
  23 F= -.25688574E+04 E0= -.25688574E+04  d E =-.256886E+04  mag=     0.0000
  24 F= -.25691466E+04 E0= -.25691466E+04  d E =-.256915E+04  mag=     0.0000
  25 F= -.25691460E+04 E0= -.25691460E+04  d E =-.256915E+04  mag=     0.0000
  26 F= -.25691559E+04 E0= -.25691559E+04  d E =-.256916E+04  mag=     0.0000
   1 F= -.25691564E+04 E0= -.25691564E+04  d E =-.353269E-18  mag=     0.0000
   1 F= -.25691540E+04 E0= -.25691540E+04  d E =-.605809E-33  mag=     0.0001
   1 F= -.25691622E+04 E0= -.25691622E+04  d E =-.256916E+04  mag=    -0.0000
   1 F= -.25691646E+04 E0= -.25691646E+04  d E =-.475443E-17  mag=    -0.0000
   1 F= -.25669117E+04 E0= -.25669117E+04  d E =-.683657E-12  mag=     8.0018
   1 F= -.25691617E+04 E0= -.25691617E+04  d E =-.196123E-75  mag=    10.0035
   1 F= -.25691648E+04 E0= -.25691648E+04  d E =-.339746E-20  mag=    10.0000
   1 F= -.25690089E+04 E0= -.25690089E+04  d E =-.475483E-18  mag=     9.9993
   1 F= -.25691638E+04 E0= -.25691638E+04  d E =-.258662E-11  mag=    10.0064
   1 F= -.25691659E+04 E0= -.25691659E+04  d E =-.692815E-75  mag=    10.0000

       N       E                     dE             d eps       ncg     rms          rms(c)
...
DAV:   9    -0.256916641755E+04    0.16184E-02   -0.29309E-02  2592   0.364E-01    0.371E-01
DAV:  10    -0.256916693891E+04   -0.52137E-03   -0.84510E-03  1872   0.133E-01    0.257E-01
DAV:  11    -0.256916573093E+04    0.12080E-02   -0.28785E-03  1768   0.159E-01    0.234E-01
DAV:  12    -0.256916567944E+04    0.51493E-04   -0.62303E-03  2336   0.153E-01    0.125E-01
DAV:  13    -0.256916594749E+04   -0.26805E-03   -0.25978E-03  1592   0.821E-02    0.108E-01
DAV:  14    -0.256916594986E+04   -0.23670E-05   -0.11406E-04   960   0.351E-02
   1 F= -.25691659E+04 E0= -.25691659E+04  d E =-.692815E-75  mag=    10.0000

  free  energy   TOTEN  =     -2569.16594986 eV
  energy  without entropy=    -2569.16594986  energy(sigma->0) =    -2569.16594986
```

It has 2 electrons more than the nominal charges would give. It started from the perfect crystal's positions, slightly shaken. In 37 steps F fell by 0.50 eV, E0 ended at −2569.1660 eV, and the largest force ended at 0.024 eV/Å. The cell's moment is 10.00 μB, against 0.00 without the defect. The last 9 of those steps, a run of their own, and the second sampling of k took 61 min of wall time on 16 CPU cores.

Its atoms are H 1, Cl 2 to 9, Sc 10 to 13, Fe 14 to 17, Br 18 to 65 and Tl 66 to 97. These are the relaxed atoms nearest to the defect, and any others that moved far, with the moments that VASP found in their spheres.

| Atom | From the defect (Å) | Offset x, y, z (Å) | Moved (Å) | Moment (μB) |
|---|---|---|---|---|
| H1 (the defect's) | 0.00 | 0.00 0.00 0.00 |  | −0.27 |
| Tl93 | 1.98 | −1.96 0.21 −0.12 | 0.20 | −0.16 |
| Br22 | 3.19 | −0.72 −2.60 1.69 | 0.04 | 0.00 |
| Br25 | 3.28 | −0.70 2.81 1.55 | 0.14 | −0.02 |
| Br34 | 3.31 | −1.07 −2.10 −2.32 | 0.00 | 0.10 |
| Br28 | 3.48 | 2.60 −1.93 −1.29 | 0.01 | 0.10 |
| Br29 | 3.52 | −1.06 2.27 −2.47 | 0.05 | 0.00 |
| Br36 | 3.55 | 2.53 2.12 −1.30 | 0.01 | 0.00 |
| Tl81 | 3.58 | −0.21 0.25 3.57 | 0.13 | 0.00 |
| Tl80 | 3.74 | 1.36 0.08 −3.48 | 0.02 | 0.01 |
| Br39 | 3.94 | 3.06 0.08 2.48 | 0.06 | 0.00 |
| Br63 | 4.56 | −3.81 0.10 2.50 | 0.21 | −0.03 |
| Tl70 | 4.68 | 3.02 −3.06 1.85 | 0.03 | 0.00 |
| Tl69 | 4.74 | 0.36 −4.65 −0.83 | 0.03 | 0.00 |
| Fe15 | 5.84 | −0.50 4.45 3.74 | 0.04 | −3.68 |

VASP's levels round the last filled one were these, in eV.

```
 spin component 1
 k-point     1 :       0.2300   -0.1050   -0.2500
  band No.  band energies     occupation
    443       0.9951      1.00000
    444       1.0245      1.00000
    445       1.0575      1.00000
    446       1.0704      1.00000
    447       1.1142      1.00000
    448       1.5146      1.00000
    449       3.0277      0.00000
    450       4.3263      0.00000
    451       4.3468      0.00000
    452       4.3681      0.00000
    453       4.3781      0.00000
    454       4.3888      0.00000
 spin component 2
 k-point     1 :       0.2300   -0.1050   -0.2500
  band No.  band energies     occupation
    433       1.0104      1.00000
    434       1.0378      1.00000
    435       1.0733      1.00000
    436       1.0951      1.00000
    437       1.1339      1.00000
    438       1.3067      1.00000
    439       2.6705      0.00000
    440       2.6887      0.00000
    441       2.7020      0.00000
    442       2.7084      0.00000
    443       2.7203      0.00000
    444       2.7325      0.00000
```

The mean potential at the atoms differs from the perfect cell's so that −0.037 eV is added to each, and the perfect cell's highest filled level, 1.111 eV, is taken away. The shares are from VASP's projections on the atoms.

| Spin | Band | Level (eV) | Filling | Atoms spanned | Largest shares |
|---|---|---|---|---|---|
| up | 448 | 0.37 | 1.00 | 1.6 | Fe15 79%, Br55 5%, Br25 3% |
| up | 449 | 1.88 | 0.00 | 3.5 | Tl93 43%, H1 30%, Br63 6% |
| down | 438 | 0.16 | 1.00 | 7.5 | Tl93 29%, Br63 16%, H1 11% |
| down | 439 | 1.52 | 0.00 | 4.8 | Fe14 32%, Fe16 26%, Fe17 19% |

VASP's potentials at the atoms were these, in eV.

```
       1 -36.0106       2 -96.3587       3 -96.3514       4 -96.3673       5 -96.3226
       6 -96.3737       7 -96.3349       8 -96.3709       9 -96.3533      10 -53.9091
      11 -53.9122      12 -53.9410      13 -53.9269      14 -55.3897      15 -52.5716
      16 -55.3831      17 -55.3536      18 -67.7875      19 -67.5164      20 -67.8346
      21 -67.8893      22 -67.8079      23 -67.8890      24 -67.8188      25 -67.4972
      26 -67.7680      27 -67.9209      28 -68.0302      29 -67.7899      30 -67.8658
      31 -67.8818      32 -67.8945      33 -67.8867      34 -67.9066      35 -67.5454
      36 -67.9064      37 -67.7261      38 -67.3765      39 -67.3478      40 -67.3879
      41 -67.3244      42 -67.8288      43 -67.8345      44 -67.8382      45 -67.8854
      46 -67.8215      47 -67.8686      48 -67.8394      49 -67.8370      50 -67.7639
      51 -67.9348      52 -67.9989      53 -67.7654      54 -67.6215      55 -67.4898
      56 -67.8942      57 -67.8952      58 -67.9218      59 -67.8860      60 -67.8741
      61 -67.9829      62 -67.3917      63 -67.4014      64 -67.3656      65 -67.3149
      66 -92.3170      67 -92.4414      68 -92.4757      69 -92.3574      70 -92.3666
      71 -92.5175      72 -92.4461      73 -92.2596      74 -92.6128      75 -92.5574
      76 -92.6108      77 -92.6381      78 -92.4851      79 -92.5188      80 -92.5671
      81 -92.4377      82 -92.3582      83 -92.4460      84 -92.4796      85 -92.3512
      86 -92.3755      87 -92.4789      88 -92.3712      89 -92.2344      90 -92.5763
      91 -92.6629      92 -92.5891      93 -92.7681      94 -92.4998      95 -92.5388
      96 -92.5476      97 -92.5640
```

Fe15, 5.8 Å away, lies 2.8 V from the far atoms' median, and its moment has gone from −4.04 to −3.68 μB, so it holds a carrier. So the alignment leaves out Br19 and Br55.

The point-charge model gives +0.090 eV for the images. Beyond 7.11 Å the 39 remaining far atoms' potentials differ from the model's by −0.026 V, with a scatter of 0.036 V. So E_corr = 0.090 − (−1)(−0.026) = +0.064 eV.

E_defect − E_perfect = −2569.1660 − (−2569.5917) = 0.426 eV.

With the second sampling of k the same atoms gave this.

```
   1 F= -.25690892E+04 E0= -.25690892E+04  d E =-.350733E-40  mag=     9.9999
```

There the difference is −2569.0892 − (−2569.5137) = 0.424 eV. The error bar is √(0.001² + 0.036² + 0.001²), which is rounded to 0.04 eV.

Against the pure elements, with E_F = 0, E_f = 0.426 + (0.064) − (−3.397) + (−1)(1.107) = 2.78 ± 0.04 eV. It becomes 2.78 − (−0.40) = 3.18 eV when fixed by the rival phases. The first start shown for this charge has a formation energy lower by 1.929 eV, and that one counts.

##### Its transition levels

Its lowest states cross where E_F = (0.01 − (−0.58))/1 = 0.59 eV, from +1 to 0 and E_F = (0.85 − (0.01))/1 = 0.84 eV, from 0 to −1.

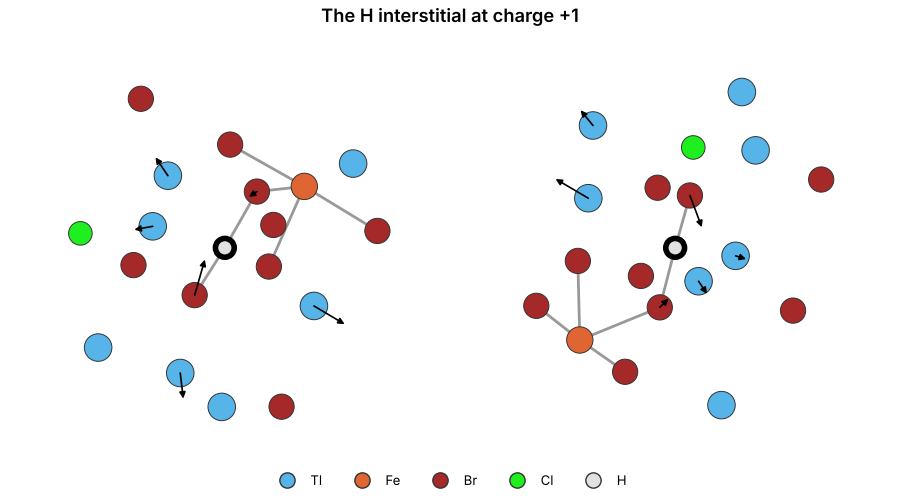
The relaxed atoms within 5.0 Å of the H interstitial at charge +1, in two views. The defect's own atom has a thick black ring. An arrow starts at an atom's new place and shows the move that brought it there, 3 times enlarged, where that is over 0.1 Å.

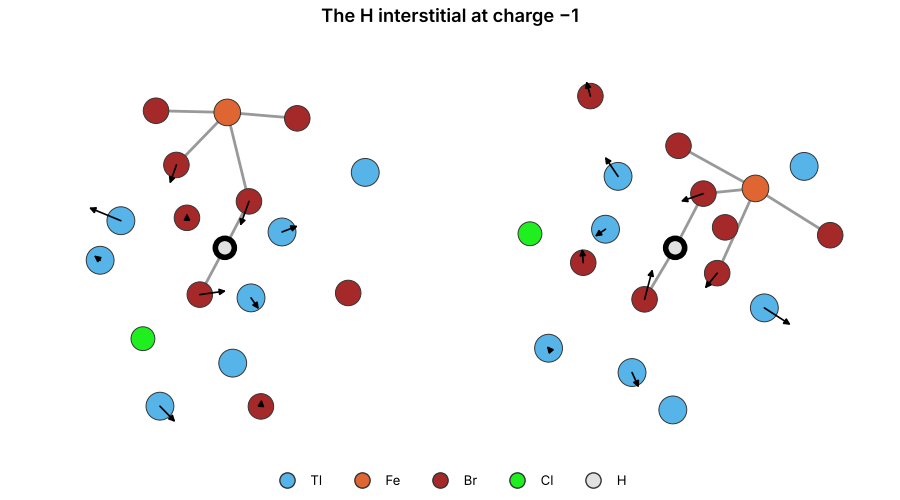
The relaxed atoms within 4.9 Å of the H interstitial at charge −1, in two views. The defect's own atom has a thick black ring. An arrow starts at an atom's new place and shows the move that brought it there, 3 times enlarged, where that is over 0.1 Å.

### All the dopants' energies

| Dopant | Charge | fixed by the rival phases (eV) | Error bar (eV) |
|---|---|---|---|
| Zn-on-Sc substitute | +1 | 0.39 | 0.05 |
| Zn-on-Sc substitute | 0 | 0.87 | 0.01 |
| Zn-on-Sc substitute | −1 | 1.03 | 0.02 |
| Se-on-Br substitute | +1 | 1.02 | 0.05 |
| Se-on-Br substitute | 0 | 1.65 | 0.01 |
| Se-on-Br substitute | −1 | 2.63 | 0.12 |
| Zr-on-Sc substitute | +1 | −0.60 | 0.02 |
| Zr-on-Sc substitute | 0 | 0.08 | 0.01 |
| Zr-on-Sc substitute | −1 | 0.91 | 0.05 |
| S-on-Cl substitute | +1 | 1.32 | 0.05 |
| S-on-Cl substitute | 0 | 1.94 | 0.01 |
| S-on-Cl substitute | −1 | 2.56 | 0.02 |
| Ti-on-Fe substitute | +1 | −0.54 | 0.02 |
| Ti-on-Fe substitute | 0 | 0.13 | 0.01 |
| Mg-on-Fe substitute | −1 | 1.00 | 0.02 |
| H interstitial | +1 | −0.19 | 0.02 |
| H interstitial | 0 | 0.41 | 0.01 |
| H interstitial | −1 | 1.25 | 0.04 |

These are for a Fermi level at the valence band's top. A value that stays negative at the crystal's own Fermi level means that the dopant would alloy with it, or form a compound that wasn't counted.

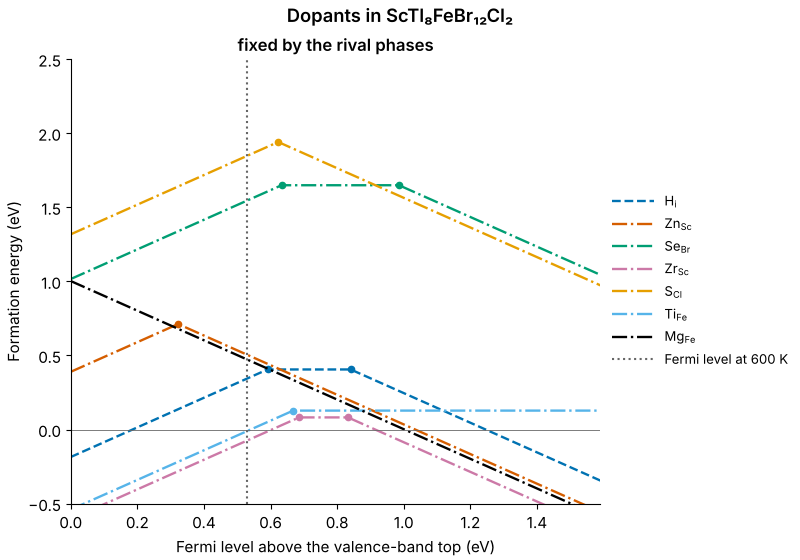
Each dopant's formation energy against the Fermi level, in the lowest of the charge states that gave an energy, at the chemical potentials that the neighbouring phases fix. A line's slope is the charge, and a dot is a transition level. Each dopant is as rich as its element and the binaries that were calculated allow, and its subscript is the site that it takes, or i between the sites. The dotted line is the Fermi level at which the undoped crystal is neutral at 600 K. Lines above 2.5 eV or below −0.5 eV are cut off.

| Dopant | Transition levels (eV above the valence band's top) |
|---|---|
| Zn-on-Sc substitute | (+1/−1) at 0.32 ± 0.03; at +1 a hole is mainly on a host Tl |
| Se-on-Br substitute | (+1/0) at 0.63 ± 0.04; (0/−1) at 0.99 ± 0.12; at −1 an electron is mainly on a host Fe |
| Zr-on-Sc substitute | (+1/0) at 0.69 ± 0.02; (0/−1) at 0.83 ± 0.04; at 0 the electron is mainly on a host Fe |
| S-on-Cl substitute | (+1/−1) at 0.62 ± 0.03 |
| Ti-on-Fe substitute | (+1/0) at 0.67 ± 0.02 (no energy for charge −1); at 0 the electron is mainly on a host Fe |
| Mg-on-Fe substitute | −1 throughout, of the charges tried |
| H interstitial | (+1/0) at 0.59 ± 0.02; (0/−1) at 0.84 ± 0.04 |

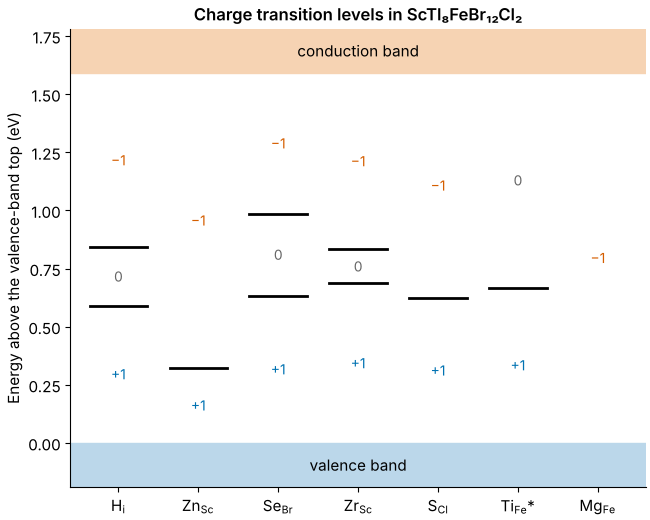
Each dopant's transition levels in the gap, as black bars, with the charge that it takes for a Fermi level between them. Only some charges were tried, so a level can be missing, most of all for a dear defect. One without a bar keeps one of those charges across the gap, and a range too narrow for a label has none. A star marks one for which some charge gave no energy, so that its levels may be incomplete or misplaced.

### What doping would give

For each dopant the neutrality of the crystal was solved again, with 1.0×10¹⁸ of its atoms per cm³ put in whether or not they would dissolve. The native defects reach equilibrium with them at 600 K, and all are then frozen and cooled to 300 K. Where native defects are cheap they take up a dopant's charge, and the carriers stay near the undoped crystal's, which has 8.8×10⁸ holes and 8.8×10⁵ electrons per cm³ when fixed by the rival phases.

| Dopant | Condition | Fermi level at 600 K (eV) | Commonest native defect (cm⁻³) | Fermi level at 300 K (eV) | Free holes (cm⁻³) | Free electrons (cm⁻³) | Self-trapped carriers (cm⁻³) | The sought free carrier, middle 68% of 150 draws from the error bars |
|---|---|---|---|---|---|---|---|---|
| Zn-on-Sc substitute | fixed by the rival phases | 0.53 | Tl-on-Fe antisite, 1.1×10²¹ | 0.67 | 1.0×10⁹ | 7.8×10⁵ | not calculated | holes, 7.0×10⁸ to 2.4×10⁹ |
| Se-on-Br substitute | fixed by the rival phases | 0.53 | Tl-on-Fe antisite, 1.1×10²¹ | 0.67 | 9.0×10⁸ | 8.6×10⁵ | not calculated | electrons, 3.7×10⁵ to 1.2×10⁶ |
| Zr-on-Sc substitute | fixed by the rival phases | 0.53 | Tl-on-Fe antisite, 1.1×10²¹ | 0.67 | 8.3×10⁸ | 9.3×10⁵ | not calculated | electrons, 3.9×10⁵ to 1.2×10⁶ |
| S-on-Cl substitute | fixed by the rival phases | 0.53 | Tl-on-Fe antisite, 1.1×10²¹ | 0.67 | 1.1×10⁹ | 7.0×10⁵ | not calculated | electrons, 3.3×10⁵ to 1.0×10⁶ |
| Ti-on-Fe substitute | fixed by the rival phases | 0.53 | Tl-on-Fe antisite, 1.1×10²¹ | 0.67 | 8.6×10⁸ | 9.0×10⁵ | not calculated | electrons, 3.5×10⁵ to 1.2×10⁶ |
| Mg-on-Fe substitute | fixed by the rival phases | 0.53 | Tl-on-Fe antisite, 1.1×10²¹ | 0.67 | 1.0×10⁹ | 7.8×10⁵ | not calculated | holes, 7.2×10⁸ to 3.1×10⁹ |
| H interstitial | fixed by the rival phases | 0.53 | Tl-on-Fe antisite, 1.1×10²¹ | 0.67 | 9.2×10⁸ | 8.4×10⁵ | not calculated | electrons, 3.5×10⁵ to 1.2×10⁶ |

### Limits

Each dopant was tried on one site, from one start for each charge, and all of hydrogen's charges started from its neutral structure, and −1 was also started in the void furthest from the anions, where it may have bonded to a cation. One that would rather sit elsewhere, or pair with a native defect, could compensate itself, and that wasn't tested. The error bars leave out the cell's size and the functional. The levels and the carriers lack the Ti-on-Fe substitute at −1, for which no run reached a usable energy. A missing state could change that dopant's free carriers either way.

